# Simulated properties of KY6AgAuBr21, polymorph F1

The nominal charges in KY6AgAuBr21 are K +1, Y +3, Ag +1, Au +1 and Br -1. A structure search gave the polymorphs and their orderings their names. “The learned potential” is the interatomic potential of that search. Our DFT code, like VASP, is a plane-wave DFT code. These logs supplement a report on the compound, whose other calculations supply the inputs that aren't derived here.

F1-1, one ordering of polymorph F1, as relaxed in r²SCAN+rVV10 with no U, in fractional coordinates:
P-1; a 11.047, b 12.149, c 15.671, α 81.3, β 83.4, γ 75.6
K 2i 0.105 0.909 0.897
Y 2i 0.218 0.869 0.634
Y 2i 0.775 0.806 0.018
Y 2i 0.349 0.756 0.399
Y 2i 0.630 0.894 0.266
Y 2i 0.204 0.513 0.314
Y 2i 0.359 0.437 0.070
Ag 2i 0.946 0.710 0.767
Au 2i 0.885 0.466 0.333
Br 2i 0.771 0.354 0.272
Br 2i 0.966 0.604 0.393
Br 2i 0.014 0.065 0.285
Br 2i 0.193 0.290 0.362
Br 2i 0.734 0.587 0.083
Br 2i 0.869 0.818 0.177
Br 2i 0.358 0.874 0.774
Br 2i 0.451 0.771 0.551
Br 2i 0.658 0.788 0.873
Br 2i 0.542 0.898 0.106
Br 2i 0.252 0.092 0.587
Br 2i 0.116 0.844 0.487
Br 2i 0.384 0.974 0.333
Br 2i 0.594 0.676 0.325
Br 2i 0.810 0.014 0.943
Br 2i 0.002 0.309 0.062
Br 2i 0.775 0.257 0.741
Br 2i 0.880 0.470 0.852
Br 2i 0.323 0.532 0.458
Br 2i 0.444 0.448 0.227
Br 2i 0.392 0.652 0.995
K has 6 Br at 3.12–3.41 Å; Y has 6 Br at 2.72–2.87 Å; Ag has 4 Br at 2.68–3.04 Å; Au has 2 Br at 2.42–2.43 Å.
By those neighbours, the K polyhedra share edges with one another and form isolated groups; the Y polyhedra share edges with one another and form chains; no two Ag share an anion; no two Au share an anion. All the bonds between cations and anions together form sheets.

F1-3, an ordering of polymorph F1, as relaxed in r²SCAN+rVV10 with no U, in fractional coordinates:
P1; a 10.954, b 12.166, c 15.726, α 81.6, β 83.4, γ 75.9
K 0.916 0.060 0.109
K 0.092 0.251 0.232
Y 0.215 0.866 0.644
Y 0.780 0.808 0.016
Y 0.344 0.763 0.405
Y 0.625 0.895 0.264
Y 0.220 0.194 0.966
Y 0.774 0.126 0.370
Y 0.370 0.104 0.729
Y 0.652 0.247 0.601
Y 0.209 0.516 0.319
Y 0.798 0.494 0.684
Y 0.361 0.433 0.068
Y 0.642 0.564 0.930
Ag 0.948 0.708 0.770
Ag 0.057 0.941 0.889
Au 0.884 0.473 0.344
Au 0.115 0.534 0.664
Br 0.791 0.347 0.279
Br 0.968 0.617 0.394
Br 0.004 0.027 0.297
Br 0.201 0.304 0.389
Br 0.750 0.585 0.077
Br 0.866 0.809 0.180
Br 0.342 0.881 0.787
Br 0.449 0.777 0.556
Br 0.661 0.790 0.873
Br 0.541 0.893 0.104
Br 0.251 0.085 0.585
Br 0.110 0.838 0.498
Br 0.378 0.980 0.332
Br 0.589 0.680 0.328
Br 0.808 0.716 0.637
Br 0.981 0.940 0.728
Br 0.032 0.401 0.601
Br 0.228 0.642 0.732
Br 0.725 0.910 0.418
Br 0.885 0.153 0.514
Br 0.348 0.201 0.111
Br 0.461 0.108 0.886
Br 0.648 0.124 0.222
Br 0.545 0.234 0.450
Br 0.257 0.417 0.918
Br 0.128 0.196 0.806
Br 0.405 0.324 0.672
Br 0.618 0.027 0.662
Br 0.799 0.025 0.947
Br 0.992 0.289 0.044
Br 0.016 0.717 0.938
Br 0.190 0.972 0.015
Br 0.775 0.264 0.741
Br 0.885 0.482 0.849
Br 0.330 0.539 0.461
Br 0.446 0.440 0.227
Br 0.677 0.470 0.542
Br 0.557 0.557 0.772
Br 0.233 0.743 0.260
Br 0.121 0.513 0.155
Br 0.394 0.649 0.999
Br 0.609 0.348 0.001
K has 6 Br at 3.07–3.32 Å; Y has 6 Br at 2.67–2.89 Å; Ag has 4 or 5 Br at 2.70–3.05 Å; Au has 2 Br at 2.42–2.43 Å.
By those neighbours, the K polyhedra share edges with one another and form isolated groups; the Y polyhedra share edges with one another and form chains; the Ag polyhedra share edges with one another and form isolated groups; no two Au share an anion. All the bonds between cations and anions together form sheets.

A calculation below may use another cell or other axes, or relax the structure again.

## Charges and bonding of KY6AgAuBr21 in polymorph F1

Values are for ordering F1-1 (P-1) alone. It stands for 91% of this polymorph's weight at 300 K, which includes any orderings that have no DFT of their own.

Bader's analysis divides space at the surfaces across which the electron density has no gradient, so that each nucleus has a basin. The basins were found in the density of all electrons, rebuilt from the projector-augmented waves, with the weights of Yu and Trinkle in critic2. The smooth valence density was then added up in them, since a grid can't resolve the cusps at the nuclei.

The cell has 60 atoms, and these vectors in Å, which fix the axes x, y and z and all fractional coordinates: a₁ = (11.0465, -0.0118, 0.0265); a₂ = (3.0292, 11.7658, 0.0018); a₃ = (1.7754, 1.9818, 15.4434). The density is that of r²SCAN+rVV10 in VASP at 600 eV, on a 2×2×1 mesh of k-points, and is tabulated on a grid of 192×216×270 points.

```
       N       E                     dE             d eps       ncg     rms          rms(c)
DAV:   1    -0.105397648482E+04   -0.10540E+04   -0.11513E+01  3268   0.105E+01    0.538E+00
DAV:   2    -0.105388628576E+04    0.90199E-01   -0.10843E+00  4408   0.400E+00    0.306E+00
DAV:   3    -0.105384477278E+04    0.41513E-01   -0.41109E-01  4316   0.221E+00    0.249E+00
DAV:   4    -0.105384693527E+04   -0.21625E-02   -0.57488E-02  4136   0.744E-01    0.244E+00
DAV:   5    -0.105384480778E+04    0.21275E-02   -0.18778E-02  4444   0.128E+00    0.109E+00
DAV:   6    -0.105384603588E+04   -0.12281E-02   -0.28037E-02  4544   0.600E-01    0.961E-01
DAV:   7    -0.105384314845E+04    0.28874E-02   -0.76250E-03  4456   0.731E-01    0.672E-01
DAV:   8    -0.105384324366E+04   -0.95214E-04   -0.62109E-03  4600   0.268E-01    0.365E-01
DAV:   9    -0.105384338366E+04   -0.13999E-03   -0.30946E-04  4000   0.652E-02    0.208E-01
DAV:  10    -0.105384336658E+04    0.17071E-04   -0.45745E-04  3664   0.212E-01    0.690E-02
DAV:  11    -0.105384340853E+04   -0.41948E-04   -0.50690E-04  3832   0.575E-02    0.855E-02
DAV:  12    -0.105384338892E+04    0.19610E-04   -0.11379E-05  1880   0.347E-02    0.583E-02
DAV:  13    -0.105384337129E+04    0.17635E-04   -0.12059E-05  1760   0.355E-02
   1 F= -.10538434E+04 E0= -.10538434E+04  d E =-.741638E-43
```

This is critic2's table, with the atoms in order of atomic number. Volumes are in bohr³, each of 0.14818 Å³. The last column has the valence electrons in each basin, and the columns cp, ncp and mult, which label the sites, aren't used. Nor are Pop and Lap, the sums of the whole density and its Laplacian, which the cusps spoil.

```
* Integrated atomic properties
# Integrable properties 1 to 4
# Id   cp   ncp   Name  Z   mult     Volume            Pop             Lap          electrons
  1    1    1      K    19  --   1.44104129E+02  1.81375946E+01  6.13237945E-01  8.16836987E+00
  2    2    1      K    19  --   1.44104129E+02  1.81375946E+01  6.13237946E-01  8.16836987E+00
  3    3    2      Br   35  --   2.29172115E+02  3.41356579E+01  1.89711501E-01  7.44116673E+00
  4    4    3      Br   35  --   2.54822385E+02  3.42003440E+01 -6.22019227E-01  7.44227308E+00
  5    5    4      Br   35  --   2.69318200E+02  3.88522662E+01 -8.19317230E-01  7.66623214E+00
  6    6    5      Br   35  --   2.76601766E+02  3.56771364E+01 -3.08707010E-01  7.59954221E+00
  7    7    6      Br   35  --   2.67409364E+02  3.60062171E+01 -9.35185819E-01  7.69857558E+00
  8    8    7      Br   35  --   2.78357222E+02  3.49627305E+01  4.45031516E-01  7.72237872E+00
  9    9    8      Br   35  --   2.54533792E+02  3.65961445E+01  1.83866551E+00  7.71274623E+00
  10   10   9      Br   35  --   2.78908230E+02  3.43500387E+01  2.60782883E-01  7.69712138E+00
  11   11   10     Br   35  --   2.49665868E+02  3.44489509E+01 -1.43668605E-02  7.68918053E+00
  12   12   11     Br   35  --   2.75836934E+02  3.53147754E+01  1.21273411E-01  7.69584968E+00
  13   13   12     Br   35  --   2.92272972E+02  3.43797947E+01  3.16007155E-01  7.69178425E+00
  14   14   13     Br   35  --   2.80974418E+02  3.44417204E+01  3.99491380E-01  7.69012399E+00
  15   15   14     Br   35  --   2.83033788E+02  3.52218371E+01 -1.37180527E-01  7.68421384E+00
  16   16   15     Br   35  --   2.70687435E+02  3.98836248E+01  1.00214310E+00  7.68907835E+00
  17   17   5      Br   35  --   2.76601766E+02  3.56771364E+01 -3.08707010E-01  7.59954221E+00
  18   18   4      Br   35  --   2.69318200E+02  3.88522662E+01 -8.19317230E-01  7.66623214E+00
  19   19   3      Br   35  --   2.54822385E+02  3.42003440E+01 -6.22019227E-01  7.44227308E+00
  20   20   2      Br   35  --   2.29172115E+02  3.41356579E+01  1.89711502E-01  7.44116673E+00
  21   21   12     Br   35  --   2.92272972E+02  3.43797947E+01  3.16007156E-01  7.69178425E+00
  22   22   13     Br   35  --   2.80974418E+02  3.44417204E+01  3.99491380E-01  7.69012399E+00
  23   23   10     Br   35  --   2.49665868E+02  3.44489509E+01 -1.43668607E-02  7.68918053E+00
  24   24   11     Br   35  --   2.75836934E+02  3.53147754E+01  1.21273411E-01  7.69584968E+00
  25   25   8      Br   35  --   2.54533792E+02  3.65961445E+01  1.83866551E+00  7.71274623E+00
  26   26   9      Br   35  --   2.78908230E+02  3.43500387E+01  2.60782883E-01  7.69712138E+00
  27   27   6      Br   35  --   2.67409364E+02  3.60062171E+01 -9.35185819E-01  7.69857558E+00
  28   28   7      Br   35  --   2.78357222E+02  3.49627305E+01  4.45031516E-01  7.72237872E+00
  29   29   15     Br   35  --   2.70687435E+02  3.98836248E+01  1.00214310E+00  7.68907835E+00
  30   30   14     Br   35  --   2.83033788E+02  3.52218371E+01 -1.37180529E-01  7.68421384E+00
  31   31   16     Br   35  --   3.00511569E+02  3.44454747E+01  4.28249696E-02  7.72484473E+00
  32   32   17     Br   35  --   2.58608981E+02  3.47617977E+01 -1.18170554E+00  7.66723582E+00
  33   33   17     Br   35  --   2.58608981E+02  3.47617977E+01 -1.18170554E+00  7.66723582E+00
  34   34   16     Br   35  --   3.00511569E+02  3.44454747E+01  4.28249682E-02  7.72484473E+00
  35   35   18     Br   35  --   2.84892522E+02  3.53352368E+01  5.03883566E-01  7.69616241E+00
  36   36   19     Br   35  --   2.49294051E+02  3.51670640E+01  6.94309698E-01  7.68703439E+00
  37   37   20     Br   35  --   2.70590616E+02  3.84903944E+01  3.84509251E-01  7.69555186E+00
  38   38   21     Br   35  --   2.63392154E+02  3.49062406E+01 -2.00705481E-01  7.69409156E+00
  39   39   20     Br   35  --   2.70590616E+02  3.84903944E+01  3.84509250E-01  7.69555186E+00
  40   40   21     Br   35  --   2.63392154E+02  3.49062406E+01 -2.00705480E-01  7.69409156E+00
  41   41   18     Br   35  --   2.84892522E+02  3.53352368E+01  5.03883566E-01  7.69616241E+00
  42   42   19     Br   35  --   2.49294051E+02  3.51670640E+01  6.94309698E-01  7.68703439E+00
  43   43   22     Br   35  --   2.94658009E+02  3.48083892E+01 -1.56104344E-02  7.70149009E+00
  44   44   22     Br   35  --   2.94658009E+02  3.48083892E+01 -1.56104343E-02  7.70149009E+00
  45   45   23     Y    39  --   1.01322073E+02  4.17549528E+01 -1.25149137E+00  8.92891950E+00
  46   46   24     Y    39  --   1.00367072E+02  3.81045018E+01 -1.91984606E-01  8.92762369E+00
  47   47   25     Y    39  --   1.00483928E+02  3.73732721E+01 -4.44824708E-01  8.92386289E+00
  48   48   26     Y    39  --   1.01235675E+02  3.94914130E+01 -2.65772287E+00  8.91904503E+00
  49   49   24     Y    39  --   1.00367072E+02  3.81045018E+01 -1.91984606E-01  8.92762369E+00
  50   50   23     Y    39  --   1.01322073E+02  4.17549528E+01 -1.25149137E+00  8.92891950E+00
  51   51   26     Y    39  --   1.01235675E+02  3.94914130E+01 -2.65772287E+00  8.91904503E+00
  52   52   25     Y    39  --   1.00483928E+02  3.73732721E+01 -4.44824708E-01  8.92386289E+00
  53   53   27     Y    39  --   1.00542714E+02  3.78152959E+01  1.67591567E-01  8.92352021E+00
  54   54   27     Y    39  --   1.00542714E+02  3.78152959E+01  1.67591567E-01  8.92352021E+00
  55   55   28     Y    39  --   9.99883540E+01  3.60398263E+01 -4.65405479E-02  8.92477538E+00
  56   56   28     Y    39  --   9.99883540E+01  3.60398263E+01 -4.65405478E-02  8.92477538E+00
  57   57   29     Ag   47  --   1.41440863E+02  4.57840111E+01  1.72035430E+00  1.84899998E+01
  58   58   29     Ag   47  --   1.41440863E+02  4.57840111E+01  1.72035430E+00  1.84899998E+01
  59   59   30     Au   79  --   1.99915994E+02  7.87261186E+01  1.27544471E-01  1.88072065E+01
  60   60   30     Au   79  --   1.99915994E+02  7.87261186E+01  1.27544471E-01  1.88072065E+01
------------------------------------------------------------------------------------------------
  Sum                            1.35458864E+04  2.23922564E+03 -5.55673285E-11  5.20000001E+02
```

critic2 took 57.2 s, reading the grids included, with 16 threads (AMD EPYC).

The basins hold 520.000 of the cell's 520 valence electrons, and fill 2007.29 of its 2007.29 Å³. An atom's charge is the valence count that the calculation gives it, less the electrons N in its basin. Its radius is that of a sphere of the basin's volume.

| Site | Atoms | Fractional position | Valence | N | Charge (e) | Volume (Å³) | Radius (Å) |
| --- | --- | --- | --- | --- | --- | --- | --- |
| K | 2 | 0.105 0.909 0.897 | 9 | 8.168 | +0.832 | 21.35 | 1.72 |
| Y1 | 2 | 0.218 0.869 0.634 | 11 | 8.929 | +2.071 | 15.01 | 1.53 |
| Y2 | 2 | 0.775 0.806 0.018 | 11 | 8.928 | +2.072 | 14.87 | 1.53 |
| Y3 | 2 | 0.349 0.756 0.399 | 11 | 8.924 | +2.076 | 14.89 | 1.53 |
| Y4 | 2 | 0.630 0.894 0.266 | 11 | 8.919 | +2.081 | 15.00 | 1.53 |
| Y5 | 2 | 0.204 0.513 0.314 | 11 | 8.924 | +2.076 | 14.90 | 1.53 |
| Y6 | 2 | 0.359 0.437 0.070 | 11 | 8.925 | +2.075 | 14.82 | 1.52 |
| Ag | 2 | 0.946 0.710 0.767 | 19 | 18.490 | +0.510 | 20.96 | 1.71 |
| Au | 2 | 0.885 0.466 0.333 | 19 | 18.807 | +0.193 | 29.62 | 1.92 |
| Br1 | 2 | 0.771 0.354 0.272 | 7 | 7.441 | -0.441 | 33.96 | 2.01 |
| Br2 | 2 | 0.966 0.604 0.393 | 7 | 7.442 | -0.442 | 37.76 | 2.08 |
| Br3 | 2 | 0.014 0.065 0.285 | 7 | 7.666 | -0.666 | 39.91 | 2.12 |
| Br4 | 2 | 0.193 0.290 0.362 | 7 | 7.599 | -0.599 | 40.99 | 2.14 |
| Br5 | 2 | 0.734 0.587 0.083 | 7 | 7.699 | -0.699 | 39.63 | 2.11 |
| Br6 | 2 | 0.869 0.818 0.177 | 7 | 7.722 | -0.722 | 41.25 | 2.14 |
| Br7 | 2 | 0.358 0.874 0.774 | 7 | 7.713 | -0.713 | 37.72 | 2.08 |
| Br8 | 2 | 0.451 0.771 0.551 | 7 | 7.697 | -0.697 | 41.33 | 2.14 |
| Br9 | 2 | 0.658 0.788 0.873 | 7 | 7.689 | -0.689 | 37.00 | 2.07 |
| Br10 | 2 | 0.542 0.898 0.106 | 7 | 7.696 | -0.696 | 40.87 | 2.14 |
| Br11 | 2 | 0.252 0.092 0.587 | 7 | 7.692 | -0.692 | 43.31 | 2.18 |
| Br12 | 2 | 0.116 0.844 0.487 | 7 | 7.690 | -0.690 | 41.64 | 2.15 |
| Br13 | 2 | 0.384 0.974 0.333 | 7 | 7.684 | -0.684 | 41.94 | 2.16 |
| Br14 | 2 | 0.594 0.676 0.325 | 7 | 7.689 | -0.689 | 40.11 | 2.12 |
| Br15 | 2 | 0.810 0.014 0.943 | 7 | 7.725 | -0.725 | 44.53 | 2.20 |
| Br16 | 2 | 0.002 0.309 0.062 | 7 | 7.667 | -0.667 | 38.32 | 2.09 |
| Br17 | 2 | 0.775 0.257 0.741 | 7 | 7.696 | -0.696 | 42.22 | 2.16 |
| Br18 | 2 | 0.880 0.470 0.852 | 7 | 7.687 | -0.687 | 36.94 | 2.07 |
| Br19 | 2 | 0.323 0.532 0.458 | 7 | 7.696 | -0.696 | 40.10 | 2.12 |
| Br20 | 2 | 0.444 0.448 0.227 | 7 | 7.694 | -0.694 | 39.03 | 2.10 |
| Br21 | 2 | 0.392 0.652 0.995 | 7 | 7.702 | -0.702 | 43.66 | 2.18 |

For an error bar the charges were found again in r²SCAN with lighter settings: 500 eV, a 1×1×1 mesh, a grid of 160×180×216 points and no rVV10.

```
* Integrated atomic properties
# Integrable properties 1 to 4
# Id   cp   ncp   Name  Z   mult     Volume            Pop             Lap          electrons
  1    1    1      K    19  --   1.44279677E+02  1.76410045E+01 -2.79959328E-02  8.16737957E+00
  2    2    1      K    19  --   1.44279677E+02  1.76410045E+01 -2.79959335E-02  8.16737957E+00
  3    3    2      Br   35  --   2.29249126E+02  3.49261111E+01  5.07418211E-01  7.44081054E+00
  4    4    3      Br   35  --   2.54748106E+02  3.40920545E+01 -4.54893743E-01  7.44158387E+00
  5    5    4      Br   35  --   2.69304367E+02  3.41580938E+01 -3.32366959E-01  7.66647452E+00
  6    6    5      Br   35  --   2.76489155E+02  3.57069725E+01  2.17567486E-01  7.59983489E+00
  7    7    6      Br   35  --   2.67302330E+02  3.42356221E+01 -3.08830910E-02  7.69813434E+00
  8    8    7      Br   35  --   2.78381576E+02  3.57816025E+01 -1.35766052E+00  7.72252242E+00
  9    9    8      Br   35  --   2.54547486E+02  3.42007357E+01  6.92927492E-01  7.71270516E+00
  10   10   9      Br   35  --   2.78676682E+02  3.81247543E+01 -5.43466339E-01  7.69639169E+00
  11   11   10     Br   35  --   2.49681590E+02  3.42340665E+01  1.23516925E+00  7.68925137E+00
  12   12   11     Br   35  --   2.75656521E+02  3.46699500E+01  1.25623389E-01  7.69529245E+00
  13   13   12     Br   35  --   2.92201430E+02  3.43898907E+01  2.82060508E-02  7.69106389E+00
  14   14   13     Br   35  --   2.80834637E+02  3.44535088E+01 -6.11594648E-02  7.68930157E+00
  15   15   14     Br   35  --   2.83169293E+02  3.43175374E+01 -4.82301749E-02  7.68414096E+00
  16   16   15     Br   35  --   2.70809840E+02  3.59696374E+01  8.33130449E-01  7.68926358E+00
  17   17   5      Br   35  --   2.76489155E+02  3.57069725E+01  2.17567486E-01  7.59983489E+00
  18   18   4      Br   35  --   2.69304367E+02  3.41580938E+01 -3.32366960E-01  7.66647452E+00
  19   19   3      Br   35  --   2.54748106E+02  3.40920545E+01 -4.54893743E-01  7.44158387E+00
  20   20   2      Br   35  --   2.29249126E+02  3.49261111E+01  5.07418211E-01  7.44081054E+00
  21   21   12     Br   35  --   2.92201430E+02  3.43898907E+01  2.82060511E-02  7.69106389E+00
  22   22   13     Br   35  --   2.80834637E+02  3.44535088E+01 -6.11594645E-02  7.68930157E+00
  23   23   10     Br   35  --   2.49681590E+02  3.42340665E+01  1.23516925E+00  7.68925137E+00
  24   24   11     Br   35  --   2.75656521E+02  3.46699500E+01  1.25623389E-01  7.69529245E+00
  25   25   8      Br   35  --   2.54547486E+02  3.42007357E+01  6.92927491E-01  7.71270516E+00
  26   26   9      Br   35  --   2.78676682E+02  3.81247543E+01 -5.43466339E-01  7.69639169E+00
  27   27   6      Br   35  --   2.67302330E+02  3.42356221E+01 -3.08830919E-02  7.69813434E+00
  28   28   7      Br   35  --   2.78381576E+02  3.57816025E+01 -1.35766052E+00  7.72252242E+00
  29   29   15     Br   35  --   2.70809840E+02  3.59696374E+01  8.33130449E-01  7.68926358E+00
  30   30   14     Br   35  --   2.83169293E+02  3.43175374E+01 -4.82301743E-02  7.68414096E+00
  31   31   16     Br   35  --   3.00509557E+02  3.42067618E+01  2.48581706E-01  7.72603979E+00
  32   32   17     Br   35  --   2.58470982E+02  3.44921630E+01  5.09946191E-01  7.66752138E+00
  33   33   17     Br   35  --   2.58470982E+02  3.44921630E+01  5.09946192E-01  7.66752138E+00
  34   34   16     Br   35  --   3.00509557E+02  3.42067618E+01  2.48581706E-01  7.72603979E+00
  35   35   18     Br   35  --   2.84880291E+02  4.68719877E+01 -1.68854929E+00  7.69582973E+00
  36   36   19     Br   35  --   2.49191675E+02  3.44167073E+01 -4.22483402E-01  7.68652954E+00
  37   37   20     Br   35  --   2.70459469E+02  3.59875581E+01  1.74608100E+00  7.69495354E+00
  38   38   21     Br   35  --   2.63232771E+02  3.51470856E+01 -4.16778820E-01  7.69290165E+00
  39   39   20     Br   35  --   2.70459469E+02  3.59875581E+01  1.74608100E+00  7.69495354E+00
  40   40   21     Br   35  --   2.63232771E+02  3.51470856E+01 -4.16778820E-01  7.69290165E+00
  41   41   18     Br   35  --   2.84880291E+02  4.68719877E+01 -1.68854929E+00  7.69582973E+00
  42   42   19     Br   35  --   2.49191675E+02  3.44167073E+01 -4.22483402E-01  7.68652954E+00
  43   43   22     Br   35  --   2.94746955E+02  3.47619297E+01  4.16831622E-01  7.70103434E+00
  44   44   22     Br   35  --   2.94746955E+02  3.47619297E+01  4.16831623E-01  7.70103434E+00
  45   45   23     Y    39  --   1.01476587E+02  3.56720113E+01 -3.09712656E-01  8.93056243E+00
  46   46   24     Y    39  --   1.00475637E+02  4.39059175E+01  5.36975082E-01  8.92918937E+00
  47   47   25     Y    39  --   1.00667301E+02  3.91355771E+01 -1.53467447E+00  8.92568347E+00
  48   48   26     Y    39  --   1.01392937E+02  3.58702085E+01 -8.23288321E-01  8.92053147E+00
  49   49   24     Y    39  --   1.00475637E+02  4.39059175E+01  5.36975083E-01  8.92918937E+00
  50   50   23     Y    39  --   1.01476587E+02  3.56720113E+01 -3.09712656E-01  8.93056243E+00
  51   51   26     Y    39  --   1.01392937E+02  3.58702085E+01 -8.23288321E-01  8.92053147E+00
  52   52   25     Y    39  --   1.00667301E+02  3.91355771E+01 -1.53467447E+00  8.92568347E+00
  53   53   27     Y    39  --   1.00740368E+02  3.56562113E+01  1.52869345E+00  8.92588901E+00
  54   54   27     Y    39  --   1.00740368E+02  3.56562113E+01  1.52869345E+00  8.92588901E+00
  55   55   28     Y    39  --   1.00109190E+02  3.59419174E+01  3.15243143E-01  8.92625648E+00
  56   56   28     Y    39  --   1.00109190E+02  3.59419174E+01  3.15243143E-01  8.92625648E+00
  57   57   29     Ag   47  --   1.41409799E+02  4.46593694E+01 -9.73240385E-01  1.84889044E+01
  58   58   29     Ag   47  --   1.41409799E+02  4.46593694E+01 -9.73240385E-01  1.84889044E+01
  59   59   30     Au   79  --   1.99847858E+02  7.73251491E+01  8.29890439E-02  1.88040210E+01
  60   60   30     Au   79  --   1.99847858E+02  7.73251491E+01  8.29890440E-02  1.88040210E+01
------------------------------------------------------------------------------------------------
  Sum                            1.35458864E+04  2.22190419E+03 -4.96507141E-11  5.19999997E+02
```

critic2 took 26.7 s, reading the grids included, with 16 threads (AMD EPYC).

Then they were found with those settings in the hybrid HSE06.

```
       N       E                     dE             d eps       ncg     rms          rms(c)
DAV:   1    -0.301282539097E+03   -0.30128E+03   -0.76818E+00   896   0.130E+01    0.741E+00
DAV:   2    -0.301396710846E+03   -0.11417E+00   -0.85952E-01   976   0.238E+00    0.630E+00
DAV:   3    -0.301390956948E+03    0.57539E-02   -0.44931E-02  1168   0.995E-01    0.466E+00
DAV:   4    -0.301383450243E+03    0.75067E-02   -0.18376E-02   960   0.786E-01    0.330E+00
DAV:   5    -0.301381849859E+03    0.16004E-02   -0.97217E-03   720   0.446E-01    0.239E+00
DAV:   6    -0.301381882994E+03   -0.33135E-04   -0.72668E-03   704   0.257E-01    0.180E+00
DAV:   7    -0.301382069753E+03   -0.18676E-03   -0.22296E-03   464   0.192E-01    0.145E+00
DAV:   8    -0.301382250413E+03   -0.18066E-03   -0.13164E-03   416   0.193E-01    0.102E+00
DAV:   9    -0.301382426175E+03   -0.17576E-03   -0.11295E-03   416   0.202E-01    0.836E-01
DAV:  10    -0.301382649166E+03   -0.22299E-03   -0.15705E-03   448   0.178E-01    0.597E-01
DAV:  11    -0.301382803337E+03   -0.15417E-03   -0.75785E-04   416   0.175E-01    0.515E-01
DAV:  12    -0.301382920029E+03   -0.11669E-03   -0.63969E-04   416   0.143E-01    0.360E-01
DAV:  13    -0.301383005913E+03   -0.85884E-04   -0.46986E-04   416   0.138E-01    0.296E-01
DAV:  14    -0.301383070450E+03   -0.64537E-04   -0.37925E-04   416   0.114E-01
   1 F= -.30138307E+03 E0= -.30138307E+03  d E =-.565421E-68
```

```
* Integrated atomic properties
# Integrable properties 1 to 4
# Id   cp   ncp   Name  Z   mult     Volume            Pop             Lap          electrons
  1    1    1      K    19  --   1.44394345E+02  1.76426113E+01 -4.78647635E-02  8.16774896E+00
  2    2    1      K    19  --   1.44394134E+02  1.76426076E+01 -4.78210310E-02  8.16775102E+00
  3    3    2      Br   35  --   2.29686711E+02  3.49334677E+01  6.08149913E-01  7.44868743E+00
  4    4    3      Br   35  --   2.55257238E+02  3.41011018E+01 -4.69983545E-01  7.45124614E+00
  5    5    4      Br   35  --   2.69446541E+02  3.41628524E+01 -2.99530759E-01  7.67073127E+00
  6    6    5      Br   35  --   2.76795612E+02  3.57117125E+01  2.37684539E-01  7.60566760E+00
  7    7    6      Br   35  --   2.67466744E+02  3.42405376E+01 -5.69404616E-02  7.70361599E+00
  8    8    7      Br   35  --   2.78497537E+02  3.57858456E+01 -1.22698479E+00  7.72585050E+00
  9    9    8      Br   35  --   2.54472705E+02  3.42041824E+01  6.41067539E-01  7.71584990E+00
  10   10   9      Br   35  --   2.78779599E+02  3.81293768E+01 -5.38666912E-01  7.70158578E+00
  11   11   10     Br   35  --   2.49852805E+02  3.42392410E+01  1.11624275E+00  7.69451190E+00
  12   12   11     Br   35  --   2.75732839E+02  3.46753083E+01  1.41446990E-01  7.70037113E+00
  13   13   12     Br   35  --   2.92255054E+02  3.43950730E+01  2.95305840E-02  7.69646427E+00
  14   14   13     Br   35  --   2.81088107E+02  3.44592657E+01 -5.15432637E-02  7.69518216E+00
  15   15   14     Br   35  --   2.83344480E+02  3.43229263E+01 -1.05327309E-01  7.68993370E+00
  16   16   15     Br   35  --   2.71042426E+02  3.59752246E+01  8.20482223E-01  7.69560565E+00
  17   17   5      Br   35  --   2.76795623E+02  3.57117215E+01  2.37712487E-01  7.60566287E+00
  18   18   4      Br   35  --   2.69446421E+02  3.41628511E+01 -2.99511415E-01  7.67072967E+00
  19   19   3      Br   35  --   2.55257031E+02  3.41010967E+01 -4.69965491E-01  7.45124368E+00
  20   20   2      Br   35  --   2.29686611E+02  3.49334639E+01  6.08123577E-01  7.44868542E+00
  21   21   12     Br   35  --   2.92255088E+02  3.43950703E+01  2.95229222E-02  7.69646409E+00
  22   22   13     Br   35  --   2.81088296E+02  3.44592656E+01 -5.15448860E-02  7.69518500E+00
  23   23   10     Br   35  --   2.49852792E+02  3.42392312E+01  1.11625064E+00  7.69451116E+00
  24   24   11     Br   35  --   2.75732944E+02  3.46753093E+01  1.41465306E-01  7.70037384E+00
  25   25   8      Br   35  --   2.54472892E+02  3.42041774E+01  6.41092582E-01  7.71585267E+00
  26   26   9      Br   35  --   2.78779574E+02  3.81293780E+01 -5.38685838E-01  7.70158635E+00
  27   27   6      Br   35  --   2.67466704E+02  3.42405344E+01 -5.68897380E-02  7.70361435E+00
  28   28   7      Br   35  --   2.78497539E+02  3.57858507E+01 -1.22692330E+00  7.72584838E+00
  29   29   15     Br   35  --   2.71042525E+02  3.59752284E+01  8.20461886E-01  7.69560759E+00
  30   30   14     Br   35  --   2.83344626E+02  3.43229304E+01 -1.05307836E-01  7.68993737E+00
  31   31   16     Br   35  --   3.00482789E+02  3.42116746E+01  2.78831206E-01  7.72922200E+00
  32   32   17     Br   35  --   2.58494715E+02  3.44955486E+01  4.54106740E-01  7.67056345E+00
  33   33   17     Br   35  --   2.58494658E+02  3.44955493E+01  4.54106950E-01  7.67056058E+00
  34   34   16     Br   35  --   3.00483057E+02  3.42116731E+01  2.78816725E-01  7.72922473E+00
  35   35   18     Br   35  --   2.84961848E+02  4.68773194E+01 -1.61600264E+00  7.70134121E+00
  36   36   19     Br   35  --   2.49493937E+02  3.44223667E+01 -4.61631153E-01  7.69256740E+00
  37   37   20     Br   35  --   2.70725422E+02  3.59931461E+01  1.64375320E+00  7.70140579E+00
  38   38   21     Br   35  --   2.63265996E+02  3.51518379E+01 -4.15068458E-01  7.69853854E+00
  39   39   20     Br   35  --   2.70725459E+02  3.59931454E+01  1.64375627E+00  7.70140649E+00
  40   40   21     Br   35  --   2.63265979E+02  3.51518406E+01 -4.15080576E-01  7.69854005E+00
  41   41   18     Br   35  --   2.84961764E+02  4.68773167E+01 -1.61594622E+00  7.70133839E+00
  42   42   19     Br   35  --   2.49494020E+02  3.44223659E+01 -4.61622326E-01  7.69256710E+00
  43   43   22     Br   35  --   2.94955625E+02  3.47665827E+01  4.10348133E-01  7.70622229E+00
  44   44   22     Br   35  --   2.94955894E+02  3.47665848E+01  4.10298594E-01  7.70622271E+00
  45   45   23     Y    39  --   1.01209840E+02  3.56553432E+01 -3.08946308E-01  8.91337575E+00
  46   46   24     Y    39  --   1.00248663E+02  4.38902671E+01  6.04753619E-01  8.91312964E+00
  47   47   25     Y    39  --   1.00442743E+02  3.91199511E+01 -1.45726959E+00  8.90971461E+00
  48   48   26     Y    39  --   1.01151182E+02  3.58542853E+01 -7.97712113E-01  8.90424865E+00
  49   49   24     Y    39  --   1.00248861E+02  4.38903128E+01  6.04636423E-01  8.91313288E+00
  50   50   23     Y    39  --   1.01209682E+02  3.56552878E+01 -3.08937061E-01  8.91337281E+00
  51   51   26     Y    39  --   1.01150961E+02  3.58542830E+01 -7.97715115E-01  8.90424629E+00
  52   52   25     Y    39  --   1.00442722E+02  3.91199372E+01 -1.45725471E+00  8.90971173E+00
  53   53   27     Y    39  --   1.00457480E+02  3.56393343E+01  1.47178337E+00  8.90872601E+00
  54   54   27     Y    39  --   1.00457615E+02  3.56393414E+01  1.47181500E+00  8.90873031E+00
  55   55   28     Y    39  --   9.98776968E+01  3.59257720E+01  2.88991362E-01  8.90996503E+00
  56   56   28     Y    39  --   9.98776872E+01  3.59257676E+01  2.88997997E-01  8.90996333E+00
  57   57   29     Ag   47  --   1.40746994E+02  4.46626545E+01 -1.00432481E+00  1.84906970E+01
  58   58   29     Ag   47  --   1.40746963E+02  4.46626461E+01 -1.00430772E+00  1.84906968E+01
  59   59   30     Au   79  --   1.98315280E+02  7.73073301E+01  1.10545272E-01  1.87872288E+01
  60   60   30     Au   79  --   1.98315310E+02  7.73073314E+01  1.10535341E-01  1.87872308E+01
------------------------------------------------------------------------------------------------
  Sum                            1.35458864E+04  2.22190424E+03 -3.00535291E-11  5.19999997E+02
```

The error bar is the root of the sum of the squares of the two changes in each element's mean. It covers the settings and the choice between these two functionals, and not the choice of how to divide space.

| Element | First run (e) | Lighter settings (e) | HSE06 (e) | ± |
| --- | --- | --- | --- | --- |
| K | +0.832 | +0.833 | +0.832 | 0.001 |
| Y | +2.075 | +2.074 | +2.090 | 0.017 |
| Ag | +0.510 | +0.511 | +0.509 | 0.002 |
| Au | +0.193 | +0.196 | +0.213 | 0.017 |
| Br | -0.666 | -0.666 | -0.671 | 0.005 |

Hirshfeld's rule divides space otherwise. It shares the density at each point among the atoms in proportion to their free, neutral densities, and usually gives smaller charges. Here it was applied to the smooth valence density of the first run.

```
* Integrated atomic properties
# Integrable properties 1 to 4
# Id   cp   ncp   Name  Z   mult     Volume            Pop             Lap          electrons
  1    1    1      K    19  --   2.57825347E+02  1.88061323E+01  1.47501714E+00  8.81866169E+00
  2    2    1      K    19  --   2.57825347E+02  1.88061323E+01  1.47501714E+00  8.81866169E+00
  3    3    2      Br   35  --   1.98036531E+02  3.37636329E+01 -4.83423476E-01  7.08222696E+00
  4    4    3      Br   35  --   2.22596771E+02  3.38398228E+01 -4.84792831E-01  7.09416044E+00
  5    5    4      Br   35  --   2.19710380E+02  3.83622935E+01 -9.00767869E-01  7.18954585E+00
  6    6    5      Br   35  --   2.34393276E+02  3.52511485E+01 -6.88715163E-01  7.18560998E+00
  7    7    6      Br   35  --   2.17527280E+02  3.54435666E+01 -1.09834910E+00  7.15114670E+00
  8    8    7      Br   35  --   2.15954992E+02  3.43461227E+01 -1.22606710E+00  7.12184697E+00
  9    9    8      Br   35  --   2.02223021E+02  3.59950352E+01 -1.19364307E+00  7.12853227E+00
  10   10   9      Br   35  --   2.26721151E+02  3.37848468E+01 -1.09870139E+00  7.14720111E+00
  11   11   10     Br   35  --   2.02943680E+02  3.38696424E+01 -1.12460329E+00  7.12583429E+00
  12   12   11     Br   35  --   2.21638590E+02  3.47403827E+01 -1.13309224E+00  7.13687036E+00
  13   13   12     Br   35  --   2.34427248E+02  3.38099461E+01 -1.10608008E+00  7.13700947E+00
  14   14   13     Br   35  --   2.25656532E+02  3.38653186E+01 -1.12205428E+00  7.12932495E+00
  15   15   14     Br   35  --   2.29795994E+02  3.46562467E+01 -1.09938333E+00  7.13399616E+00
  16   16   15     Br   35  --   2.17943672E+02  3.93171455E+01 -1.12192004E+00  7.13796598E+00
  17   17   5      Br   35  --   2.34393276E+02  3.52511485E+01 -6.88715163E-01  7.18560998E+00
  18   18   4      Br   35  --   2.19710380E+02  3.83622935E+01 -9.00767869E-01  7.18954585E+00
  19   19   3      Br   35  --   2.22596771E+02  3.38398228E+01 -4.84792831E-01  7.09416044E+00
  20   20   2      Br   35  --   1.98036531E+02  3.37636329E+01 -4.83423476E-01  7.08222696E+00
  21   21   12     Br   35  --   2.34427248E+02  3.38099461E+01 -1.10608008E+00  7.13700947E+00
  22   22   13     Br   35  --   2.25656532E+02  3.38653186E+01 -1.12205428E+00  7.12932495E+00
  23   23   10     Br   35  --   2.02943680E+02  3.38696424E+01 -1.12460329E+00  7.12583429E+00
  24   24   11     Br   35  --   2.21638590E+02  3.47403827E+01 -1.13309224E+00  7.13687036E+00
  25   25   8      Br   35  --   2.02223021E+02  3.59950352E+01 -1.19364307E+00  7.12853227E+00
  26   26   9      Br   35  --   2.26721151E+02  3.37848468E+01 -1.09870139E+00  7.14720111E+00
  27   27   6      Br   35  --   2.17527280E+02  3.54435666E+01 -1.09834910E+00  7.15114670E+00
  28   28   7      Br   35  --   2.15954992E+02  3.43461227E+01 -1.22606710E+00  7.12184697E+00
  29   29   15     Br   35  --   2.17943672E+02  3.93171455E+01 -1.12192004E+00  7.13796598E+00
  30   30   14     Br   35  --   2.29795994E+02  3.46562467E+01 -1.09938333E+00  7.13399616E+00
  31   31   16     Br   35  --   2.33763056E+02  3.39200130E+01 -1.01721580E+00  7.21344465E+00
  32   32   17     Br   35  --   2.07767749E+02  3.42708097E+01 -8.78513419E-01  7.18974633E+00
  33   33   17     Br   35  --   2.07767749E+02  3.42708097E+01 -8.78513419E-01  7.18974633E+00
  34   34   16     Br   35  --   2.33763056E+02  3.39200130E+01 -1.01721580E+00  7.21344465E+00
  35   35   18     Br   35  --   2.30009302E+02  3.47713906E+01 -1.09986814E+00  7.14738848E+00
  36   36   19     Br   35  --   2.02258025E+02  3.45916928E+01 -1.10860133E+00  7.12730915E+00
  37   37   20     Br   35  --   2.17908404E+02  3.79237376E+01 -1.12303604E+00  7.14397102E+00
  38   38   21     Br   35  --   2.14528777E+02  3.43437761E+01 -1.10118282E+00  7.14708475E+00
  39   39   20     Br   35  --   2.17908404E+02  3.79237376E+01 -1.12303604E+00  7.14397102E+00
  40   40   21     Br   35  --   2.14528777E+02  3.43437761E+01 -1.10118282E+00  7.14708475E+00
  41   41   18     Br   35  --   2.30009302E+02  3.47713906E+01 -1.09986814E+00  7.14738848E+00
  42   42   19     Br   35  --   2.02258025E+02  3.45916928E+01 -1.10860133E+00  7.12730915E+00
  43   43   22     Br   35  --   2.30770437E+02  3.42163933E+01 -1.17744713E+00  7.12514271E+00
  44   44   22     Br   35  --   2.30770437E+02  3.42163933E+01 -1.17744713E+00  7.12514271E+00
  45   45   23     Y    39  --   2.58882242E+02  4.34619439E+01  3.36876664E+00  1.05903872E+01
  46   46   24     Y    39  --   2.53225593E+02  3.98126916E+01  3.32413988E+00  1.05902142E+01
  47   47   25     Y    39  --   2.60516062E+02  3.90797712E+01  3.34550580E+00  1.05843531E+01
  48   48   26     Y    39  --   2.59403152E+02  4.11863278E+01  3.31990625E+00  1.05686520E+01
  49   49   24     Y    39  --   2.53225593E+02  3.98126916E+01  3.32413988E+00  1.05902142E+01
  50   50   23     Y    39  --   2.58882242E+02  4.34619439E+01  3.36876664E+00  1.05903872E+01
  51   51   26     Y    39  --   2.59403152E+02  4.11863278E+01  3.31990625E+00  1.05686520E+01
  52   52   25     Y    39  --   2.60516062E+02  3.90797712E+01  3.34550580E+00  1.05843531E+01
  53   53   27     Y    39  --   2.51928516E+02  3.95490131E+01  3.47425632E+00  1.06113682E+01
  54   54   27     Y    39  --   2.51928516E+02  3.95490131E+01  3.47425632E+00  1.06113682E+01
  55   55   28     Y    39  --   2.50525082E+02  3.77451202E+01  3.33021691E+00  1.05837349E+01
  56   56   28     Y    39  --   2.50525082E+02  3.77451202E+01  3.33021691E+00  1.05837349E+01
  57   57   29     Ag   47  --   1.70659378E+02  4.60973692E+01  1.84553222E-01  1.87934067E+01
  58   58   29     Ag   47  --   1.70659378E+02  4.60973692E+01  1.84553222E-01  1.87934067E+01
  59   59   30     Au   79  --   2.03402953E+02  7.87914888E+01 -4.34904228E-01  1.88638638E+01
  60   60   30     Au   79  --   2.03402953E+02  7.87914888E+01 -4.34904228E-01  1.88638638E+01
------------------------------------------------------------------------------------------------
  Sum                            1.35458864E+04  2.23922564E+03 -1.28410060E-10  5.20000001E+02
```

critic2 took 75.2 s, reading the grids included, with 16 threads (AMD EPYC).

| Element | Valence | Mean N | Hirshfeld charge (e) | Bader charge (e) |
| --- | --- | --- | --- | --- |
| K | 9 | 8.819 | +0.181 | +0.832 |
| Y | 11 | 10.588 | +0.412 | +2.075 |
| Ag | 19 | 18.793 | +0.207 | +0.510 |
| Au | 19 | 18.864 | +0.136 | +0.193 |
| Br | 7 | 7.143 | -0.143 | -0.666 |

The nominal charges are oxidation states that were assumed with the composition, and not calculated, so they need not be this structure's. Against them the mean Bader charges are K +0.83 for +1 (83%), Y +2.08 for +3 (69%), Ag +0.51 for +1 (51%), Au +0.19 for +1 (19%) and Br -0.67 for -1 (67%).

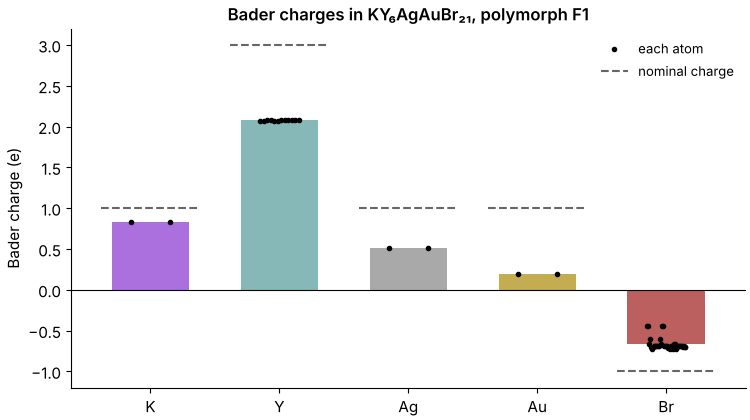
The Bader charge of each atom (dots) and each element's mean (bars), with the assumed nominal charges (dashed).

Neighbours are pairs with no third atom in the sphere that they span, and within 1.2 times either atom's nearest distance, with each distance scaled by the two covalent radii. A contact with under a fifth of the density of the densest one between the same elements is left out, as is one whose line dips twice. Along each pair's straight line the density of all electrons was interpolated, and its least value found. That lies close to the bond critical point of an unbent bond. It is low where closed shells touch, and higher where electrons are shared. Its place divides the distance into two radii.

| Pair | Distance (Å) | In the cell | Least density (e/Å³) | First radius (Å) | Second radius (Å) |
| --- | --- | --- | --- | --- | --- |
| Au–Br1 | 2.423 | 2 | 0.617 | 1.19 | 1.24 |
| Au–Br2 | 2.428 | 2 | 0.614 | 1.19 | 1.24 |
| Y2–Br15 | 2.716 | 2 | 0.334 | 1.28 | 1.44 |
| Y1–Br3 | 2.720 | 2 | 0.334 | 1.28 | 1.44 |
| Y5–Br4 | 2.720 | 2 | 0.335 | 1.28 | 1.44 |
| Y3–Br17 | 2.758 | 2 | 0.306 | 1.30 | 1.46 |
| Y1–Br12 | 2.766 | 2 | 0.299 | 1.30 | 1.47 |
| Y2–Br16 | 2.772 | 2 | 0.300 | 1.28 | 1.50 |
| Y6–Br20 | 2.774 | 2 | 0.296 | 1.30 | 1.47 |
| Y4–Br10 | 2.780 | 2 | 0.293 | 1.31 | 1.47 |
| Y6–Br5 | 2.782 | 2 | 0.290 | 1.31 | 1.47 |
| Y4–Br14 | 2.783 | 2 | 0.290 | 1.31 | 1.47 |
| Y4–Br13 | 2.789 | 2 | 0.287 | 1.28 | 1.51 |
| Y6–Br21 | 2.793 | 2 | 0.283 | 1.31 | 1.48 |
| Y3–Br8 | 2.794 | 2 | 0.285 | 1.31 | 1.48 |
| Y6–Br9 | 2.795 | 2 | 0.283 | 1.31 | 1.48 |
| Y1–Br11 | 2.799 | 2 | 0.280 | 1.29 | 1.51 |
| Y2–Br9 | 2.799 | 2 | 0.279 | 1.29 | 1.51 |
| Y3–Br13 | 2.801 | 2 | 0.280 | 1.32 | 1.48 |
| Y3–Br19 | 2.807 | 2 | 0.276 | 1.32 | 1.49 |
| Y5–Br2 | 2.807 | 2 | 0.278 | 1.29 | 1.52 |
| Y6–Br18 | 2.812 | 2 | 0.272 | 1.32 | 1.49 |
| Y1–Br8 | 2.813 | 2 | 0.274 | 1.32 | 1.49 |
| Y3–Br12 | 2.813 | 2 | 0.272 | 1.29 | 1.52 |
| Y5–Br19 | 2.814 | 2 | 0.271 | 1.29 | 1.52 |
| Y4–Br11 | 2.817 | 2 | 0.271 | 1.30 | 1.52 |
| Y3–Br14 | 2.819 | 2 | 0.267 | 1.30 | 1.52 |
| Y4–Br7 | 2.821 | 2 | 0.267 | 1.33 | 1.50 |
| Y5–Br20 | 2.821 | 2 | 0.268 | 1.33 | 1.50 |
| Y6–Br21 | 2.825 | 2 | 0.265 | 1.30 | 1.53 |
| Y5–Br18 | 2.826 | 2 | 0.265 | 1.30 | 1.53 |
| Y2–Br10 | 2.829 | 2 | 0.264 | 1.30 | 1.53 |
| Y2–Br5 | 2.829 | 2 | 0.264 | 1.33 | 1.50 |
| Y4–Br6 | 2.844 | 2 | 0.255 | 1.31 | 1.54 |
| Y2–Br6 | 2.849 | 2 | 0.251 | 1.31 | 1.54 |
| Y1–Br7 | 2.852 | 2 | 0.250 | 1.31 | 1.54 |
| Y5–Br17 | 2.867 | 2 | 0.246 | 1.32 | 1.55 |
| Y1–Br1 | 2.874 | 2 | 0.240 | 1.32 | 1.55 |
| Ag–Br4 | 2.680 | 2 | 0.320 | 1.29 | 1.39 |
| Ag–Br16 | 2.777 | 2 | 0.262 | 1.31 | 1.47 |
| Ag–Br3 | 2.862 | 2 | 0.223 | 1.37 | 1.49 |
| Ag–Br1 | 3.042 | 2 | 0.161 | 1.46 | 1.58 |
| Ag–Au | 2.972 | 2 | 0.192 | 1.43 | 1.55 |
| K–Br16 | 3.116 | 2 | 0.105 | 1.43 | 1.68 |
| K–Br15 | 3.122 | 2 | 0.104 | 1.44 | 1.69 |
| K–Br7 | 3.179 | 2 | 0.091 | 1.46 | 1.72 |
| K–Br3 | 3.217 | 2 | 0.086 | 1.48 | 1.74 |
| K–Br15 | 3.230 | 2 | 0.084 | 1.49 | 1.74 |
| K–Br6 | 3.414 | 2 | 0.056 | 1.54 | 1.88 |
| Y5–Au | 3.673 | 2 | 0.076 | 1.62 | 2.06 |
| K–K | 4.314 | 1 | 0.018 | 2.16 | 2.16 |

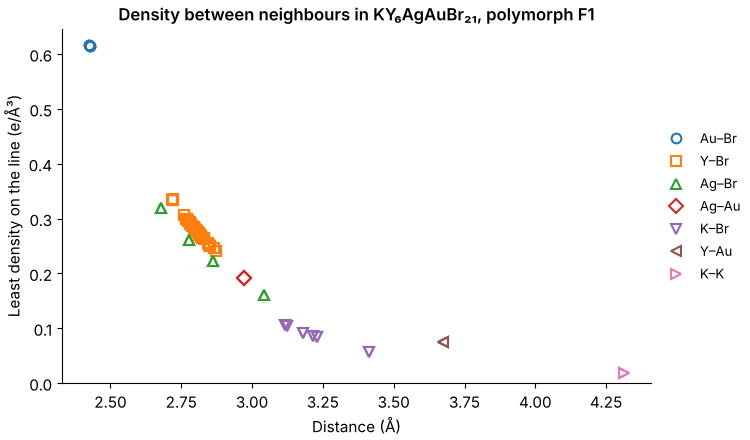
The least electron density on the straight line between each pair of neighbours, against their distance.

This is the density in e/Å³ along the densest contact of each pair of elements, against the share of the way from the first atom to the second.

| Share | Au–Br, 2.42 Å | Y–Br, 2.72 Å | Ag–Br, 2.68 Å | Ag–Au, 2.97 Å | K–Br, 3.12 Å | Y–Au, 3.67 Å | K–K, 4.31 Å |
| --- | --- | --- | --- | --- | --- | --- | --- |
| 0.15 | 35.3 | 10.6 | 16.9 | 14.2 | 4.11 | 4.25 | 2.37 |
| 0.20 | 13.8 | 4.35 | 9.32 | 6.57 | 2.59 | 2 | 0.867 |
| 0.25 | 6.63 | 2.56 | 4.12 | 2.62 | 1.31 | 0.782 | 0.28 |
| 0.30 | 3.14 | 1.39 | 1.77 | 1.09 | 0.6 | 0.291 | 0.0922 |
| 0.35 | 1.58 | 0.733 | 0.822 | 0.506 | 0.273 | 0.128 | 0.0372 |
| 0.40 | 0.918 | 0.436 | 0.454 | 0.282 | 0.142 | 0.0819 | 0.0226 |
| 0.45 | 0.67 | 0.339 | 0.332 | 0.203 | 0.106 | 0.0762 | 0.0191 |
| 0.50 | 0.617 | 0.353 | 0.328 | 0.196 | 0.121 | 0.0861 | 0.0185 |
| 0.55 | 0.68 | 0.44 | 0.4 | 0.249 | 0.18 | 0.11 | 0.0191 |
| 0.60 | 0.834 | 0.598 | 0.547 | 0.384 | 0.291 | 0.158 | 0.0226 |
| 0.65 | 1.07 | 0.841 | 0.786 | 0.693 | 0.481 | 0.259 | 0.0372 |
| 0.70 | 1.44 | 1.18 | 1.14 | 1.41 | 0.786 | 0.504 | 0.0922 |
| 0.75 | 2.3 | 1.73 | 1.73 | 3.14 | 1.25 | 1.18 | 0.28 |
| 0.80 | 5.94 | 3.52 | 3.72 | 7.37 | 2.17 | 3.24 | 0.867 |
| 0.85 | 24.1 | 14.1 | 15.1 | 17.5 | 7.16 | 9.49 | 2.37 |

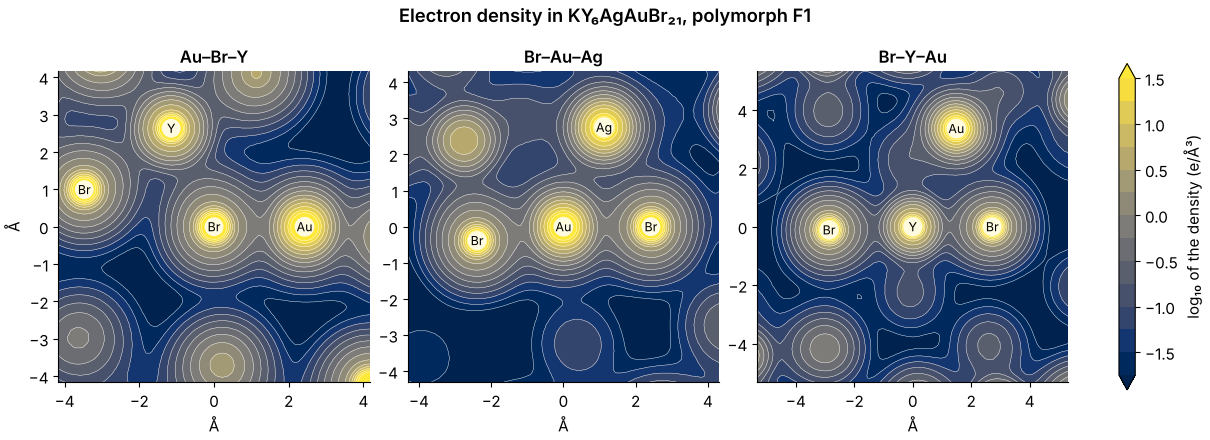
The density of all electrons in planes through Au–Br–Y, Br–Au–Ag and Br–Y–Au, with contours a quarter of a decade apart. Atoms within 0.35 Å of a plane are labelled.

The electron localisation function, ELF, is near 1 where electrons pair, 0.5 in a uniform gas, and near 0 between closed shells. It was found from the smooth valence orbitals on a grid of 70×80×96 points, so it is only qualitative near a nucleus, and means nothing inside the cores. These are its values along the same lines.

| Share | Au–Br | Y–Br | Ag–Br | Ag–Au | K–Br | Y–Au | K–K |
| --- | --- | --- | --- | --- | --- | --- | --- |
| 0.25 | 0.56 | 0.68 | 0.57 | 0.52 | 0.85 | 0.57 | 0.62 |
| 0.30 | 0.45 | 0.60 | 0.43 | 0.38 | 0.75 | 0.27 | 0.17 |
| 0.35 | 0.32 | 0.43 | 0.26 | 0.24 | 0.40 | 0.06 | 0.02 |
| 0.40 | 0.23 | 0.24 | 0.14 | 0.15 | 0.08 | 0.04 | 0.01 |
| 0.45 | 0.23 | 0.20 | 0.13 | 0.11 | 0.04 | 0.07 | 0.01 |
| 0.50 | 0.38 | 0.37 | 0.25 | 0.13 | 0.14 | 0.14 | 0.01 |
| 0.55 | 0.61 | 0.66 | 0.52 | 0.22 | 0.52 | 0.18 | 0.01 |
| 0.60 | 0.77 | 0.81 | 0.75 | 0.30 | 0.78 | 0.21 | 0.01 |
| 0.65 | 0.82 | 0.86 | 0.83 | 0.37 | 0.86 | 0.24 | 0.02 |
| 0.70 | 0.82 | 0.87 | 0.85 | 0.46 | 0.89 | 0.30 | 0.17 |
| 0.75 | 0.78 | 0.85 | 0.84 | 0.55 | 0.89 | 0.41 | 0.62 |

| Pair | Mean ELF where the density is least |
| --- | --- |
| Au–Br | 0.34 |
| Y–Br | 0.19 |
| Ag–Br | 0.14 |
| Ag–Au | 0.11 |
| K–Br | 0.04 |
| Y–Au | 0.06 |
| K–K | 0.01 |

Its maxima above 0.6 that lie over 0.45 Å from every nucleus mark bonding pairs, lone pairs, or the closed outer shell of an anion or a cation. One this close to a heavy atom can lie inside its core. In a void with almost no density the function is unreliable. Those over 0.5 Å beyond the nearest atom's covalent radius aren't listed. This is the highest beside each site.

| Nearest site | ELF | Fractional position | Distance (Å) | Next nearest | Its distance (Å) |
| --- | --- | --- | --- | --- | --- |
| Br2 | 0.92 | 0.071 0.338 0.635 | 0.82 | Au | 2.68 |
| Br1 | 0.92 | 0.286 0.600 0.750 | 0.80 | Au | 2.75 |
| Br16 | 0.91 | 0.971 0.375 0.042 | 0.81 | Ag | 3.18 |
| Br6 | 0.91 | 0.071 0.225 0.802 | 0.80 | Br18 | 3.34 |
| Br7 | 0.91 | 0.414 0.825 0.792 | 0.79 | Br9 | 3.02 |
| Br4 | 0.91 | 0.157 0.262 0.406 | 0.83 | Ag | 3.00 |
| Br9 | 0.91 | 0.600 0.838 0.854 | 0.81 | Br7 | 2.98 |
| Br13 | 0.90 | 0.329 0.012 0.302 | 0.83 | Y3 | 3.22 |
| Br11 | 0.90 | 0.186 0.138 0.573 | 0.83 | Y1 | 3.19 |
| Br18 | 0.90 | 0.943 0.438 0.875 | 0.80 | Br16 | 3.16 |
| Br20 | 0.90 | 0.486 0.388 0.250 | 0.82 | Br1 | 3.13 |
| Br10 | 0.90 | 0.514 0.050 0.917 | 0.84 | Br10 | 3.25 |
| Br19 | 0.90 | 0.386 0.488 0.479 | 0.83 | Y3 | 3.26 |
| Br12 | 0.90 | 0.057 0.888 0.469 | 0.78 | Y1 | 3.25 |
| Br17 | 0.90 | 0.157 0.788 0.250 | 0.82 | Y3 | 3.25 |
| Br8 | 0.90 | 0.500 0.712 0.573 | 0.83 | Br19 | 3.20 |
| Br21 | 0.90 | 0.386 0.700 0.031 | 0.86 | Y6 | 3.24 |
| Br5 | 0.90 | 0.200 0.462 0.906 | 0.83 | Br16 | 3.16 |
| Br14 | 0.90 | 0.386 0.375 0.708 | 0.84 | Au | 3.21 |
| Br3 | 0.90 | 0.071 0.012 0.302 | 0.81 | Y1 | 3.28 |
| Br15 | 0.90 | 0.757 0.062 0.917 | 0.82 | Y2 | 3.25 |
| K | 0.88 | 0.914 0.112 0.062 | 0.68 | Br16 | 2.79 |
| Y1 | 0.75 | 0.800 0.175 0.365 | 0.62 | Br1 | 2.40 |
| Y5 | 0.74 | 0.171 0.500 0.292 | 0.59 | Br18 | 2.34 |
| Y2 | 0.74 | 0.814 0.812 0.042 | 0.63 | Br6 | 2.28 |
| Y3 | 0.73 | 0.300 0.788 0.406 | 0.59 | Br12 | 2.28 |
| Y4 | 0.73 | 0.357 0.062 0.750 | 0.59 | Br7 | 2.26 |
| Y6 | 0.73 | 0.586 0.588 0.938 | 0.62 | Br21 | 2.22 |
| Au | 0.64 | 0.886 0.475 0.365 | 0.52 | Br2 | 2.10 |
| Ag | 0.63 | 0.957 0.750 0.760 | 0.53 | Br3 | 2.34 |

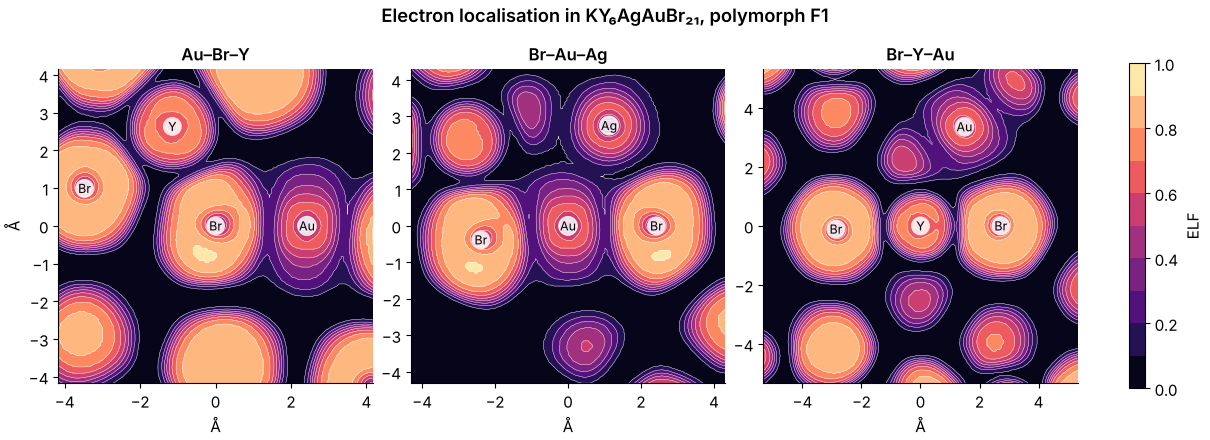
The electron localisation function of the valence electrons in planes through Au–Br–Y, Br–Au–Ag and Br–Y–Au. Atoms within 0.35 Å of a plane are labelled, and values inside their cores mean nothing. Any specks or ragged edges where the density is low are numerical noise.

VASP averages an electron's electrostatic energy in the smooth density over a small sphere round each nucleus. Between atoms of one element, a lower energy tends to bind the core electrons more tightly. It isn't a core level, which also feels exchange and correlation, and the true shape of the atom's own shells inside its sphere. So calculated core levels can split by more or less. These are VASP's values in eV, with the atoms in order of atomic number.

```
 average (electrostatic) potential at core
       1 -84.8612       2 -84.8612       3 -69.7461       4 -69.5771       5 -68.8333
       6 -68.8415       7 -69.1234       8 -69.4568       9 -69.4884      10 -69.1563
      11 -69.3045      12 -69.1505      13 -69.2860      14 -69.3455      15 -69.2486
      16 -69.3795      17 -68.8415      18 -68.8333      19 -69.5771      20 -69.7461
      21 -69.2860      22 -69.3455      23 -69.3045      24 -69.1505      25 -69.4884
      26 -69.1563      27 -69.1234      28 -69.4568      29 -69.3795      30 -69.2486
      31 -68.6744      32 -68.8732      33 -68.8732      34 -68.6744      35 -69.0721
      36 -69.3857      37 -69.2722      38 -69.1402      39 -69.2722      40 -69.1402
      41 -69.0721      42 -69.3857      43 -69.3435      44 -69.3435      45 -44.3689
      46 -44.2057      47 -44.3718      48 -44.5279      49 -44.2057      50 -44.3689
      51 -44.5279      52 -44.3718      53 -44.2914      54 -44.2914      55 -44.3931
      56 -44.3931      57 -97.2345      58 -97.2345      59 -97.8425      60 -97.8425
```

| Site | Energy at the core (eV) | Below the element's mean (eV) | Madelung potential of the Bader charges (V) | Of the nominal charges (V) |
| --- | --- | --- | --- | --- |
| K | -84.861 | 0.00 | -5.78 | -7.70 |
| Y1 | -44.369 | +0.01 | -13.40 | -19.84 |
| Y2 | -44.206 | -0.15 | -13.47 | -19.41 |
| Y3 | -44.372 | +0.01 | -13.40 | -19.42 |
| Y4 | -44.528 | +0.17 | -13.25 | -19.18 |
| Y5 | -44.291 | -0.07 | -13.42 | -19.44 |
| Y6 | -44.393 | +0.03 | -13.14 | -18.88 |
| Ag | -97.234 | 0.00 | -4.65 | -7.63 |
| Au | -97.843 | 0.00 | -2.81 | -8.24 |
| Br1 | -69.746 | +0.52 | +3.05 | +7.80 |
| Br2 | -69.577 | +0.35 | +3.14 | +7.68 |
| Br3 | -68.833 | -0.39 | +5.19 | +7.61 |
| Br4 | -68.841 | -0.38 | +4.13 | +7.28 |
| Br5 | -69.123 | -0.10 | +6.59 | +9.70 |
| Br6 | -69.457 | +0.23 | +7.36 | +10.21 |
| Br7 | -69.488 | +0.26 | +7.16 | +9.62 |
| Br8 | -69.156 | -0.07 | +6.54 | +9.20 |
| Br9 | -69.305 | +0.08 | +6.67 | +9.87 |
| Br10 | -69.150 | -0.07 | +6.69 | +9.65 |
| Br11 | -69.286 | +0.06 | +6.34 | +8.82 |
| Br12 | -69.346 | +0.12 | +6.57 | +9.40 |
| Br13 | -69.249 | +0.02 | +6.18 | +8.86 |
| Br14 | -69.379 | +0.16 | +6.49 | +9.73 |
| Br15 | -68.674 | -0.55 | +5.71 | +7.49 |
| Br16 | -68.873 | -0.35 | +5.51 | +8.39 |
| Br17 | -69.072 | -0.15 | +6.33 | +8.94 |
| Br18 | -69.386 | +0.16 | +6.96 | +10.69 |
| Br19 | -69.272 | +0.05 | +6.46 | +9.47 |
| Br20 | -69.140 | -0.08 | +6.58 | +9.34 |
| Br21 | -69.344 | +0.12 | +6.78 | +9.59 |

The Madelung potentials are Ewald sums over point charges at the other nuclei. A higher one binds electrons more tightly, but it leaves out the atom's own charge and the shapes of its neighbours, so it need not follow small shifts. Their energy, E = ½ Σ qV, is -4.33 eV per atom with the Bader charges and -9.36 with the nominal ones.

## Thermal expansion and heat capacity of polymorph F1

The phonons here are calculated in the learned interatomic potential that was used for the structure search.

A harmonic crystal doesn't expand. A real one does because its frequencies change with strain, so that straining it can lower the phonons' free energy at the cost of some elastic energy. Two routes are taken. The first expands to first order about the static structure, which gives every direction. The second finds the least of the free energy over several volumes, which also gives the bulk modulus against temperature, but it keeps the static shape of the cell at each volume. Neither includes the change of frequency that the phonons' own amplitudes bring.

Polymorph F1 is an ensemble of orderings. The values are for ordering F1-1 (P-1, 60 atoms) and ordering F1-3 (P1, 60 atoms), which stand for 91% and 9% of its weight at 300 K, each for itself and for any uncalculated orderings that are assigned to it. Its values are their averages with those weights, scaled to add up to one, at every temperature, and a spread is their weighted standard deviation. Each is a periodic ordering, so disorder within a crystal isn't included.

### Ordering F1-1

The ordering (P-1, 60 atoms) was taken from DFT and relaxed again in the learned potential, since phonons need a structure at rest in the forces that are used. Its volume went from 33.455 to 33.276 Å³ per atom, a change of −0.5%, and the furthest that an atom moved within the cell was 0.147 Å. The conventional cell is then a = 11.026, b = 12.125 and c = 15.652 Å, with α = 81.3°, β = 83.6° and γ = 75.5°.

The force constants come from moving each of the 60 atoms of the primitive cell by ±0.02 Å along three axes, in a supercell of 1200 atoms whose shortest repeat is 36.6 Å. On a mesh of 8×6×6 wave vectors, which avoids Γ, the frequencies reach 7.53 THz and average 3.34 THz. The lowest is 0.02 THz, so none is imaginary.

The mesh's modes are spread as follows, per atom of the crystal. Each mode is divided among the elements by their shares of its kinetic energy.

| Frequency (THz) | All | K | Br | Y | Ag | Au |
| --- | --- | --- | --- | --- | --- | --- |
| 0.00 to 0.25 | 0.0043 | 0.0001 | 0.0028 | 0.0009 | 0.0002 | 0.0003 |
| 0.25 to 0.50 | 0.0481 | 0.0021 | 0.0311 | 0.0078 | 0.0020 | 0.0051 |
| 0.50 to 0.75 | 0.1194 | 0.0073 | 0.0733 | 0.0145 | 0.0091 | 0.0153 |
| 0.75 to 1.00 | 0.1601 | 0.0023 | 0.0976 | 0.0218 | 0.0225 | 0.0158 |
| 1.00 to 1.26 | 0.1670 | 0.0017 | 0.1115 | 0.0243 | 0.0201 | 0.0094 |
| 1.26 to 1.51 | 0.2235 | 0.0024 | 0.1520 | 0.0340 | 0.0121 | 0.0231 |
| 1.51 to 1.76 | 0.1975 | 0.0025 | 0.1561 | 0.0230 | 0.0056 | 0.0102 |
| 1.76 to 2.01 | 0.1447 | 0.0027 | 0.1231 | 0.0138 | 0.0021 | 0.0030 |
| 2.01 to 2.26 | 0.1354 | 0.0019 | 0.1132 | 0.0163 | 0.0021 | 0.0019 |
| 2.26 to 2.51 | 0.1208 | 0.0027 | 0.1005 | 0.0153 | 0.0013 | 0.0010 |
| 2.51 to 2.76 | 0.0752 | 0.0009 | 0.0583 | 0.0150 | 0.0009 | 0.0002 |
| 2.76 to 3.01 | 0.1154 | 0.0013 | 0.0880 | 0.0223 | 0.0036 | 0.0001 |
| 3.01 to 3.27 | 0.0552 | 0.0008 | 0.0415 | 0.0116 | 0.0014 | 0.0000 |
| 3.27 to 3.52 | 0.0333 | 0.0002 | 0.0318 | 0.0005 | 0.0008 | 0.0000 |
| 3.52 to 3.77 | 0.0333 | 0.0161 | 0.0169 | 0.0003 | 0.0001 | 0.0000 |
| 3.77 to 4.02 | 0.2068 | 0.0006 | 0.2018 | 0.0036 | 0.0004 | 0.0004 |
| 4.02 to 4.27 | 0.1578 | 0.0011 | 0.1503 | 0.0031 | 0.0031 | 0.0001 |
| 4.27 to 4.52 | 0.0750 | 0.0049 | 0.0576 | 0.0012 | 0.0112 | 0.0000 |
| 4.52 to 4.77 | 0.0997 | 0.0218 | 0.0749 | 0.0027 | 0.0002 | 0.0000 |
| 4.77 to 5.02 | 0.1750 | 0.0200 | 0.1400 | 0.0145 | 0.0003 | 0.0001 |
| 5.02 to 5.27 | 0.0576 | 0.0019 | 0.0307 | 0.0249 | 0.0001 | 0.0000 |
| 5.27 to 5.53 | 0.0583 | 0.0010 | 0.0263 | 0.0309 | 0.0001 | 0.0001 |
| 5.53 to 5.78 | 0.0762 | 0.0012 | 0.0332 | 0.0415 | 0.0002 | 0.0001 |
| 5.78 to 6.03 | 0.0587 | 0.0005 | 0.0279 | 0.0300 | 0.0002 | 0.0000 |
| 6.03 to 6.28 | 0.0722 | 0.0004 | 0.0413 | 0.0303 | 0.0001 | 0.0002 |
| 6.28 to 6.53 | 0.1003 | 0.0005 | 0.0358 | 0.0638 | 0.0001 | 0.0002 |
| 6.53 to 6.78 | 0.0770 | 0.0004 | 0.0250 | 0.0514 | 0.0001 | 0.0002 |
| 6.78 to 7.03 | 0.0627 | 0.0003 | 0.0200 | 0.0422 | 0.0000 | 0.0002 |
| 7.03 to 7.28 | 0.0470 | 0.0002 | 0.0158 | 0.0299 | 0.0000 | 0.0011 |
| 7.28 to 7.54 | 0.0424 | 0.0001 | 0.0218 | 0.0086 | 0.0000 | 0.0119 |

#### Heat capacity and entropy

With x = hν/kT, a mode adds k·x²eˣ/(eˣ − 1)² to the heat capacity, k[x/(eˣ − 1) − ln(1 − e⁻ˣ)] to the entropy, and hν/2 + kT ln(1 − e⁻ˣ) to the free energy. These are averaged over the mesh, and given per atom. The mean square frequency is 15.09 THz², which corresponds to a Debye temperature of (h/k)·√(5⟨ν²⟩/3) = 241 K.

| T (K) | Free energy (meV) | Energy (meV) | Entropy (k) | Cv (k) | Cv (J/(g K)) |
| --- | --- | --- | --- | --- | --- |
| 0 | 20.70 | 20.70 | 0.0000 | 0.0000 | 0.0000 |
| 30 | 20.11 | 21.76 | 0.6404 | 0.9621 | 0.0939 |
| 40 | 19.42 | 22.73 | 0.9608 | 1.2726 | 0.1242 |
| 50 | 18.45 | 23.94 | 1.2744 | 1.5414 | 0.1505 |
| 75 | 14.91 | 27.85 | 2.0023 | 2.0447 | 0.1996 |
| 100 | 9.89 | 32.61 | 2.6367 | 2.3547 | 0.2298 |
| 125 | 3.61 | 37.91 | 3.1842 | 2.5446 | 0.2484 |
| 150 | −3.78 | 43.53 | 3.6595 | 2.6650 | 0.2601 |
| 200 | −21.31 | 55.34 | 4.4470 | 2.7997 | 0.2733 |
| 250 | −41.88 | 67.56 | 5.0799 | 2.8678 | 0.2799 |
| 300 | −64.93 | 80.01 | 5.6065 | 2.9066 | 0.2837 |
| 350 | −90.08 | 92.59 | 6.0565 | 2.9306 | 0.2861 |
| 400 | −117.04 | 105.25 | 6.4489 | 2.9464 | 0.2876 |
| 450 | −145.59 | 117.97 | 6.7966 | 2.9574 | 0.2887 |
| 500 | −175.56 | 130.73 | 7.1086 | 2.9653 | 0.2894 |
| 600 | −239.22 | 156.33 | 7.6502 | 2.9756 | 0.2905 |
| 700 | −307.17 | 182.00 | 8.1094 | 2.9819 | 0.2911 |
| 800 | −378.81 | 207.72 | 8.5079 | 2.9860 | 0.2915 |
| 900 | −453.67 | 233.46 | 8.8598 | 2.9889 | 0.2917 |
| 1000 | −531.40 | 259.23 | 9.1748 | 2.9909 | 0.2919 |

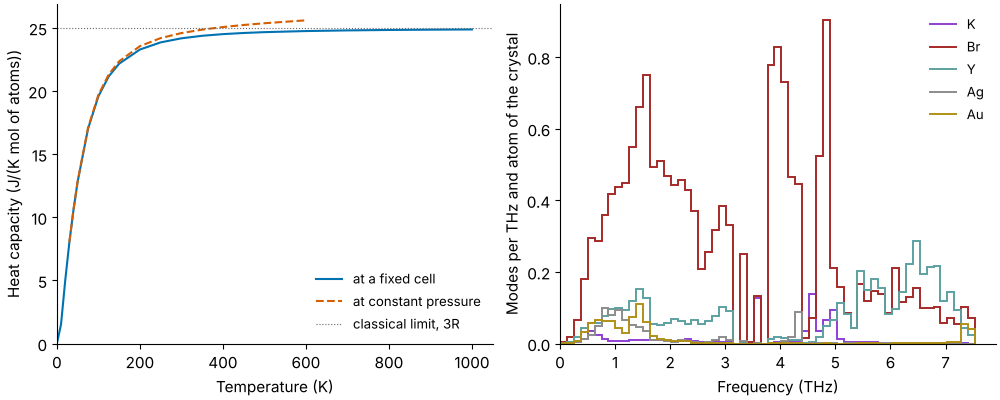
The lattice's heat capacity in ordering F1-1 (left), and the density of the phonons from which it comes, divided among the elements by their shares of each mode's kinetic energy (right). The curve at constant pressure ends before the strain from warming passes 1.7% in the mean or 3% in one direction.

#### Stiffness

The cell was strained by ±0.6% in each of the six Voigt directions, with shears as engineering strains, and its atoms were relaxed each time. x, y and z are the Cartesian axes in which the conventional cell's unit vectors are a = (1.000, 0.000, 0.000), b = (0.250, 0.968, 0.000), c = (0.111, 0.127, 0.986). Stresses are in GPa, and positive in tension.

| Strain | xx | yy | zz | yz | xz | xy | Energy (meV/atom) | Largest shift (Å) |
| --- | --- | --- | --- | --- | --- | --- | --- | --- |
| +xx | 0.097 | 0.058 | 0.041 | 0.003 | −0.002 | 0.023 | 0.061 | 0.030 |
| −xx | −0.101 | −0.060 | −0.044 | −0.003 | 0.001 | −0.022 | 0.066 | 0.029 |
| +yy | 0.057 | 0.105 | 0.054 | 0.017 | 0.009 | 0.012 | 0.066 | 0.027 |
| −yy | −0.061 | −0.113 | −0.057 | −0.017 | −0.009 | −0.010 | 0.073 | 0.026 |
| +zz | 0.041 | 0.053 | 0.115 | 0.016 | −0.007 | 0.008 | 0.077 | 0.034 |
| −zz | −0.044 | −0.058 | −0.125 | −0.015 | 0.008 | −0.007 | 0.077 | 0.030 |
| +yz | 0.003 | 0.016 | 0.014 | 0.041 | −0.001 | 0.009 | 0.029 | 0.014 |
| −yz | −0.003 | −0.017 | −0.016 | −0.041 | 0.000 | −0.009 | 0.029 | 0.014 |
| +xz | −0.002 | 0.009 | −0.008 | 0.000 | 0.029 | −0.001 | 0.021 | 0.018 |
| −xz | 0.001 | −0.009 | 0.007 | 0.001 | −0.029 | 0.001 | 0.018 | 0.019 |
| +xy | 0.022 | 0.010 | 0.007 | 0.009 | −0.001 | 0.045 | 0.031 | 0.021 |
| −xy | −0.022 | −0.011 | −0.007 | −0.009 | 0.001 | −0.045 | 0.031 | 0.020 |

Each column of the stiffness is the difference between two such stresses over 0.012. So C₁₁ = (0.097 − (−0.101))/0.012 = 16.5 GPa. Making the matrix symmetric and giving it the relaxed structure's symmetry changes no entry by more than 0.1 GPa.

| C (GPa) | xx | yy | zz | yz | xz | xy |
| --- | --- | --- | --- | --- | --- | --- |
| xx | 16.5 | 9.8 | 7.1 | 0.5 | −0.3 | 3.7 |
| yy | 9.8 | 18.2 | 9.2 | 2.8 | 1.5 | 1.8 |
| zz | 7.1 | 9.2 | 20.0 | 2.6 | −1.2 | 1.2 |
| yz | 0.5 | 2.8 | 2.6 | 6.9 | −0.1 | 1.5 |
| xz | −0.3 | 1.5 | −1.2 | −0.1 | 4.8 | −0.2 |
| xy | 3.7 | 1.8 | 1.2 | 1.5 | −0.2 | 7.4 |

Its least eigenvalue is 3.7 GPa, so it resists every strain. Its inverse is the compliance S, and one over the sum of S's upper left nine entries is the static bulk modulus under even pressure, 10.8 GPa.

#### Grüneisen parameters

The force constants were calculated again in each of the twelve strained cells. A mode with eigenvector e and angular frequency ω then has γᵢ = −⟨e|∂D/∂εᵢ|e⟩/(2ω²) = −∂ln ω/∂εᵢ, where D is the dynamical matrix, and its volume parameter is the mean of γ along x, y and z. The optical modes at Γ are these. Modes within 0.005 THz share their mean. No separate long-range electric term is added to the phonons, so the splitting of longitudinal from transverse optical modes is missing at Γ and rough near it.

| Mode | THz | Mostly | γ xx | γ yy | γ zz | γ volume |
| --- | --- | --- | --- | --- | --- | --- |
| 4 | 0.46 | Br 57% | 1.97 | −1.31 | 0.48 | 0.38 |
| 5 | 0.55 | Br 62% | 0.87 | 2.10 | 7.38 | 3.45 |
| 6 | 0.56 | Br 67% | −0.83 | −0.78 | 2.20 | 0.20 |
| 7 | 0.57 | Br 72% | 0.44 | 1.26 | 1.15 | 0.95 |
| 8 | 0.67 | Br 54% | −0.11 | 0.40 | 4.77 | 1.69 |
| 9 | 0.68 | Br 65% | −0.11 | 0.40 | 4.77 | 1.69 |
| 10 | 0.71 | Br 56% | 1.12 | 1.75 | 2.54 | 1.80 |
| 11 | 0.75 | Br 60% | 0.27 | 1.17 | 3.58 | 1.67 |
| 12 | 0.77 | Br 68% | 0.63 | 3.39 | 0.85 | 1.63 |
| 13 | 0.79 | Br 59% | 0.07 | 1.36 | 1.60 | 1.01 |
| 14 | 0.83 | Br 54% | 0.19 | −0.96 | 2.01 | 0.41 |
| 15 | 0.89 | Br 48% | −3.82 | −1.57 | 2.09 | −1.10 |
| 16 | 0.93 | Br 74% | −0.38 | 0.66 | 1.44 | 0.57 |
| 17 | 0.94 | Br 57% | 0.73 | 0.68 | 3.20 | 1.54 |
| 18 | 0.97 | Br 66% | 1.69 | 2.63 | 1.39 | 1.90 |
| 19 | 1.02 | Br 45% | −1.26 | −0.01 | −1.49 | −0.92 |
| 20 | 1.03 | Br 68% | 0.23 | 1.25 | 3.65 | 1.71 |
| 21 | 1.07 | Br 57% | −0.91 | 1.51 | 2.11 | 0.90 |
| 22 | 1.09 | Br 64% | 0.60 | 1.84 | 0.94 | 1.13 |
| 23 | 1.10 | Br 65% | 1.01 | 1.72 | −0.80 | 0.64 |
| 24 | 1.11 | Br 74% | 1.44 | 2.52 | 2.15 | 2.03 |
| 25 | 1.15 | Br 64% | 0.28 | 1.35 | 1.52 | 1.05 |
| 26 | 1.17 | Br 79% | 1.20 | 1.50 | 1.19 | 1.29 |
| 27 | 1.18 | Br 70% | 1.20 | 1.50 | 1.19 | 1.29 |
| 28 | 1.19 | Br 63% | −0.39 | 1.02 | 1.82 | 0.81 |
| 29 | 1.25 | Br 72% | 0.51 | 1.43 | 1.43 | 1.12 |
| 30 | 1.28 | Br 69% | 0.64 | 1.03 | 0.16 | 0.61 |
| 31 | 1.31 | Br 62% | 0.21 | 0.58 | 0.97 | 0.59 |
| 32 | 1.33 | Br 70% | 1.00 | 1.20 | 0.05 | 0.75 |
| 33 | 1.34 | Br 66% | 0.63 | 0.47 | 1.29 | 0.80 |
| 34 | 1.34 | Br 73% | 0.63 | 0.47 | 1.29 | 0.80 |
| 35 | 1.37 | Br 85% | 1.40 | 0.89 | 0.99 | 1.09 |
| 36 | 1.38 | Br 40% | −0.68 | 0.53 | 0.58 | 0.14 |
| 37 | 1.41 | Br 68% | 0.42 | 0.72 | 0.69 | 0.61 |
| 38 | 1.41 | Br 74% | 0.42 | 0.72 | 0.69 | 0.61 |
| 39 | 1.42 | Br 78% | 0.67 | 0.50 | 1.36 | 0.85 |
| 40 | 1.45 | Br 59% | 0.27 | 0.45 | 0.28 | 0.34 |
| 41 | 1.45 | Br 52% | −0.82 | 0.46 | 0.63 | 0.09 |
| 42 | 1.48 | Br 73% | 0.70 | 1.05 | 0.89 | 0.88 |
| 43 | 1.49 | Br 58% | 0.15 | 0.39 | 0.95 | 0.49 |
| 44 | 1.52 | Br 55% | −0.13 | 0.31 | 1.16 | 0.44 |
| 45 | 1.53 | Br 88% | 1.04 | 1.01 | 0.98 | 1.01 |
| 46 | 1.53 | Br 82% | 1.04 | 1.01 | 0.98 | 1.01 |
| 47 | 1.55 | Br 81% | 0.66 | 1.03 | 0.98 | 0.89 |
| 48 | 1.56 | Br 74% | 0.66 | 1.03 | 0.98 | 0.89 |
| 49 | 1.59 | Br 81% | 0.81 | 1.19 | 0.70 | 0.90 |
| 50 | 1.61 | Br 87% | 0.59 | 0.96 | 0.55 | 0.70 |
| 51 | 1.64 | Br 76% | 0.68 | 1.01 | 1.15 | 0.94 |
| 52 | 1.64 | Br 80% | 0.14 | 0.55 | 0.87 | 0.52 |
| 53 | 1.66 | Br 93% | 0.51 | 0.74 | 0.95 | 0.73 |
| 54 | 1.68 | Br 84% | 0.39 | 0.88 | 0.91 | 0.73 |
| 55 | 1.71 | Br 84% | 0.59 | 0.80 | 1.09 | 0.83 |
| 56 | 1.72 | Br 85% | 0.88 | 0.88 | 0.40 | 0.72 |
| 57 | 1.76 | Br 77% | 0.30 | 0.61 | 0.96 | 0.62 |
| 58 | 1.78 | Br 84% | 0.51 | 0.38 | 1.10 | 0.66 |
| 59 | 1.79 | Br 91% | 0.44 | 1.05 | 1.44 | 0.98 |
| 60 | 1.89 | Br 88% | 0.65 | 0.69 | 0.85 | 0.73 |
| 61 | 1.91 | Br 82% | 0.57 | 0.26 | 0.55 | 0.46 |
| 62 | 1.94 | Br 86% | 1.34 | 0.87 | 0.65 | 0.95 |
| 63 | 1.94 | Br 88% | 1.34 | 0.87 | 0.65 | 0.95 |
| 64 | 1.96 | Br 83% | 0.52 | 0.55 | 0.36 | 0.48 |
| 65 | 2.02 | Br 87% | 1.01 | 0.92 | 1.05 | 0.99 |
| 66 | 2.08 | Br 85% | 0.85 | 1.08 | 0.38 | 0.77 |
| 67 | 2.08 | Br 78% | 0.85 | 1.08 | 0.38 | 0.77 |
| 68 | 2.17 | Br 80% | 0.59 | 0.60 | 0.63 | 0.61 |
| 69 | 2.18 | Br 87% | 0.59 | 0.60 | 0.63 | 0.61 |
| 70 | 2.20 | Br 83% | 0.52 | 0.63 | 0.78 | 0.65 |
| 71 | 2.21 | Br 85% | 0.89 | 0.79 | 0.75 | 0.81 |
| 72 | 2.21 | Br 83% | 0.89 | 0.79 | 0.75 | 0.81 |
| 73 | 2.27 | Br 81% | 0.17 | 0.53 | 0.73 | 0.48 |
| 74 | 2.28 | Br 85% | 1.11 | 0.42 | 0.85 | 0.79 |
| 75 | 2.33 | Br 87% | 0.68 | 1.07 | 0.85 | 0.87 |
| 76 | 2.35 | Br 86% | 0.37 | 0.76 | 0.82 | 0.65 |
| 77 | 2.41 | Br 85% | 0.59 | 0.84 | 0.36 | 0.59 |
| 78 | 2.43 | Br 82% | 0.63 | 0.75 | 0.57 | 0.65 |
| 79 | 2.44 | Br 78% | 0.54 | 0.61 | 0.24 | 0.46 |
| 80 | 2.57 | Br 74% | 0.47 | 0.40 | 0.39 | 0.42 |
| 81 | 2.59 | Br 78% | 0.41 | 0.26 | 0.54 | 0.40 |
| 82 | 2.68 | Br 80% | 0.58 | 0.56 | 0.67 | 0.60 |
| 83 | 2.70 | Br 75% | 0.42 | 0.52 | 0.54 | 0.50 |
| 84 | 2.73 | Br 83% | 0.81 | 0.51 | 0.57 | 0.63 |
| 85 | 2.79 | Br 75% | 0.65 | 0.57 | 0.59 | 0.60 |
| 86 | 2.87 | Br 79% | 0.50 | 0.39 | 0.64 | 0.51 |
| 87 | 2.88 | Br 77% | 0.57 | 0.47 | 0.34 | 0.46 |
| 88 | 2.89 | Br 73% | 0.18 | 0.49 | 0.44 | 0.37 |
| 89 | 2.93 | Br 78% | 0.19 | 0.53 | 0.61 | 0.44 |
| 90 | 2.98 | Br 73% | 0.34 | 0.56 | 0.29 | 0.40 |
| 91 | 3.00 | Br 75% | 0.27 | 0.39 | 0.41 | 0.36 |
| 92 | 3.05 | Br 74% | 0.21 | 0.25 | 0.23 | 0.23 |
| 93 | 3.07 | Br 76% | 0.46 | 0.32 | 0.34 | 0.37 |
| 94 | 3.08 | Br 73% | 0.45 | 0.29 | 0.64 | 0.46 |
| 95 | 3.36 | Br 95% | 0.43 | 0.61 | 0.89 | 0.64 |
| 96 | 3.37 | Br 96% | 0.44 | 0.61 | 0.87 | 0.64 |
| 97 | 3.54 | Br 50% | 2.37 | 1.30 | 0.50 | 1.39 |
| 98 | 3.55 | Br 51% | 2.26 | 1.52 | 0.60 | 1.46 |
| 99 | 3.81 | Br 99% | 0.35 | 0.50 | 0.47 | 0.44 |
| 100 | 3.81 | Br 98% | 0.35 | 0.50 | 0.47 | 0.44 |
| 101 | 3.82 | Br 98% | 0.43 | 0.73 | 0.43 | 0.53 |
| 102 | 3.83 | Br 97% | 0.40 | 0.62 | 0.33 | 0.45 |
| 103 | 3.87 | Br 98% | 0.38 | 0.50 | 0.36 | 0.41 |
| 104 | 3.87 | Br 97% | 0.38 | 0.50 | 0.36 | 0.41 |
| 105 | 3.89 | Br 97% | 0.37 | 0.44 | 0.56 | 0.46 |
| 106 | 3.91 | Br 98% | 0.31 | 0.47 | 0.46 | 0.41 |
| 107 | 3.92 | Br 97% | 0.33 | 0.41 | 0.49 | 0.41 |
| 108 | 3.95 | Br 96% | 0.33 | 0.53 | 0.28 | 0.38 |
| 109 | 3.97 | Br 96% | 0.52 | 0.60 | 0.40 | 0.51 |
| 110 | 3.98 | Br 99% | 0.36 | 0.49 | 0.36 | 0.40 |
| 111 | 4.02 | Br 98% | 0.36 | 0.43 | 0.49 | 0.43 |
| 112 | 4.04 | Br 98% | 0.32 | 0.52 | 0.59 | 0.48 |
| 113 | 4.06 | Br 96% | 0.47 | 0.44 | 0.45 | 0.46 |
| 114 | 4.10 | Br 94% | 0.41 | 0.41 | 0.65 | 0.49 |
| 115 | 4.10 | Br 94% | 0.41 | 0.41 | 0.65 | 0.49 |
| 116 | 4.14 | Br 98% | 0.53 | 0.65 | 0.50 | 0.56 |
| 117 | 4.16 | Br 96% | 0.46 | 0.52 | 0.58 | 0.52 |
| 118 | 4.19 | Br 95% | 0.32 | 0.60 | 0.45 | 0.46 |
| 119 | 4.25 | Br 95% | 0.43 | 0.54 | 0.59 | 0.52 |
| 120 | 4.27 | Br 81% | −0.07 | 0.39 | 0.68 | 0.33 |
| 121 | 4.28 | Br 87% | 0.08 | 0.38 | 0.57 | 0.34 |
| 122 | 4.31 | Br 73% | −0.17 | 0.34 | 0.65 | 0.27 |
| 123 | 4.34 | Br 98% | 0.42 | 0.53 | 0.42 | 0.45 |
| 124 | 4.36 | Br 73% | −0.05 | 0.33 | 0.60 | 0.29 |
| 125 | 4.50 | K 68% | 2.05 | 1.14 | 0.78 | 1.32 |
| 126 | 4.64 | K 61% | 1.89 | 1.03 | 0.81 | 1.25 |
| 127 | 4.69 | Br 78% | 0.64 | 0.68 | 0.58 | 0.63 |
| 128 | 4.73 | Br 93% | 0.42 | 0.34 | 0.42 | 0.39 |
| 129 | 4.74 | Br 94% | 0.31 | 0.31 | 0.42 | 0.35 |
| 130 | 4.77 | Br 88% | 0.38 | 0.50 | 0.39 | 0.42 |
| 131 | 4.78 | Br 95% | 0.38 | 0.50 | 0.39 | 0.42 |
| 132 | 4.80 | Br 96% | 0.37 | 0.40 | 0.36 | 0.38 |
| 133 | 4.81 | Br 97% | 0.33 | 0.40 | 0.40 | 0.38 |
| 134 | 4.82 | Br 90% | 0.39 | 0.53 | 0.47 | 0.46 |
| 135 | 4.86 | Br 81% | 0.51 | 0.55 | 0.50 | 0.52 |
| 136 | 4.87 | Br 89% | 0.51 | 0.45 | 0.56 | 0.51 |
| 137 | 4.87 | Br 92% | 0.32 | 0.40 | 0.42 | 0.38 |
| 138 | 4.88 | Br 97% | 0.32 | 0.40 | 0.42 | 0.38 |
| 139 | 4.90 | K 55% | 0.87 | 0.90 | 1.14 | 0.97 |
| 140 | 4.94 | Br 53% | 0.56 | 0.58 | 0.75 | 0.63 |
| 141 | 5.03 | Br 62% | 0.50 | 0.58 | 0.68 | 0.59 |
| 142 | 5.05 | Br 59% | 0.45 | 0.48 | 0.49 | 0.47 |
| 143 | 5.11 | Br 50% | 0.36 | 0.54 | 0.57 | 0.49 |
| 144 | 5.23 | Y 51% | 0.39 | 0.58 | 0.36 | 0.44 |
| 145 | 5.24 | Br 51% | 0.40 | 0.65 | 0.49 | 0.51 |
| 146 | 5.43 | Y 56% | 0.23 | 0.36 | 0.46 | 0.35 |
| 147 | 5.46 | Y 55% | 0.26 | 0.29 | 0.37 | 0.31 |
| 148 | 5.48 | Y 55% | 0.37 | 0.38 | 0.34 | 0.37 |
| 149 | 5.53 | Y 55% | 0.18 | 0.34 | 0.65 | 0.39 |
| 150 | 5.58 | Y 52% | 0.41 | 0.51 | 0.60 | 0.51 |
| 151 | 5.64 | Y 56% | 0.32 | 0.41 | 0.34 | 0.36 |
| 152 | 5.75 | Y 55% | 0.37 | 0.44 | 0.49 | 0.43 |
| 153 | 5.75 | Y 51% | 0.37 | 0.44 | 0.49 | 0.43 |
| 154 | 5.79 | Y 53% | 0.48 | 0.50 | 0.55 | 0.51 |
| 155 | 5.93 | Y 58% | 0.34 | 0.50 | 0.33 | 0.39 |
| 156 | 5.97 | Br 70% | 0.40 | 0.31 | 0.14 | 0.28 |
| 157 | 6.00 | Y 54% | 0.39 | 0.45 | 0.63 | 0.49 |
| 158 | 6.10 | Br 85% | 0.29 | 0.30 | −0.01 | 0.19 |
| 159 | 6.16 | Br 56% | 0.30 | 0.39 | 0.28 | 0.32 |
| 160 | 6.24 | Y 58% | 0.29 | 0.39 | 0.31 | 0.33 |
| 161 | 6.33 | Y 63% | 0.30 | 0.33 | 0.43 | 0.35 |
| 162 | 6.37 | Y 62% | 0.26 | 0.21 | 0.33 | 0.27 |
| 163 | 6.41 | Y 66% | 0.10 | 0.21 | 0.32 | 0.21 |
| 164 | 6.44 | Y 61% | 0.30 | 0.43 | 0.34 | 0.36 |
| 165 | 6.44 | Y 66% | 0.30 | 0.43 | 0.34 | 0.36 |
| 166 | 6.50 | Y 67% | 0.25 | 0.33 | 0.21 | 0.26 |
| 167 | 6.53 | Y 64% | 0.41 | 0.39 | 0.29 | 0.37 |
| 168 | 6.54 | Y 65% | 0.34 | 0.45 | 0.37 | 0.39 |
| 169 | 6.61 | Y 67% | 0.21 | 0.38 | 0.43 | 0.34 |
| 170 | 6.63 | Y 67% | 0.14 | 0.39 | 0.53 | 0.36 |
| 171 | 6.70 | Y 67% | 0.29 | 0.27 | 0.36 | 0.31 |
| 172 | 6.80 | Y 66% | 0.20 | 0.37 | 0.55 | 0.37 |
| 173 | 6.81 | Y 68% | 0.33 | 0.37 | 0.33 | 0.34 |
| 174 | 6.90 | Y 67% | 0.15 | 0.36 | 0.31 | 0.27 |
| 175 | 6.94 | Y 69% | 0.27 | 0.31 | 0.49 | 0.36 |
| 176 | 6.99 | Y 67% | 0.31 | 0.32 | 0.41 | 0.35 |
| 177 | 7.11 | Y 68% | 0.37 | 0.44 | 0.52 | 0.44 |
| 178 | 7.16 | Y 65% | 0.33 | 0.43 | 0.35 | 0.37 |
| 179 | 7.39 | Br 57% | 0.37 | 0.25 | −0.14 | 0.16 |
| 180 | 7.40 | Br 58% | 0.37 | 0.23 | −0.14 | 0.15 |

Over the whole mesh, with the branches numbered by frequency at each wave vector:

| Branch | Range (THz) | Mean γ | Its standard deviation | Heat capacity at 300 K (k) | Mostly |
| --- | --- | --- | --- | --- | --- |
| 1 | 0.02 to 0.45 | 2.66 | 1.51 | 0.979 | Br 66% |
| 2 | 0.08 to 0.50 | 2.11 | 1.26 | 0.993 | Br 65% |
| 3 | 0.22 to 0.53 | 2.02 | 1.04 | 1.000 | Br 63% |
| 4 | 0.43 to 0.57 | 1.69 | 0.91 | 0.999 | Br 62% |
| 5 | 0.49 to 0.61 | 2.11 | 1.00 | 0.999 | Br 63% |
| 6 | 0.54 to 0.63 | 1.73 | 0.71 | 0.999 | Br 63% |
| 7 | 0.56 to 0.67 | 1.51 | 0.71 | 0.999 | Br 63% |
| 8 | 0.60 to 0.71 | 1.45 | 0.59 | 0.999 | Br 60% |
| 9 | 0.64 to 0.74 | 1.33 | 0.65 | 0.999 | Br 58% |
| 10 | 0.68 to 0.78 | 1.39 | 0.52 | 0.999 | Br 61% |
| 11 | 0.69 to 0.81 | 1.36 | 0.50 | 0.999 | Br 61% |
| 12 | 0.72 to 0.83 | 0.98 | 0.78 | 0.999 | Br 59% |
| 13 | 0.75 to 0.85 | 0.64 | 0.82 | 0.999 | Br 57% |
| 14 | 0.81 to 0.87 | 0.58 | 0.69 | 0.999 | Br 57% |
| 15 | 0.84 to 0.89 | 0.73 | 0.68 | 0.998 | Br 61% |
| 16 | 0.87 to 0.93 | 0.87 | 0.67 | 0.998 | Br 62% |
| 17 | 0.89 to 0.95 | 0.83 | 0.74 | 0.998 | Br 61% |
| 18 | 0.91 to 0.97 | 1.16 | 0.70 | 0.998 | Br 63% |
| 19 | 0.93 to 1.02 | 1.23 | 0.66 | 0.998 | Br 64% |
| 20 | 0.96 to 1.04 | 0.98 | 0.64 | 0.998 | Br 63% |
| 21 | 0.99 to 1.07 | 1.08 | 0.51 | 0.998 | Br 61% |
| 22 | 1.00 to 1.10 | 1.15 | 0.47 | 0.998 | Br 64% |
| 23 | 1.02 to 1.11 | 1.23 | 0.45 | 0.998 | Br 66% |
| 24 | 1.05 to 1.13 | 1.16 | 0.46 | 0.997 | Br 66% |
| 25 | 1.07 to 1.15 | 1.15 | 0.38 | 0.997 | Br 64% |
| 26 | 1.09 to 1.16 | 1.04 | 0.42 | 0.997 | Br 66% |
| 27 | 1.13 to 1.19 | 0.95 | 0.46 | 0.997 | Br 66% |
| 28 | 1.14 to 1.22 | 0.99 | 0.42 | 0.997 | Br 70% |
| 29 | 1.17 to 1.27 | 0.92 | 0.37 | 0.997 | Br 71% |
| 30 | 1.21 to 1.29 | 0.99 | 0.34 | 0.997 | Br 73% |
| 31 | 1.24 to 1.31 | 0.88 | 0.26 | 0.997 | Br 70% |
| 32 | 1.26 to 1.33 | 0.82 | 0.20 | 0.996 | Br 67% |
| 33 | 1.28 to 1.34 | 0.77 | 0.25 | 0.996 | Br 68% |
| 34 | 1.30 to 1.36 | 0.80 | 0.26 | 0.996 | Br 69% |
| 35 | 1.32 to 1.37 | 0.81 | 0.21 | 0.996 | Br 71% |
| 36 | 1.34 to 1.40 | 0.71 | 0.23 | 0.996 | Br 67% |
| 37 | 1.37 to 1.41 | 0.64 | 0.18 | 0.996 | Br 68% |
| 38 | 1.39 to 1.43 | 0.61 | 0.20 | 0.996 | Br 69% |
| 39 | 1.40 to 1.44 | 0.54 | 0.21 | 0.996 | Br 68% |
| 40 | 1.42 to 1.48 | 0.55 | 0.17 | 0.996 | Br 68% |
| 41 | 1.44 to 1.49 | 0.52 | 0.22 | 0.995 | Br 67% |
| 42 | 1.45 to 1.51 | 0.47 | 0.21 | 0.995 | Br 66% |
| 43 | 1.47 to 1.51 | 0.53 | 0.20 | 0.995 | Br 67% |
| 44 | 1.49 to 1.53 | 0.62 | 0.19 | 0.995 | Br 70% |
| 45 | 1.50 to 1.54 | 0.67 | 0.23 | 0.995 | Br 72% |
| 46 | 1.52 to 1.56 | 0.70 | 0.22 | 0.995 | Br 74% |
| 47 | 1.54 to 1.57 | 0.78 | 0.20 | 0.995 | Br 76% |
| 48 | 1.56 to 1.59 | 0.80 | 0.21 | 0.995 | Br 77% |
| 49 | 1.57 to 1.61 | 0.88 | 0.25 | 0.995 | Br 78% |
| 50 | 1.58 to 1.63 | 0.91 | 0.23 | 0.995 | Br 80% |
| 51 | 1.59 to 1.66 | 0.89 | 0.22 | 0.994 | Br 82% |
| 52 | 1.61 to 1.69 | 0.75 | 0.16 | 0.994 | Br 84% |
| 53 | 1.64 to 1.71 | 0.74 | 0.16 | 0.994 | Br 83% |
| 54 | 1.67 to 1.75 | 0.77 | 0.18 | 0.994 | Br 85% |
| 55 | 1.71 to 1.77 | 0.76 | 0.17 | 0.994 | Br 84% |
| 56 | 1.72 to 1.79 | 0.77 | 0.16 | 0.993 | Br 85% |
| 57 | 1.76 to 1.82 | 0.75 | 0.15 | 0.993 | Br 84% |
| 58 | 1.77 to 1.86 | 0.80 | 0.15 | 0.993 | Br 85% |
| 59 | 1.79 to 1.89 | 0.87 | 0.16 | 0.993 | Br 88% |
| 60 | 1.83 to 1.92 | 0.78 | 0.23 | 0.993 | Br 85% |
| 61 | 1.87 to 1.95 | 0.78 | 0.17 | 0.992 | Br 84% |
| 62 | 1.91 to 1.98 | 0.81 | 0.15 | 0.992 | Br 85% |
| 63 | 1.93 to 2.00 | 0.79 | 0.15 | 0.992 | Br 85% |
| 64 | 1.96 to 2.03 | 0.76 | 0.16 | 0.992 | Br 85% |
| 65 | 1.99 to 2.06 | 0.79 | 0.18 | 0.991 | Br 85% |
| 66 | 2.03 to 2.09 | 0.91 | 0.18 | 0.991 | Br 84% |
| 67 | 2.04 to 2.13 | 0.73 | 0.13 | 0.991 | Br 82% |
| 68 | 2.07 to 2.17 | 0.67 | 0.14 | 0.990 | Br 83% |
| 69 | 2.11 to 2.20 | 0.67 | 0.12 | 0.990 | Br 83% |
| 70 | 2.14 to 2.22 | 0.74 | 0.11 | 0.990 | Br 85% |
| 71 | 2.19 to 2.25 | 0.74 | 0.10 | 0.990 | Br 83% |
| 72 | 2.22 to 2.27 | 0.75 | 0.09 | 0.989 | Br 84% |
| 73 | 2.25 to 2.30 | 0.69 | 0.11 | 0.989 | Br 82% |
| 74 | 2.27 to 2.33 | 0.68 | 0.10 | 0.989 | Br 83% |
| 75 | 2.31 to 2.36 | 0.71 | 0.10 | 0.988 | Br 85% |
| 76 | 2.35 to 2.40 | 0.61 | 0.11 | 0.988 | Br 85% |
| 77 | 2.38 to 2.43 | 0.57 | 0.07 | 0.988 | Br 84% |
| 78 | 2.40 to 2.46 | 0.57 | 0.07 | 0.988 | Br 84% |
| 79 | 2.42 to 2.51 | 0.58 | 0.08 | 0.987 | Br 81% |
| 80 | 2.49 to 2.58 | 0.48 | 0.08 | 0.986 | Br 77% |
| 81 | 2.56 to 2.62 | 0.44 | 0.06 | 0.986 | Br 77% |
| 82 | 2.61 to 2.68 | 0.53 | 0.08 | 0.985 | Br 78% |
| 83 | 2.67 to 2.75 | 0.46 | 0.08 | 0.984 | Br 76% |
| 84 | 2.72 to 2.78 | 0.57 | 0.13 | 0.984 | Br 80% |
| 85 | 2.76 to 2.82 | 0.53 | 0.09 | 0.984 | Br 78% |
| 86 | 2.79 to 2.88 | 0.50 | 0.11 | 0.983 | Br 78% |
| 87 | 2.85 to 2.90 | 0.35 | 0.05 | 0.983 | Br 74% |
| 88 | 2.88 to 2.94 | 0.34 | 0.07 | 0.982 | Br 74% |
| 89 | 2.92 to 2.96 | 0.40 | 0.06 | 0.982 | Br 77% |
| 90 | 2.95 to 3.00 | 0.43 | 0.11 | 0.981 | Br 76% |
| 91 | 2.99 to 3.03 | 0.43 | 0.09 | 0.981 | Br 76% |
| 92 | 3.02 to 3.06 | 0.42 | 0.14 | 0.981 | Br 75% |
| 93 | 3.04 to 3.09 | 0.38 | 0.05 | 0.980 | Br 76% |
| 94 | 3.06 to 3.11 | 0.36 | 0.04 | 0.980 | Br 74% |
| 95 | 3.35 to 3.37 | 0.62 | 0.03 | 0.976 | Br 95% |
| 96 | 3.37 to 3.39 | 0.65 | 0.02 | 0.976 | Br 95% |
| 97 | 3.54 to 3.55 | 1.41 | 0.03 | 0.974 | Br 50% |
| 98 | 3.55 to 3.56 | 1.41 | 0.02 | 0.974 | Br 51% |
| 99 | 3.80 to 3.81 | 0.43 | 0.02 | 0.970 | Br 99% |
| 100 | 3.81 to 3.83 | 0.45 | 0.03 | 0.970 | Br 98% |
| 101 | 3.82 to 3.84 | 0.50 | 0.03 | 0.969 | Br 98% |
| 102 | 3.83 to 3.86 | 0.55 | 0.05 | 0.969 | Br 98% |
| 103 | 3.85 to 3.87 | 0.44 | 0.04 | 0.969 | Br 98% |
| 104 | 3.87 to 3.90 | 0.43 | 0.03 | 0.968 | Br 97% |
| 105 | 3.89 to 3.91 | 0.41 | 0.05 | 0.968 | Br 98% |
| 106 | 3.90 to 3.92 | 0.44 | 0.04 | 0.968 | Br 97% |
| 107 | 3.91 to 3.94 | 0.39 | 0.05 | 0.968 | Br 97% |
| 108 | 3.93 to 3.97 | 0.45 | 0.03 | 0.967 | Br 97% |
| 109 | 3.96 to 4.01 | 0.45 | 0.04 | 0.967 | Br 97% |
| 110 | 3.98 to 4.02 | 0.42 | 0.04 | 0.967 | Br 97% |
| 111 | 4.00 to 4.05 | 0.40 | 0.04 | 0.966 | Br 97% |
| 112 | 4.02 to 4.07 | 0.43 | 0.04 | 0.966 | Br 97% |
| 113 | 4.04 to 4.08 | 0.46 | 0.04 | 0.966 | Br 97% |
| 114 | 4.06 to 4.11 | 0.50 | 0.06 | 0.965 | Br 96% |
| 115 | 4.08 to 4.13 | 0.48 | 0.06 | 0.965 | Br 96% |
| 116 | 4.11 to 4.15 | 0.50 | 0.05 | 0.964 | Br 96% |
| 117 | 4.13 to 4.17 | 0.50 | 0.05 | 0.964 | Br 95% |
| 118 | 4.15 to 4.21 | 0.52 | 0.04 | 0.963 | Br 95% |
| 119 | 4.23 to 4.27 | 0.51 | 0.06 | 0.962 | Br 93% |
| 120 | 4.25 to 4.28 | 0.46 | 0.09 | 0.962 | Br 90% |
| 121 | 4.27 to 4.30 | 0.28 | 0.14 | 0.962 | Br 79% |
| 122 | 4.30 to 4.34 | 0.20 | 0.10 | 0.961 | Br 73% |
| 123 | 4.33 to 4.37 | 0.41 | 0.09 | 0.961 | Br 89% |
| 124 | 4.35 to 4.39 | 0.38 | 0.11 | 0.960 | Br 83% |
| 125 | 4.51 to 4.56 | 1.30 | 0.01 | 0.957 | K 70% |
| 126 | 4.63 to 4.64 | 1.23 | 0.02 | 0.955 | K 61% |
| 127 | 4.69 to 4.71 | 0.56 | 0.07 | 0.954 | Br 82% |
| 128 | 4.71 to 4.75 | 0.43 | 0.06 | 0.954 | Br 91% |
| 129 | 4.73 to 4.76 | 0.40 | 0.04 | 0.953 | Br 93% |
| 130 | 4.75 to 4.77 | 0.38 | 0.03 | 0.953 | Br 95% |
| 131 | 4.76 to 4.79 | 0.43 | 0.04 | 0.953 | Br 92% |
| 132 | 4.79 to 4.81 | 0.40 | 0.04 | 0.952 | Br 92% |
| 133 | 4.80 to 4.82 | 0.38 | 0.03 | 0.952 | Br 93% |
| 134 | 4.82 to 4.84 | 0.38 | 0.02 | 0.952 | Br 95% |
| 135 | 4.84 to 4.86 | 0.54 | 0.06 | 0.951 | Br 77% |
| 136 | 4.86 to 4.87 | 0.57 | 0.08 | 0.951 | Br 81% |
| 137 | 4.87 to 4.88 | 0.51 | 0.06 | 0.951 | Br 87% |
| 138 | 4.87 to 4.89 | 0.39 | 0.05 | 0.951 | Br 94% |
| 139 | 4.90 to 4.92 | 0.77 | 0.08 | 0.950 | Br 57% |
| 140 | 4.93 to 4.97 | 0.71 | 0.04 | 0.949 | Br 52% |
| 141 | 5.00 to 5.03 | 0.53 | 0.03 | 0.948 | Br 62% |
| 142 | 5.05 to 5.07 | 0.49 | 0.02 | 0.947 | Br 60% |
| 143 | 5.09 to 5.12 | 0.48 | 0.01 | 0.946 | Br 50% |
| 144 | 5.17 to 5.24 | 0.49 | 0.02 | 0.944 | Br 50% |
| 145 | 5.24 to 5.34 | 0.48 | 0.02 | 0.942 | Y 48% |
| 146 | 5.42 to 5.49 | 0.35 | 0.03 | 0.939 | Y 54% |
| 147 | 5.44 to 5.52 | 0.35 | 0.03 | 0.938 | Y 55% |
| 148 | 5.48 to 5.57 | 0.36 | 0.03 | 0.938 | Y 54% |
| 149 | 5.51 to 5.62 | 0.38 | 0.05 | 0.937 | Y 54% |
| 150 | 5.56 to 5.69 | 0.40 | 0.05 | 0.935 | Y 55% |
| 151 | 5.63 to 5.74 | 0.42 | 0.05 | 0.934 | Y 55% |
| 152 | 5.67 to 5.78 | 0.46 | 0.04 | 0.933 | Y 54% |
| 153 | 5.75 to 5.81 | 0.49 | 0.03 | 0.932 | Y 53% |
| 154 | 5.78 to 5.89 | 0.43 | 0.05 | 0.931 | Y 53% |
| 155 | 5.83 to 6.01 | 0.40 | 0.04 | 0.929 | Y 51% |
| 156 | 5.91 to 6.07 | 0.35 | 0.05 | 0.927 | Br 54% |
| 157 | 6.01 to 6.10 | 0.29 | 0.06 | 0.925 | Br 67% |
| 158 | 6.07 to 6.16 | 0.27 | 0.05 | 0.924 | Br 68% |
| 159 | 6.10 to 6.24 | 0.31 | 0.04 | 0.923 | Br 56% |
| 160 | 6.19 to 6.30 | 0.31 | 0.03 | 0.921 | Y 59% |
| 161 | 6.24 to 6.35 | 0.33 | 0.03 | 0.920 | Y 62% |
| 162 | 6.30 to 6.41 | 0.32 | 0.03 | 0.918 | Y 62% |
| 163 | 6.34 to 6.42 | 0.31 | 0.04 | 0.917 | Y 63% |
| 164 | 6.39 to 6.48 | 0.30 | 0.03 | 0.916 | Y 64% |
| 165 | 6.42 to 6.52 | 0.31 | 0.03 | 0.916 | Y 65% |
| 166 | 6.46 to 6.56 | 0.33 | 0.03 | 0.915 | Y 64% |
| 167 | 6.49 to 6.61 | 0.35 | 0.03 | 0.913 | Y 65% |
| 168 | 6.55 to 6.66 | 0.35 | 0.03 | 0.912 | Y 66% |
| 169 | 6.59 to 6.70 | 0.36 | 0.03 | 0.911 | Y 67% |
| 170 | 6.63 to 6.76 | 0.36 | 0.03 | 0.909 | Y 67% |
| 171 | 6.69 to 6.81 | 0.35 | 0.04 | 0.908 | Y 68% |
| 172 | 6.77 to 6.86 | 0.35 | 0.03 | 0.907 | Y 67% |
| 173 | 6.81 to 6.93 | 0.34 | 0.03 | 0.905 | Y 67% |
| 174 | 6.87 to 7.05 | 0.34 | 0.02 | 0.903 | Y 67% |
| 175 | 6.91 to 7.11 | 0.33 | 0.04 | 0.901 | Y 66% |
| 176 | 6.98 to 7.19 | 0.34 | 0.04 | 0.899 | Y 65% |
| 177 | 7.09 to 7.26 | 0.36 | 0.05 | 0.897 | Y 63% |
| 178 | 7.16 to 7.40 | 0.32 | 0.06 | 0.894 | Y 54% |
| 179 | 7.37 to 7.43 | 0.16 | 0.04 | 0.891 | Br 56% |
| 180 | 7.40 to 7.53 | 0.18 | 0.04 | 0.890 | Br 53% |

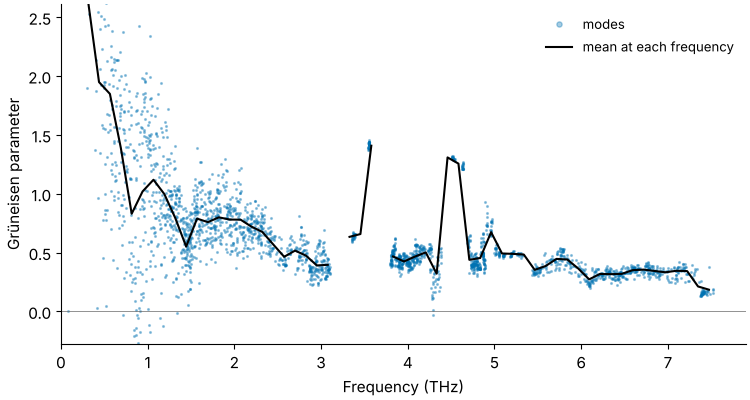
The volume Grüneisen parameters of 2,500 modes of ordering F1-1 picked at random from the mesh, of which 30 lie outside the plot. A positive one softens as the crystal swells. Modes with a negative one hold 0.9% of the heat capacity at 300 K.

#### Expansion to first order

Warming at a fixed cell builds up a thermal pressure, positive in compression, whose slope with temperature is Σ c·γᵢ/V over the modes, where c is a mode's heat capacity. Letting the cell yield turns that into α = S·Σ c·γ/V. At 300 K, Cv = 2.9066 k per atom and V = 33.276 Å³ per atom, so Cv/V = 1.2060 MPa/K.

| Direction | γ, weighted by heat capacity | Thermal pressure's slope (MPa/K) | α (10⁻⁶/K) |
| --- | --- | --- | --- |
| xx | 0.484 | 0.583 | 10.50 |
| yy | 0.677 | 0.817 | 18.52 |
| zz | 0.849 | 1.024 | 43.34 |
| yz | 0.043 | 0.052 | −12.40 |
| xz | 0.097 | 0.117 | 28.94 |
| xy | −0.027 | −0.032 | −17.96 |

The first three add up to a volume coefficient of 72.4×10⁻⁶/K, and the shears are engineering strains. The tensor's principal values are 2.4, 18.7, 51.3×10⁻⁶/K. Zero-point motion alone swells the static cell by 0.41% in volume. The heat capacity at constant pressure adds T·V·α·C·α, which is 0.0498 k per atom at 300 K.

| T (K) | γ = αBV/Cv | α along a (10⁻⁶/K) | along b | along c | α volume | Volume over the static one (%) | Cp (J/(K mol of atoms)) |
| --- | --- | --- | --- | --- | --- | --- | --- |
| 30 | 1.011 | 2.44 | 1.70 | 26.96 | 37.52 | 0.467 | 8.014 |
| 40 | 0.911 | 3.75 | 3.66 | 30.88 | 44.72 | 0.509 | 10.606 |
| 50 | 0.845 | 4.98 | 5.35 | 33.64 | 50.19 | 0.556 | 12.853 |
| 75 | 0.751 | 7.18 | 8.45 | 37.94 | 59.19 | 0.694 | 17.073 |
| 100 | 0.707 | 8.45 | 10.34 | 40.23 | 64.18 | 0.849 | 19.690 |
| 125 | 0.684 | 9.18 | 11.49 | 41.55 | 67.08 | 1.013 | 21.308 |
| 150 | 0.670 | 9.64 | 12.21 | 42.35 | 68.88 | 1.183 | 22.348 |
| 200 | 0.656 | 10.13 | 13.02 | 43.23 | 70.84 | 1.533 | 23.544 |
| 250 | 0.650 | 10.38 | 13.43 | 43.66 | 71.82 | 1.890 | 24.185 |
| 300 | 0.646 | 10.52 | 13.67 | 43.91 | 72.37 | 2.251 | 24.581 |
| 350 | 0.644 | 10.60 | 13.81 | 44.06 | 72.71 | 2.614 | 24.854 |
| 400 | 0.642 | 10.66 | 13.90 | 44.16 | 72.94 | 2.978 | 25.058 |
| 450 | 0.641 | 10.70 | 13.97 | 44.23 | 73.09 | 3.343 | 25.222 |
| 500 | 0.640 | 10.72 | 14.02 | 44.27 | 73.20 | 3.709 | 25.360 |
| 600 | 0.639 | 10.76 | 14.08 | 44.34 | 73.35 | 4.441 | 25.590 |

Under 30 K the mesh is too coarse for the few modes that count. By 700 K the strain from warming has passed 1.7% in the mean or 3% in one direction, and a theory of first order gives no value.

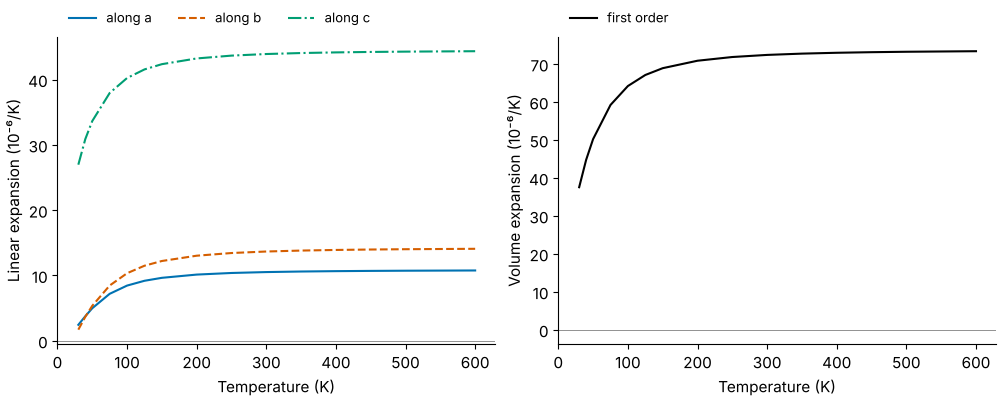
The coefficients of thermal expansion of ordering F1-1, along the conventional cell's axes to first order (left) and of its volume (right). The first-order curves end before the strain from warming passes 1.7% in the mean or 3% in one direction.

#### The quasi-harmonic approximation over volume

At each of these volumes the cell's shape and the atoms were relaxed in the static potential, and the phonons were calculated again. Energies are in meV per atom, the static one being measured from the static minimum.

| Change (%) | Volume (Å³/atom) | Static energy | Static pressure (GPa) | Lowest mode (THz) | Mean (THz) | Phonons' free energy at 0 K | 300 K | 600 K | 900 K | In the fit |
| --- | --- | --- | --- | --- | --- | --- | --- | --- | --- | --- |
| −3.5 | 32.112 | 1.55 | 0.453 | 0.07 | 3.401 | 21.10 | −62.77 | −234.95 | −447.29 | no |
| −2.0 | 32.611 | 0.48 | 0.239 | 0.05 | 3.371 | 20.91 | −63.75 | −236.90 | −450.19 | no |
| −1.0 | 32.944 | 0.12 | 0.113 | 0.05 | 3.353 | 20.80 | −64.40 | −238.16 | −452.09 | no |
| 0.0 | 33.276 | 0.00 | 0.000 | 0.03 | 3.337 | 20.70 | −64.93 | −239.21 | −453.66 | no |
| 1.0 | 33.609 | 0.11 | −0.102 | 0.02i | 3.323 | 20.62 | −65.41 | −240.16 | −455.08 | no |
| 2.0 | 33.942 | 0.42 | −0.193 | 0.05i | 3.308 | 20.52 | −66.11 | −241.54 | −457.14 | no |
| 3.5 | 34.441 | 1.21 | −0.312 | 0.06i | 3.291 | 20.41 | −66.68 | −242.68 | −458.84 | no |
| 5.0 | 34.940 | 2.34 | −0.412 | 0.07i | 3.271 | 20.29 | −67.57 | −244.42 | −461.44 | no |
| 7.0 | 35.606 | 4.28 | −0.517 | 0.14i | 3.252 | 20.17 | −68.48 | −246.23 | −464.15 | no |
| 9.5 | 36.438 | 7.22 | −0.610 | 0.21i | 3.232 | 20.05 | −69.39 | −247.99 | −466.75 | no |

Modes that are imaginary or under 0.1 THz are left out of the sums, and take their entropy with them. So the fit uses the longest run of volumes round the static one in which a real lowest mode keeps a third of its frequency, the share that is left out changes by under 0.05%, the cell relaxed, and the results lie on smooth curves.

Fewer than five volumes remain, or the least free energy lies outside them even at 0 K, so this route gives no value.

#### Error bars

The first-order calculation was repeated with a supercell of 600 atoms, a mesh of 6×6×4 and strains of ±1.0%. Its lowest mode is 0.00 THz. At 300 K the two runs give the following.

| Run | α along a (10⁻⁶/K) | along b | along c | α volume | γ = αBV/Cv | Static B (GPa) | Cp (J/(K mol of atoms)) | Entropy (J/(K mol of atoms)) |
| --- | --- | --- | --- | --- | --- | --- | --- | --- |
| Main | 10.52 | 13.67 | 43.91 | 72.37 | 0.65 | 10.76 | 24.58 | 46.61 |
| Repeated | 30.76 | 9.63 | 34.67 | 80.96 | 0.72 | 10.77 | 24.62 | 46.63 |

| Value | Source | Arithmetic | Change |
| --- | --- | --- | --- |
| Volume expansion, first order (10⁻⁶/K) | supercell, mesh and strain | 80.96 − 72.37 | 8.59 |
| Grüneisen parameter, αBV/Cv | supercell, mesh and strain | 0.72 − 0.65 | 0.07 |
| Cp (J/(K mol of atoms)) | supercell, mesh and strain | 24.62 − 24.58 | 0.04 |
| Cp (J/(K mol of atoms)) | the expansion's bar | 2 × 8.59/72.37 × 0.41, which is Cp − Cv | 0.10 |
| Vibrational entropy (J/(K mol of atoms)) | supercell, mesh and strain | 46.63 − 46.61 | 0.02 |
| Static bulk modulus (GPa) | supercell, mesh and strain | 10.77 − 10.76 | 0.01 |

A value's bar is the root of the sum of the squares of its changes, and at least one in the last place that is printed.

### Ordering F1-3

The ordering (P1, 60 atoms) was taken from DFT and relaxed again in the learned potential, since phonons need a structure at rest in the forces that are used. Its volume went from 33.409 to 33.273 Å³ per atom, a change of −0.4%, and the furthest that an atom moved within the cell was 0.140 Å. The conventional cell is then a = 10.938, b = 12.151 and c = 15.711 Å, with α = 81.7°, β = 83.6° and γ = 75.7°.

The force constants come from moving each of the 60 atoms of the primitive cell by ±0.02 Å along three axes, in a supercell of 1200 atoms whose shortest repeat is 36.5 Å. On a mesh of 8×6×6 wave vectors, which avoids Γ, the frequencies reach 7.54 THz and average 3.34 THz. As interpolated, the lowest is imaginary, at 0.02i THz, and the 0.02% of the modes that are imaginary or under 0.1 THz are left out of every sum.

The mesh's modes are spread as follows, per atom of the crystal. Each mode is divided among the elements by their shares of its kinetic energy.

| Frequency (THz) | All | K | Br | Y | Ag | Au |
| --- | --- | --- | --- | --- | --- | --- |
| 0.00 to 0.25 | 0.0053 | 0.0002 | 0.0035 | 0.0010 | 0.0002 | 0.0004 |
| 0.25 to 0.50 | 0.0554 | 0.0046 | 0.0359 | 0.0076 | 0.0025 | 0.0049 |
| 0.50 to 0.75 | 0.1234 | 0.0032 | 0.0724 | 0.0153 | 0.0174 | 0.0151 |
| 0.75 to 1.01 | 0.1587 | 0.0023 | 0.0956 | 0.0216 | 0.0237 | 0.0156 |
| 1.01 to 1.26 | 0.1527 | 0.0015 | 0.1031 | 0.0249 | 0.0117 | 0.0115 |
| 1.26 to 1.51 | 0.2219 | 0.0023 | 0.1563 | 0.0326 | 0.0101 | 0.0206 |
| 1.51 to 1.76 | 0.2014 | 0.0020 | 0.1600 | 0.0241 | 0.0056 | 0.0097 |
| 1.76 to 2.01 | 0.1300 | 0.0026 | 0.1081 | 0.0130 | 0.0025 | 0.0038 |
| 2.01 to 2.26 | 0.1362 | 0.0023 | 0.1143 | 0.0162 | 0.0017 | 0.0018 |
| 2.26 to 2.51 | 0.1157 | 0.0017 | 0.0960 | 0.0150 | 0.0018 | 0.0013 |
| 2.51 to 2.76 | 0.1065 | 0.0012 | 0.0858 | 0.0158 | 0.0033 | 0.0003 |
| 2.76 to 3.02 | 0.1083 | 0.0010 | 0.0843 | 0.0208 | 0.0021 | 0.0001 |
| 3.02 to 3.27 | 0.0677 | 0.0002 | 0.0542 | 0.0123 | 0.0009 | 0.0001 |
| 3.27 to 3.52 | 0.0167 | 0.0006 | 0.0152 | 0.0003 | 0.0005 | 0.0000 |
| 3.52 to 3.77 | 0.0333 | 0.0127 | 0.0195 | 0.0005 | 0.0003 | 0.0003 |
| 3.77 to 4.02 | 0.2175 | 0.0063 | 0.2055 | 0.0039 | 0.0015 | 0.0003 |
| 4.02 to 4.27 | 0.1678 | 0.0012 | 0.1535 | 0.0034 | 0.0095 | 0.0001 |
| 4.27 to 4.52 | 0.0480 | 0.0005 | 0.0432 | 0.0008 | 0.0035 | 0.0000 |
| 4.52 to 4.78 | 0.0993 | 0.0171 | 0.0785 | 0.0036 | 0.0001 | 0.0000 |
| 4.78 to 5.03 | 0.1707 | 0.0193 | 0.1364 | 0.0146 | 0.0002 | 0.0001 |
| 5.03 to 5.28 | 0.0623 | 0.0105 | 0.0292 | 0.0225 | 0.0001 | 0.0000 |
| 5.28 to 5.53 | 0.0671 | 0.0022 | 0.0303 | 0.0344 | 0.0001 | 0.0001 |
| 5.53 to 5.78 | 0.0839 | 0.0017 | 0.0366 | 0.0452 | 0.0003 | 0.0001 |
| 5.78 to 6.03 | 0.0593 | 0.0007 | 0.0281 | 0.0302 | 0.0001 | 0.0001 |
| 6.03 to 6.28 | 0.0654 | 0.0005 | 0.0367 | 0.0280 | 0.0001 | 0.0001 |
| 6.28 to 6.53 | 0.0933 | 0.0006 | 0.0338 | 0.0587 | 0.0001 | 0.0001 |
| 6.53 to 6.79 | 0.0795 | 0.0004 | 0.0259 | 0.0530 | 0.0001 | 0.0002 |
| 6.79 to 7.04 | 0.0620 | 0.0002 | 0.0199 | 0.0416 | 0.0001 | 0.0003 |
| 7.04 to 7.29 | 0.0433 | 0.0002 | 0.0148 | 0.0273 | 0.0000 | 0.0010 |
| 7.29 to 7.54 | 0.0472 | 0.0001 | 0.0234 | 0.0118 | 0.0000 | 0.0120 |

#### Heat capacity and entropy

With x = hν/kT, a mode adds k·x²eˣ/(eˣ − 1)² to the heat capacity, k[x/(eˣ − 1) − ln(1 − e⁻ˣ)] to the entropy, and hν/2 + kT ln(1 − e⁻ˣ) to the free energy. These are averaged over the mesh, and given per atom. The mean square frequency is 15.10 THz², which corresponds to a Debye temperature of (h/k)·√(5⟨ν²⟩/3) = 241 K.

| T (K) | Free energy (meV) | Energy (meV) | Entropy (k) | Cv (k) | Cv (J/(g K)) |
| --- | --- | --- | --- | --- | --- |
| 0 | 20.71 | 20.71 | 0.0000 | 0.0000 | 0.0000 |
| 30 | 20.10 | 21.77 | 0.6486 | 0.9603 | 0.0937 |
| 40 | 19.40 | 22.74 | 0.9685 | 1.2709 | 0.1241 |
| 50 | 18.43 | 23.95 | 1.2817 | 1.5401 | 0.1503 |
| 75 | 14.87 | 27.85 | 2.0092 | 2.0440 | 0.1995 |
| 100 | 9.84 | 32.62 | 2.6435 | 2.3543 | 0.2298 |
| 125 | 3.54 | 37.91 | 3.1909 | 2.5443 | 0.2484 |
| 150 | −3.86 | 43.53 | 3.6662 | 2.6648 | 0.2601 |
| 200 | −21.42 | 55.34 | 4.4537 | 2.7995 | 0.2733 |
| 250 | −42.02 | 67.56 | 5.0865 | 2.8678 | 0.2799 |
| 300 | −65.10 | 80.01 | 5.6131 | 2.9065 | 0.2837 |
| 350 | −90.28 | 92.59 | 6.0630 | 2.9305 | 0.2861 |
| 400 | −117.26 | 105.25 | 6.4555 | 2.9464 | 0.2876 |
| 450 | −145.84 | 117.97 | 6.8032 | 2.9573 | 0.2887 |
| 500 | −175.84 | 130.73 | 7.1152 | 2.9652 | 0.2894 |
| 600 | −239.55 | 156.33 | 7.6568 | 2.9756 | 0.2905 |
| 700 | −307.56 | 182.00 | 8.1160 | 2.9819 | 0.2911 |
| 800 | −379.26 | 207.72 | 8.5145 | 2.9860 | 0.2915 |
| 900 | −454.18 | 233.46 | 8.8663 | 2.9888 | 0.2917 |
| 1000 | −531.96 | 259.23 | 9.1814 | 2.9909 | 0.2919 |

#### Stiffness

The cell was strained by ±0.6% in each of the six Voigt directions, with shears as engineering strains, and its atoms were relaxed each time. x, y and z are the Cartesian axes in which the conventional cell's unit vectors are a = (1.000, 0.000, −0.001), b = (0.246, 0.969, −0.001), c = (0.111, 0.121, 0.986). Stresses are in GPa, and positive in tension.

| Strain | xx | yy | zz | yz | xz | xy | Energy (meV/atom) | Largest shift (Å) |
| --- | --- | --- | --- | --- | --- | --- | --- | --- |
| +xx | 0.092 | 0.055 | 0.047 | 0.003 | −0.005 | 0.018 | 0.057 | 0.035 |
| −xx | −0.098 | −0.057 | −0.051 | −0.003 | 0.005 | −0.017 | 0.060 | 0.040 |
| +yy | 0.053 | 0.102 | 0.054 | 0.017 | 0.007 | 0.010 | 0.067 | 0.034 |
| −yy | −0.057 | −0.110 | −0.058 | −0.017 | −0.007 | −0.007 | 0.068 | 0.032 |
| +zz | 0.047 | 0.055 | 0.117 | 0.019 | −0.008 | 0.010 | 0.076 | 0.087 |
| −zz | −0.051 | −0.059 | −0.125 | −0.018 | 0.009 | −0.010 | 0.081 | 0.076 |
| +yz | 0.003 | 0.017 | 0.018 | 0.041 | 0.000 | 0.009 | 0.029 | 0.012 |
| −yz | −0.004 | −0.018 | −0.020 | −0.040 | 0.000 | −0.009 | 0.029 | 0.012 |
| +xz | −0.005 | 0.006 | −0.010 | 0.000 | 0.031 | −0.003 | 0.023 | 0.044 |
| −xz | 0.004 | −0.006 | 0.007 | 0.000 | −0.030 | 0.004 | 0.022 | 0.057 |
| +xy | 0.017 | 0.008 | 0.009 | 0.009 | −0.004 | 0.043 | 0.026 | 0.041 |
| −xy | −0.018 | −0.009 | −0.011 | −0.009 | 0.005 | −0.042 | 0.029 | 0.053 |

Each column of the stiffness is the difference between two such stresses over 0.012. So C₁₁ = (0.092 − (−0.098))/0.012 = 15.8 GPa. Making the matrix symmetric and giving it the relaxed structure's symmetry changes no entry by more than 0.1 GPa.

| C (GPa) | xx | yy | zz | yz | xz | xy |
| --- | --- | --- | --- | --- | --- | --- |
| xx | 15.8 | 9.2 | 8.2 | 0.5 | −0.8 | 2.9 |
| yy | 9.2 | 17.6 | 9.4 | 2.9 | 1.1 | 1.5 |
| zz | 8.2 | 9.4 | 20.2 | 3.1 | −1.4 | 1.7 |
| yz | 0.5 | 2.9 | 3.1 | 6.8 | 0.0 | 1.5 |
| xz | −0.8 | 1.1 | −1.4 | 0.0 | 5.0 | −0.7 |
| xy | 2.9 | 1.5 | 1.7 | 1.5 | −0.7 | 7.0 |

Its least eigenvalue is 4.1 GPa, so it resists every strain. Its inverse is the compliance S, and one over the sum of S's upper left nine entries is the static bulk modulus under even pressure, 10.8 GPa.

#### Grüneisen parameters

The force constants were calculated again in each of the twelve strained cells. A mode with eigenvector e and angular frequency ω then has γᵢ = −⟨e|∂D/∂εᵢ|e⟩/(2ω²) = −∂ln ω/∂εᵢ, where D is the dynamical matrix, and its volume parameter is the mean of γ along x, y and z. The optical modes at Γ are these. Modes within 0.005 THz share their mean. No separate long-range electric term is added to the phonons, so the splitting of longitudinal from transverse optical modes is missing at Γ and rough near it.

| Mode | THz | Mostly | γ xx | γ yy | γ zz | γ volume |
| --- | --- | --- | --- | --- | --- | --- |
| 4 | 0.35 | Br 68% | −3.40 | −6.42 | 14.69 | 1.62 |
| 5 | 0.45 | Br 58% | 5.19 | 1.10 | 4.04 | 3.44 |
| 6 | 0.54 | Br 72% | 0.39 | 1.85 | 5.34 | 2.53 |
| 7 | 0.59 | Br 56% | 1.51 | 1.44 | 5.06 | 2.67 |
| 8 | 0.65 | Br 52% | −0.68 | −1.19 | 0.97 | −0.30 |
| 9 | 0.68 | Br 64% | 1.28 | 2.94 | 2.79 | 2.34 |
| 10 | 0.69 | Br 45% | 2.65 | −1.06 | 4.48 | 2.02 |
| 11 | 0.74 | Br 62% | 1.94 | 1.77 | 2.38 | 2.03 |
| 12 | 0.78 | Br 57% | −1.20 | 2.46 | 0.70 | 0.65 |
| 13 | 0.80 | Br 52% | 0.19 | 1.55 | 2.50 | 1.41 |
| 14 | 0.82 | Br 62% | 0.58 | 1.75 | 1.94 | 1.42 |
| 15 | 0.86 | Br 57% | 1.81 | 0.84 | 2.11 | 1.59 |
| 16 | 0.90 | Br 58% | 1.38 | 1.38 | 2.04 | 1.60 |
| 17 | 0.92 | Br 51% | −0.49 | 0.61 | 1.11 | 0.41 |
| 18 | 0.94 | Br 67% | 2.37 | 1.19 | 2.97 | 2.18 |
| 19 | 0.98 | Br 63% | 1.95 | 2.10 | 2.04 | 2.03 |
| 20 | 1.00 | Br 67% | 1.70 | 1.33 | 2.31 | 1.78 |
| 21 | 1.05 | Br 72% | 1.80 | 3.12 | 2.06 | 2.33 |
| 22 | 1.07 | Br 65% | 1.93 | 2.41 | 1.69 | 2.01 |
| 23 | 1.10 | Br 63% | −0.04 | 1.74 | 1.94 | 1.21 |
| 24 | 1.12 | Br 67% | 1.26 | 2.01 | 1.94 | 1.74 |
| 25 | 1.13 | Br 63% | 1.48 | 1.45 | 0.84 | 1.26 |
| 26 | 1.16 | Br 62% | 0.44 | 1.49 | 1.27 | 1.07 |
| 27 | 1.19 | Br 78% | 1.39 | 1.10 | 1.87 | 1.45 |
| 28 | 1.24 | Br 80% | 1.66 | 1.38 | 1.46 | 1.50 |
| 29 | 1.26 | Br 77% | 0.92 | 1.49 | 1.60 | 1.33 |
| 30 | 1.29 | Br 58% | 0.39 | 0.46 | 0.87 | 0.57 |
| 31 | 1.30 | Br 63% | 0.81 | 0.74 | 0.61 | 0.72 |
| 32 | 1.33 | Br 72% | 0.74 | 1.14 | 1.42 | 1.10 |
| 33 | 1.33 | Br 65% | 0.79 | 1.01 | 0.89 | 0.90 |
| 34 | 1.35 | Br 68% | 0.86 | 0.61 | 1.05 | 0.84 |
| 35 | 1.38 | Br 81% | 1.20 | 0.92 | 1.60 | 1.24 |
| 36 | 1.40 | Br 67% | 0.77 | 0.37 | 0.91 | 0.68 |
| 37 | 1.41 | Br 55% | −0.12 | 0.61 | 0.66 | 0.38 |
| 38 | 1.42 | Br 67% | 0.36 | 1.07 | 1.06 | 0.83 |
| 39 | 1.43 | Br 66% | 0.78 | 0.52 | 0.55 | 0.61 |
| 40 | 1.45 | Br 69% | 0.42 | 0.04 | 0.52 | 0.32 |
| 41 | 1.45 | Br 77% | 0.90 | 0.87 | 1.27 | 1.01 |
| 42 | 1.46 | Br 69% | 0.82 | 0.70 | 0.70 | 0.74 |
| 43 | 1.48 | Br 68% | 0.72 | 1.05 | 0.77 | 0.84 |
| 44 | 1.50 | Br 68% | 0.91 | 0.56 | 1.41 | 0.96 |
| 45 | 1.54 | Br 76% | 0.63 | 0.94 | 0.96 | 0.84 |
| 46 | 1.55 | Br 75% | 0.63 | 0.94 | 0.96 | 0.84 |
| 47 | 1.56 | Br 66% | 0.40 | 0.47 | 0.37 | 0.41 |
| 48 | 1.58 | Br 80% | 0.89 | 0.83 | 1.01 | 0.91 |
| 49 | 1.61 | Br 87% | 0.75 | 0.97 | 0.98 | 0.90 |
| 50 | 1.62 | Br 92% | 1.18 | 1.34 | 1.21 | 1.25 |
| 51 | 1.63 | Br 77% | 0.58 | 0.84 | 0.88 | 0.77 |
| 52 | 1.64 | Br 81% | 0.38 | 0.92 | 0.92 | 0.74 |
| 53 | 1.66 | Br 87% | 0.93 | 1.04 | 1.15 | 1.04 |
| 54 | 1.69 | Br 77% | 0.68 | 0.99 | 1.00 | 0.89 |
| 55 | 1.71 | Br 89% | 0.89 | 0.92 | 1.06 | 0.96 |
| 56 | 1.72 | Br 87% | 0.94 | 1.14 | 1.64 | 1.24 |
| 57 | 1.77 | Br 88% | 0.58 | 0.87 | 0.92 | 0.79 |
| 58 | 1.79 | Br 90% | 0.69 | 1.02 | 1.13 | 0.95 |
| 59 | 1.83 | Br 87% | 0.86 | 0.88 | 1.23 | 0.99 |
| 60 | 1.88 | Br 82% | 0.83 | 0.72 | 0.46 | 0.67 |
| 61 | 1.90 | Br 80% | 0.25 | 0.55 | 0.54 | 0.45 |
| 62 | 1.94 | Br 76% | 1.24 | 0.59 | 0.70 | 0.84 |
| 63 | 1.98 | Br 85% | 0.43 | 0.87 | 0.35 | 0.55 |
| 64 | 2.05 | Br 86% | 0.91 | 0.92 | 0.77 | 0.87 |
| 65 | 2.07 | Br 86% | 0.95 | 1.04 | 1.06 | 1.02 |
| 66 | 2.10 | Br 79% | 0.66 | 0.94 | 0.58 | 0.73 |
| 67 | 2.13 | Br 83% | 0.77 | 0.69 | 0.42 | 0.63 |
| 68 | 2.16 | Br 82% | 0.47 | 0.50 | 0.63 | 0.54 |
| 69 | 2.20 | Br 89% | 0.54 | 1.15 | 1.02 | 0.90 |
| 70 | 2.21 | Br 82% | 0.99 | 1.07 | 0.25 | 0.77 |
| 71 | 2.24 | Br 83% | 0.95 | 0.88 | 0.72 | 0.85 |
| 72 | 2.28 | Br 84% | 0.91 | 0.59 | 0.66 | 0.72 |
| 73 | 2.31 | Br 85% | 0.82 | 0.71 | 0.96 | 0.83 |
| 74 | 2.35 | Br 84% | 0.92 | 1.07 | 0.67 | 0.89 |
| 75 | 2.39 | Br 86% | 0.76 | 0.83 | 0.66 | 0.75 |
| 76 | 2.41 | Br 80% | 0.77 | 0.86 | 0.61 | 0.75 |
| 77 | 2.43 | Br 85% | 0.75 | 0.80 | 1.17 | 0.91 |
| 78 | 2.45 | Br 78% | 0.64 | 0.90 | 0.68 | 0.74 |
| 79 | 2.53 | Br 87% | 1.33 | 1.18 | 0.55 | 1.02 |
| 80 | 2.58 | Br 78% | 0.96 | 0.40 | 0.32 | 0.56 |
| 81 | 2.62 | Br 76% | 0.77 | 0.79 | 0.55 | 0.70 |
| 82 | 2.66 | Br 77% | 0.59 | 0.47 | 0.20 | 0.42 |
| 83 | 2.67 | Br 81% | 0.73 | 0.56 | 0.58 | 0.62 |
| 84 | 2.72 | Br 86% | 0.99 | 0.52 | 0.96 | 0.82 |
| 85 | 2.79 | Br 76% | 0.71 | 0.80 | 0.62 | 0.71 |
| 86 | 2.82 | Br 74% | 0.22 | 0.23 | 0.20 | 0.22 |
| 87 | 2.86 | Br 77% | 0.37 | 0.34 | −0.15 | 0.19 |
| 88 | 2.88 | Br 83% | 0.81 | 0.67 | 0.68 | 0.72 |
| 89 | 2.94 | Br 82% | 0.68 | 0.78 | 0.68 | 0.71 |
| 90 | 2.96 | Br 77% | 0.22 | 0.42 | 0.05 | 0.23 |
| 91 | 3.01 | Br 75% | 0.24 | 0.27 | 0.32 | 0.28 |
| 92 | 3.03 | Br 74% | 0.41 | 0.33 | 0.42 | 0.39 |
| 93 | 3.05 | Br 73% | 0.25 | 0.08 | 0.20 | 0.18 |
| 94 | 3.06 | Br 80% | 0.44 | 0.41 | 0.41 | 0.42 |
| 95 | 3.18 | Br 93% | 0.33 | 0.51 | 0.51 | 0.45 |
| 96 | 3.45 | Br 92% | 0.81 | 0.48 | 0.38 | 0.56 |
| 97 | 3.58 | Br 65% | 1.80 | 1.15 | 0.79 | 1.25 |
| 98 | 3.69 | Br 51% | 1.97 | 1.10 | 1.43 | 1.50 |
| 99 | 3.78 | Br 79% | 1.00 | 0.82 | 0.59 | 0.80 |
| 100 | 3.79 | Br 87% | 0.75 | 0.66 | 0.63 | 0.68 |
| 101 | 3.81 | Br 97% | 0.40 | 0.45 | 0.58 | 0.48 |
| 102 | 3.83 | Br 97% | 0.23 | 0.54 | 0.26 | 0.34 |
| 103 | 3.84 | Br 98% | 0.32 | 0.46 | 0.80 | 0.53 |
| 104 | 3.88 | Br 97% | 0.40 | 0.45 | 0.45 | 0.43 |
| 105 | 3.89 | Br 96% | 0.33 | 0.37 | 0.41 | 0.37 |
| 106 | 3.92 | Br 96% | 0.45 | 0.49 | 0.46 | 0.47 |
| 107 | 3.93 | Br 97% | 0.40 | 0.49 | 0.33 | 0.41 |
| 108 | 3.95 | Br 97% | 0.37 | 0.45 | 0.51 | 0.44 |
| 109 | 3.97 | Br 95% | 0.38 | 0.45 | 0.44 | 0.42 |
| 110 | 3.99 | Br 96% | 0.32 | 0.47 | 0.37 | 0.39 |
| 111 | 4.00 | Br 97% | 0.31 | 0.43 | 0.40 | 0.38 |
| 112 | 4.01 | Br 94% | 0.26 | 0.42 | 0.51 | 0.40 |
| 113 | 4.05 | Br 84% | −0.19 | 0.17 | 0.37 | 0.12 |
| 114 | 4.06 | Br 88% | −0.05 | 0.37 | 0.39 | 0.24 |
| 115 | 4.09 | Br 95% | 0.25 | 0.47 | 0.61 | 0.45 |
| 116 | 4.12 | Br 97% | 0.45 | 0.52 | 0.59 | 0.52 |
| 117 | 4.14 | Br 95% | 0.40 | 0.55 | 0.60 | 0.52 |
| 118 | 4.16 | Br 96% | 0.35 | 0.66 | 0.61 | 0.54 |
| 119 | 4.19 | Br 87% | −0.13 | 0.20 | 0.42 | 0.16 |
| 120 | 4.22 | Br 83% | −0.14 | 0.22 | 0.38 | 0.15 |
| 121 | 4.25 | Br 84% | 0.30 | 0.52 | 0.50 | 0.44 |
| 122 | 4.28 | Br 97% | 0.46 | 0.49 | 0.81 | 0.58 |
| 123 | 4.31 | Br 92% | 0.18 | 0.36 | 0.59 | 0.38 |
| 124 | 4.34 | Br 91% | 0.22 | 0.42 | 0.47 | 0.37 |
| 125 | 4.62 | K 67% | 2.19 | 1.45 | 0.78 | 1.48 |
| 126 | 4.65 | Br 90% | 0.28 | 0.45 | 0.48 | 0.41 |
| 127 | 4.72 | Br 85% | 0.46 | 0.47 | 0.55 | 0.49 |
| 128 | 4.73 | Br 96% | 0.23 | 0.34 | 0.39 | 0.32 |
| 129 | 4.76 | Br 89% | 0.23 | 0.41 | 0.55 | 0.39 |
| 130 | 4.77 | Br 67% | 0.99 | 0.83 | 0.76 | 0.86 |
| 131 | 4.79 | Br 96% | 0.29 | 0.39 | 0.47 | 0.38 |
| 132 | 4.80 | Br 90% | 0.33 | 0.43 | 0.52 | 0.42 |
| 133 | 4.82 | Br 76% | 0.48 | 0.57 | 0.82 | 0.62 |
| 134 | 4.83 | Br 91% | 0.34 | 0.38 | 0.50 | 0.41 |
| 135 | 4.85 | Br 89% | 0.41 | 0.46 | 0.47 | 0.45 |
| 136 | 4.86 | Br 95% | 0.21 | 0.30 | 0.44 | 0.32 |
| 137 | 4.87 | Br 95% | 0.35 | 0.30 | 0.51 | 0.39 |
| 138 | 4.90 | Br 71% | 0.44 | 0.49 | 1.04 | 0.66 |
| 139 | 4.94 | Br 59% | 0.95 | 0.78 | 0.58 | 0.77 |
| 140 | 4.98 | Br 56% | 0.32 | 0.52 | 0.45 | 0.43 |
| 141 | 5.02 | Br 57% | 0.40 | 0.43 | 0.54 | 0.46 |
| 142 | 5.06 | Y 49% | 0.43 | 0.50 | 0.40 | 0.44 |
| 143 | 5.15 | Br 41% | 0.68 | 0.79 | 0.93 | 0.80 |
| 144 | 5.29 | Br 44% | 0.55 | 0.68 | 0.86 | 0.70 |
| 145 | 5.32 | Y 54% | 0.44 | 0.48 | 0.53 | 0.48 |
| 146 | 5.36 | Y 50% | 0.40 | 0.50 | 0.53 | 0.48 |
| 147 | 5.44 | Y 54% | 0.38 | 0.31 | 0.36 | 0.35 |
| 148 | 5.48 | Y 53% | 0.38 | 0.40 | 0.38 | 0.39 |
| 149 | 5.53 | Y 54% | 0.25 | 0.37 | 0.58 | 0.40 |
| 150 | 5.56 | Y 53% | 0.31 | 0.46 | 0.57 | 0.45 |
| 151 | 5.63 | Y 53% | 0.46 | 0.51 | 0.41 | 0.46 |
| 152 | 5.69 | Y 53% | 0.28 | 0.41 | 0.69 | 0.46 |
| 153 | 5.73 | Y 53% | 0.32 | 0.36 | 0.51 | 0.40 |
| 154 | 5.79 | Y 53% | 0.44 | 0.50 | 0.47 | 0.47 |
| 155 | 5.89 | Y 55% | 0.43 | 0.46 | 0.53 | 0.47 |
| 156 | 5.92 | Y 55% | 0.39 | 0.45 | 0.50 | 0.45 |
| 157 | 5.98 | Br 50% | 0.25 | 0.38 | 0.19 | 0.28 |
| 158 | 6.07 | Br 82% | 0.26 | 0.22 | 0.16 | 0.22 |
| 159 | 6.15 | Br 77% | 0.38 | 0.30 | 0.07 | 0.25 |
| 160 | 6.21 | Y 60% | 0.27 | 0.27 | 0.35 | 0.30 |
| 161 | 6.30 | Y 63% | 0.24 | 0.33 | 0.47 | 0.35 |
| 162 | 6.37 | Y 59% | 0.31 | 0.31 | 0.42 | 0.34 |
| 163 | 6.39 | Y 65% | 0.16 | 0.23 | 0.34 | 0.24 |
| 164 | 6.45 | Y 62% | 0.31 | 0.45 | 0.31 | 0.36 |
| 165 | 6.49 | Y 67% | 0.28 | 0.40 | 0.21 | 0.30 |
| 166 | 6.51 | Y 65% | 0.29 | 0.36 | 0.38 | 0.34 |
| 167 | 6.54 | Y 66% | 0.24 | 0.43 | 0.42 | 0.36 |
| 168 | 6.61 | Y 66% | 0.19 | 0.33 | 0.38 | 0.30 |
| 169 | 6.64 | Y 66% | 0.25 | 0.32 | 0.49 | 0.35 |
| 170 | 6.66 | Y 67% | 0.21 | 0.24 | 0.52 | 0.32 |
| 171 | 6.69 | Y 65% | 0.27 | 0.39 | 0.43 | 0.36 |
| 172 | 6.73 | Y 66% | 0.28 | 0.32 | 0.36 | 0.32 |
| 173 | 6.83 | Y 67% | 0.28 | 0.34 | 0.34 | 0.32 |
| 174 | 6.87 | Y 65% | 0.13 | 0.33 | 0.38 | 0.28 |
| 175 | 6.91 | Y 70% | 0.34 | 0.32 | 0.46 | 0.37 |
| 176 | 7.04 | Y 66% | 0.23 | 0.27 | 0.52 | 0.34 |
| 177 | 7.13 | Y 67% | 0.27 | 0.35 | 0.43 | 0.35 |
| 178 | 7.26 | Y 59% | 0.21 | 0.37 | 0.34 | 0.30 |
| 179 | 7.35 | Br 55% | 0.31 | 0.25 | −0.03 | 0.18 |
| 180 | 7.44 | Br 58% | 0.38 | 0.20 | 0.01 | 0.19 |

Over the whole mesh, with the branches numbered by frequency at each wave vector:

| Branch | Range (THz) | Mean γ | Its standard deviation | Heat capacity at 300 K (k) | Mostly |
| --- | --- | --- | --- | --- | --- |
| 1 | 0.02i to 0.36 | 3.07 | 1.26 | 0.979 | Br 68% |
| 2 | 0.10 to 0.49 | 2.63 | 0.80 | 0.993 | Br 65% |
| 3 | 0.20 to 0.52 | 2.40 | 0.97 | 1.000 | Br 63% |
| 4 | 0.35 to 0.58 | 2.56 | 0.68 | 0.999 | Br 63% |
| 5 | 0.44 to 0.60 | 2.29 | 0.58 | 0.999 | Br 62% |
| 6 | 0.49 to 0.63 | 1.98 | 0.77 | 0.999 | Br 62% |
| 7 | 0.57 to 0.66 | 1.64 | 0.64 | 0.999 | Br 59% |
| 8 | 0.60 to 0.68 | 1.42 | 0.67 | 0.999 | Br 57% |
| 9 | 0.63 to 0.72 | 1.75 | 0.50 | 0.999 | Br 57% |
| 10 | 0.66 to 0.74 | 1.63 | 0.58 | 0.999 | Br 58% |
| 11 | 0.69 to 0.77 | 1.41 | 0.59 | 0.999 | Br 56% |
| 12 | 0.71 to 0.79 | 1.15 | 0.58 | 0.999 | Br 55% |
| 13 | 0.76 to 0.82 | 1.24 | 0.67 | 0.999 | Br 58% |
| 14 | 0.78 to 0.86 | 1.56 | 0.49 | 0.999 | Br 61% |
| 15 | 0.81 to 0.88 | 1.49 | 0.53 | 0.998 | Br 59% |
| 16 | 0.84 to 0.92 | 1.69 | 0.42 | 0.998 | Br 61% |
| 17 | 0.88 to 0.95 | 1.75 | 0.39 | 0.998 | Br 61% |
| 18 | 0.91 to 0.97 | 1.77 | 0.28 | 0.998 | Br 61% |
| 19 | 0.93 to 0.98 | 1.65 | 0.28 | 0.998 | Br 62% |
| 20 | 0.96 to 1.01 | 1.70 | 0.32 | 0.998 | Br 63% |
| 21 | 0.97 to 1.05 | 1.71 | 0.31 | 0.998 | Br 64% |
| 22 | 0.99 to 1.07 | 1.67 | 0.29 | 0.998 | Br 64% |
| 23 | 1.02 to 1.10 | 1.51 | 0.25 | 0.998 | Br 65% |
| 24 | 1.04 to 1.12 | 1.53 | 0.19 | 0.998 | Br 65% |
| 25 | 1.07 to 1.15 | 1.44 | 0.19 | 0.997 | Br 66% |
| 26 | 1.10 to 1.18 | 1.35 | 0.18 | 0.997 | Br 66% |
| 27 | 1.13 to 1.20 | 1.25 | 0.14 | 0.997 | Br 69% |
| 28 | 1.15 to 1.25 | 1.20 | 0.16 | 0.997 | Br 71% |
| 29 | 1.19 to 1.27 | 1.09 | 0.13 | 0.997 | Br 72% |
| 30 | 1.21 to 1.29 | 1.05 | 0.16 | 0.997 | Br 71% |
| 31 | 1.23 to 1.31 | 1.05 | 0.18 | 0.997 | Br 72% |
| 32 | 1.26 to 1.33 | 1.06 | 0.21 | 0.996 | Br 73% |
| 33 | 1.30 to 1.35 | 1.00 | 0.19 | 0.996 | Br 74% |
| 34 | 1.31 to 1.36 | 0.95 | 0.15 | 0.996 | Br 73% |
| 35 | 1.33 to 1.38 | 0.88 | 0.15 | 0.996 | Br 71% |
| 36 | 1.35 to 1.40 | 0.78 | 0.15 | 0.996 | Br 67% |
| 37 | 1.37 to 1.41 | 0.75 | 0.15 | 0.996 | Br 69% |
| 38 | 1.39 to 1.43 | 0.73 | 0.12 | 0.996 | Br 68% |
| 39 | 1.40 to 1.45 | 0.75 | 0.13 | 0.996 | Br 67% |
| 40 | 1.43 to 1.46 | 0.77 | 0.13 | 0.996 | Br 69% |
| 41 | 1.44 to 1.48 | 0.78 | 0.12 | 0.995 | Br 70% |
| 42 | 1.46 to 1.50 | 0.73 | 0.14 | 0.995 | Br 70% |
| 43 | 1.47 to 1.51 | 0.76 | 0.11 | 0.995 | Br 71% |
| 44 | 1.50 to 1.53 | 0.78 | 0.14 | 0.995 | Br 72% |
| 45 | 1.52 to 1.55 | 0.76 | 0.14 | 0.995 | Br 72% |
| 46 | 1.53 to 1.56 | 0.79 | 0.16 | 0.995 | Br 73% |
| 47 | 1.55 to 1.58 | 0.86 | 0.13 | 0.995 | Br 76% |
| 48 | 1.56 to 1.60 | 0.88 | 0.13 | 0.995 | Br 78% |
| 49 | 1.58 to 1.62 | 0.93 | 0.14 | 0.995 | Br 81% |
| 50 | 1.60 to 1.64 | 0.95 | 0.11 | 0.994 | Br 83% |
| 51 | 1.62 to 1.67 | 0.96 | 0.13 | 0.994 | Br 82% |
| 52 | 1.64 to 1.70 | 0.98 | 0.14 | 0.994 | Br 84% |
| 53 | 1.65 to 1.74 | 0.97 | 0.15 | 0.994 | Br 84% |
| 54 | 1.68 to 1.76 | 0.92 | 0.13 | 0.994 | Br 83% |
| 55 | 1.70 to 1.78 | 1.01 | 0.17 | 0.994 | Br 85% |
| 56 | 1.72 to 1.80 | 0.86 | 0.13 | 0.993 | Br 83% |
| 57 | 1.75 to 1.82 | 0.85 | 0.10 | 0.993 | Br 84% |
| 58 | 1.79 to 1.85 | 0.82 | 0.11 | 0.993 | Br 84% |
| 59 | 1.82 to 1.88 | 0.85 | 0.11 | 0.993 | Br 85% |
| 60 | 1.84 to 1.92 | 0.78 | 0.10 | 0.992 | Br 84% |
| 61 | 1.89 to 1.95 | 0.60 | 0.12 | 0.992 | Br 80% |
| 62 | 1.91 to 1.99 | 0.71 | 0.10 | 0.992 | Br 82% |
| 63 | 1.95 to 2.03 | 0.67 | 0.10 | 0.992 | Br 83% |
| 64 | 2.00 to 2.05 | 0.70 | 0.09 | 0.991 | Br 84% |
| 65 | 2.03 to 2.09 | 0.85 | 0.13 | 0.991 | Br 84% |
| 66 | 2.05 to 2.12 | 0.80 | 0.11 | 0.991 | Br 83% |
| 67 | 2.09 to 2.15 | 0.74 | 0.12 | 0.990 | Br 83% |
| 68 | 2.14 to 2.19 | 0.84 | 0.12 | 0.990 | Br 84% |
| 69 | 2.16 to 2.21 | 0.81 | 0.10 | 0.990 | Br 83% |
| 70 | 2.20 to 2.23 | 0.87 | 0.12 | 0.990 | Br 84% |
| 71 | 2.22 to 2.27 | 0.84 | 0.11 | 0.989 | Br 85% |
| 72 | 2.25 to 2.31 | 0.73 | 0.07 | 0.989 | Br 84% |
| 73 | 2.29 to 2.33 | 0.77 | 0.06 | 0.989 | Br 83% |
| 74 | 2.31 to 2.36 | 0.75 | 0.13 | 0.988 | Br 83% |
| 75 | 2.34 to 2.39 | 0.72 | 0.10 | 0.988 | Br 82% |
| 76 | 2.39 to 2.44 | 0.79 | 0.10 | 0.988 | Br 83% |
| 77 | 2.41 to 2.50 | 0.74 | 0.11 | 0.987 | Br 82% |
| 78 | 2.45 to 2.53 | 0.81 | 0.10 | 0.987 | Br 83% |
| 79 | 2.50 to 2.54 | 0.83 | 0.16 | 0.986 | Br 83% |
| 80 | 2.55 to 2.59 | 0.86 | 0.17 | 0.986 | Br 82% |
| 81 | 2.59 to 2.65 | 0.64 | 0.11 | 0.985 | Br 80% |
| 82 | 2.62 to 2.67 | 0.64 | 0.11 | 0.985 | Br 79% |
| 83 | 2.67 to 2.70 | 0.60 | 0.10 | 0.985 | Br 80% |
| 84 | 2.70 to 2.74 | 0.69 | 0.12 | 0.984 | Br 82% |
| 85 | 2.73 to 2.82 | 0.50 | 0.09 | 0.984 | Br 78% |
| 86 | 2.79 to 2.85 | 0.37 | 0.07 | 0.983 | Br 78% |
| 87 | 2.83 to 2.88 | 0.38 | 0.08 | 0.983 | Br 78% |
| 88 | 2.87 to 2.92 | 0.45 | 0.11 | 0.982 | Br 79% |
| 89 | 2.90 to 2.94 | 0.42 | 0.12 | 0.982 | Br 77% |
| 90 | 2.93 to 2.97 | 0.38 | 0.09 | 0.982 | Br 78% |
| 91 | 2.99 to 3.02 | 0.35 | 0.09 | 0.981 | Br 76% |
| 92 | 3.01 to 3.06 | 0.34 | 0.07 | 0.981 | Br 76% |
| 93 | 3.03 to 3.07 | 0.36 | 0.06 | 0.980 | Br 77% |
| 94 | 3.05 to 3.09 | 0.34 | 0.06 | 0.980 | Br 76% |
| 95 | 3.18 to 3.21 | 0.46 | 0.01 | 0.978 | Br 92% |
| 96 | 3.45 to 3.47 | 0.57 | 0.01 | 0.975 | Br 91% |
| 97 | 3.58 to 3.59 | 1.24 | 0.01 | 0.973 | Br 66% |
| 98 | 3.69 to 3.70 | 1.51 | 0.02 | 0.971 | Br 51% |
| 99 | 3.77 to 3.79 | 0.61 | 0.15 | 0.970 | Br 90% |
| 100 | 3.78 to 3.80 | 0.76 | 0.14 | 0.970 | Br 84% |
| 101 | 3.80 to 3.82 | 0.60 | 0.11 | 0.970 | Br 92% |
| 102 | 3.83 to 3.84 | 0.47 | 0.05 | 0.969 | Br 96% |
| 103 | 3.84 to 3.86 | 0.43 | 0.04 | 0.969 | Br 97% |
| 104 | 3.87 to 3.89 | 0.39 | 0.02 | 0.968 | Br 98% |
| 105 | 3.89 to 3.91 | 0.37 | 0.02 | 0.968 | Br 97% |
| 106 | 3.91 to 3.93 | 0.43 | 0.02 | 0.968 | Br 96% |
| 107 | 3.92 to 3.94 | 0.46 | 0.02 | 0.968 | Br 96% |
| 108 | 3.94 to 3.96 | 0.48 | 0.03 | 0.967 | Br 96% |
| 109 | 3.96 to 3.99 | 0.37 | 0.05 | 0.967 | Br 95% |
| 110 | 3.99 to 4.01 | 0.38 | 0.06 | 0.967 | Br 96% |
| 111 | 4.00 to 4.03 | 0.41 | 0.06 | 0.966 | Br 96% |
| 112 | 4.01 to 4.04 | 0.30 | 0.13 | 0.966 | Br 92% |
| 113 | 4.03 to 4.06 | 0.31 | 0.11 | 0.966 | Br 92% |
| 114 | 4.05 to 4.08 | 0.35 | 0.10 | 0.965 | Br 92% |
| 115 | 4.07 to 4.10 | 0.32 | 0.11 | 0.965 | Br 91% |
| 116 | 4.10 to 4.12 | 0.40 | 0.09 | 0.965 | Br 94% |
| 117 | 4.11 to 4.15 | 0.39 | 0.07 | 0.964 | Br 93% |
| 118 | 4.14 to 4.18 | 0.40 | 0.08 | 0.964 | Br 92% |
| 119 | 4.16 to 4.22 | 0.36 | 0.08 | 0.963 | Br 90% |
| 120 | 4.21 to 4.25 | 0.44 | 0.09 | 0.963 | Br 92% |
| 121 | 4.24 to 4.28 | 0.40 | 0.09 | 0.962 | Br 88% |
| 122 | 4.27 to 4.30 | 0.40 | 0.11 | 0.962 | Br 89% |
| 123 | 4.29 to 4.32 | 0.36 | 0.07 | 0.961 | Br 89% |
| 124 | 4.32 to 4.35 | 0.47 | 0.08 | 0.961 | Br 93% |
| 125 | 4.61 to 4.63 | 1.32 | 0.06 | 0.956 | K 58% |
| 126 | 4.65 to 4.67 | 0.54 | 0.04 | 0.955 | Br 84% |
| 127 | 4.71 to 4.72 | 0.40 | 0.03 | 0.954 | Br 93% |
| 128 | 4.73 to 4.74 | 0.39 | 0.07 | 0.954 | Br 92% |
| 129 | 4.75 to 4.76 | 0.49 | 0.08 | 0.953 | Br 85% |
| 130 | 4.76 to 4.78 | 0.59 | 0.09 | 0.953 | Br 81% |
| 131 | 4.78 to 4.80 | 0.46 | 0.05 | 0.952 | Br 88% |
| 132 | 4.79 to 4.81 | 0.43 | 0.03 | 0.952 | Br 92% |
| 133 | 4.80 to 4.83 | 0.49 | 0.05 | 0.952 | Br 87% |
| 134 | 4.83 to 4.85 | 0.55 | 0.07 | 0.952 | Br 81% |
| 135 | 4.84 to 4.86 | 0.49 | 0.07 | 0.951 | Br 85% |
| 136 | 4.85 to 4.87 | 0.38 | 0.03 | 0.951 | Br 93% |
| 137 | 4.87 to 4.89 | 0.46 | 0.10 | 0.951 | Br 87% |
| 138 | 4.88 to 4.91 | 0.61 | 0.10 | 0.950 | Br 73% |
| 139 | 4.93 to 4.95 | 0.69 | 0.06 | 0.950 | Br 61% |
| 140 | 4.97 to 4.99 | 0.43 | 0.01 | 0.949 | Br 59% |
| 141 | 5.01 to 5.06 | 0.49 | 0.02 | 0.948 | Br 55% |
| 142 | 5.05 to 5.08 | 0.45 | 0.03 | 0.947 | Br 50% |
| 143 | 5.11 to 5.15 | 0.84 | 0.04 | 0.946 | Br 39% |
| 144 | 5.24 to 5.28 | 0.64 | 0.03 | 0.943 | Br 45% |
| 145 | 5.31 to 5.38 | 0.47 | 0.02 | 0.941 | Y 51% |
| 146 | 5.36 to 5.41 | 0.47 | 0.02 | 0.940 | Y 50% |
| 147 | 5.43 to 5.50 | 0.40 | 0.03 | 0.939 | Y 53% |
| 148 | 5.47 to 5.55 | 0.41 | 0.03 | 0.938 | Y 53% |
| 149 | 5.49 to 5.59 | 0.44 | 0.03 | 0.937 | Y 52% |
| 150 | 5.57 to 5.64 | 0.45 | 0.02 | 0.936 | Y 54% |
| 151 | 5.62 to 5.69 | 0.43 | 0.03 | 0.934 | Y 54% |
| 152 | 5.66 to 5.76 | 0.44 | 0.04 | 0.933 | Y 54% |
| 153 | 5.72 to 5.80 | 0.43 | 0.03 | 0.932 | Y 54% |
| 154 | 5.76 to 5.87 | 0.41 | 0.04 | 0.931 | Y 54% |
| 155 | 5.84 to 5.94 | 0.40 | 0.04 | 0.929 | Y 54% |
| 156 | 5.91 to 6.02 | 0.35 | 0.04 | 0.927 | Y 50% |
| 157 | 5.97 to 6.08 | 0.29 | 0.04 | 0.926 | Br 59% |
| 158 | 6.04 to 6.12 | 0.27 | 0.04 | 0.925 | Br 68% |
| 159 | 6.09 to 6.20 | 0.29 | 0.04 | 0.923 | Br 60% |
| 160 | 6.17 to 6.29 | 0.33 | 0.02 | 0.921 | Y 54% |
| 161 | 6.23 to 6.33 | 0.32 | 0.03 | 0.920 | Y 59% |
| 162 | 6.28 to 6.37 | 0.32 | 0.03 | 0.919 | Y 60% |
| 163 | 6.36 to 6.43 | 0.31 | 0.02 | 0.917 | Y 63% |
| 164 | 6.40 to 6.47 | 0.33 | 0.02 | 0.916 | Y 64% |
| 165 | 6.44 to 6.51 | 0.33 | 0.02 | 0.915 | Y 65% |
| 166 | 6.46 to 6.56 | 0.34 | 0.02 | 0.914 | Y 65% |
| 167 | 6.51 to 6.60 | 0.33 | 0.02 | 0.913 | Y 66% |
| 168 | 6.57 to 6.65 | 0.34 | 0.02 | 0.912 | Y 66% |
| 169 | 6.62 to 6.70 | 0.34 | 0.02 | 0.911 | Y 67% |
| 170 | 6.66 to 6.76 | 0.33 | 0.02 | 0.909 | Y 67% |
| 171 | 6.70 to 6.82 | 0.35 | 0.01 | 0.908 | Y 67% |
| 172 | 6.73 to 6.86 | 0.34 | 0.02 | 0.906 | Y 67% |
| 173 | 6.81 to 6.94 | 0.33 | 0.03 | 0.905 | Y 67% |
| 174 | 6.88 to 7.04 | 0.33 | 0.02 | 0.903 | Y 67% |
| 175 | 6.91 to 7.08 | 0.34 | 0.02 | 0.901 | Y 67% |
| 176 | 7.04 to 7.19 | 0.33 | 0.02 | 0.899 | Y 64% |
| 177 | 7.12 to 7.28 | 0.32 | 0.02 | 0.896 | Y 62% |
| 178 | 7.23 to 7.37 | 0.25 | 0.04 | 0.893 | Br 45% |
| 179 | 7.35 to 7.45 | 0.21 | 0.04 | 0.891 | Br 49% |
| 180 | 7.43 to 7.54 | 0.23 | 0.04 | 0.889 | Br 52% |

#### Expansion to first order

Warming at a fixed cell builds up a thermal pressure, positive in compression, whose slope with temperature is Σ c·γᵢ/V over the modes, where c is a mode's heat capacity. Letting the cell yield turns that into α = S·Σ c·γ/V. At 300 K, Cv = 2.9065 k per atom and V = 33.273 Å³ per atom, so Cv/V = 1.2061 MPa/K.

| Direction | γ, weighted by heat capacity | Thermal pressure's slope (MPa/K) | α (10⁻⁶/K) |
| --- | --- | --- | --- |
| xx | 0.651 | 0.786 | 20.60 |
| yy | 0.688 | 0.830 | 11.64 |
| zz | 0.974 | 1.175 | 45.77 |
| yz | 0.143 | 0.173 | −1.32 |
| xz | −0.004 | −0.005 | 12.17 |
| xy | 0.094 | 0.113 | −4.31 |

The first three add up to a volume coefficient of 78.0×10⁻⁶/K, and the shears are engineering strains. The tensor's principal values are 11.1, 19.7, 47.2×10⁻⁶/K. Zero-point motion alone swells the static cell by 0.43% in volume. The heat capacity at constant pressure adds T·V·α·C·α, which is 0.0570 k per atom at 300 K.

| T (K) | γ = αBV/Cv | α along a (10⁻⁶/K) | along b | along c | α volume | Volume over the static one (%) | Cp (J/(K mol of atoms)) |
| --- | --- | --- | --- | --- | --- | --- | --- |
| 30 | 1.113 | 9.76 | −2.20 | 30.47 | 41.11 | 0.493 | 7.999 |
| 40 | 1.002 | 12.11 | 0.35 | 33.87 | 48.99 | 0.539 | 10.594 |
| 50 | 0.926 | 13.91 | 2.37 | 36.32 | 54.87 | 0.591 | 12.846 |
| 75 | 0.818 | 16.76 | 5.80 | 40.29 | 64.34 | 0.741 | 17.077 |
| 100 | 0.768 | 18.25 | 7.78 | 42.48 | 69.53 | 0.909 | 19.701 |
| 125 | 0.741 | 19.10 | 8.96 | 43.75 | 72.54 | 1.087 | 21.326 |
| 150 | 0.726 | 19.61 | 9.69 | 44.54 | 74.40 | 1.271 | 22.372 |
| 200 | 0.710 | 20.16 | 10.51 | 45.40 | 76.42 | 1.648 | 23.580 |
| 250 | 0.702 | 20.44 | 10.92 | 45.83 | 77.43 | 2.033 | 24.233 |
| 300 | 0.698 | 20.59 | 11.15 | 46.07 | 78.00 | 2.422 | 24.640 |
| 350 | 0.695 | 20.68 | 11.29 | 46.22 | 78.35 | 2.813 | 24.924 |
| 400 | 0.693 | 20.74 | 11.39 | 46.32 | 78.58 | 3.205 | 25.139 |
| 450 | 0.692 | 20.79 | 11.45 | 46.39 | 78.74 | 3.599 | 25.313 |
| 500 | 0.691 | 20.82 | 11.50 | 46.44 | 78.86 | 3.993 | 25.462 |
| 600 | 0.690 | 20.86 | 11.56 | 46.50 | 79.01 | 4.782 | 25.713 |

Under 30 K the mesh is too coarse for the few modes that count. By 700 K the strain from warming has passed 1.7% in the mean or 3% in one direction, and a theory of first order gives no value.

#### The quasi-harmonic approximation over volume

At each of these volumes the cell's shape and the atoms were relaxed in the static potential, and the phonons were calculated again. Energies are in meV per atom, the static one being measured from the static minimum.

| Change (%) | Volume (Å³/atom) | Static energy | Static pressure (GPa) | Lowest mode (THz) | Mean (THz) | Phonons' free energy at 0 K | 300 K | 600 K | 900 K | In the fit |
| --- | --- | --- | --- | --- | --- | --- | --- | --- | --- | --- |
| −3.5 | 32.108 | 1.56 | 0.456 | 0.06 | 3.403 | 21.11 | −62.89 | −235.20 | −447.66 | yes |
| −2.0 | 32.607 | 0.48 | 0.241 | 0.04 | 3.374 | 20.93 | −63.84 | −237.07 | −450.46 | yes |
| −1.0 | 32.940 | 0.12 | 0.114 | 0.03 | 3.357 | 20.82 | −64.39 | −238.16 | −452.09 | yes |
| 0.0 | 33.273 | 0.00 | 0.000 | 0.03i | 3.338 | 20.71 | −65.10 | −239.55 | −454.17 | yes |
| 1.0 | 33.605 | 0.11 | −0.103 | 0.04i | 3.324 | 20.62 | −65.49 | −240.33 | −455.33 | yes |
| 2.0 | 33.938 | 0.42 | −0.195 | 0.06i | 3.309 | 20.53 | −66.07 | −241.46 | −457.03 | yes |
| 3.5 | 34.437 | 1.21 | −0.313 | 0.07i | 3.291 | 20.41 | −66.75 | −242.80 | −459.03 | yes |
| 5.0 | 34.936 | 2.35 | −0.413 | 0.08i | 3.273 | 20.30 | −67.44 | −244.17 | −461.07 | yes |
| 7.0 | 35.602 | 4.30 | −0.519 | 0.10i | 3.253 | 20.18 | −68.25 | −245.76 | −463.45 | yes |
| 9.5 | 36.434 | 7.25 | −0.611 | 0.17i | 3.235 | 20.07 | −69.03 | −247.28 | −465.70 | no |

Modes that are imaginary or under 0.1 THz are left out of the sums, and take their entropy with them. So the fit uses the longest run of volumes round the static one in which a real lowest mode keeps a third of its frequency, the share that is left out changes by under 0.05%, the cell relaxed, and the results lie on smooth curves.

The static energy is fitted by a third-order Birch–Murnaghan curve, which gives the calculated pressures within 0.01 GPa, and the phonons' free energy by a parabola, which misses it at 300 K by at most 0.100 meV per atom. Their sum F is least at the equilibrium volume. There B = V·∂²F/∂V², α = (∂s/∂V)/B with s the entropy, and Cp = Cv + T·V·B·α².

| T (K) | Volume (Å³/atom) | B (GPa) | α volume (10⁻⁶/K) | The same to first order | Cp (J/(K mol of atoms)) |
| --- | --- | --- | --- | --- | --- |
| 0 | 33.4199 | 10.7 | 0.0 | 0.0 | 0.000 |
| 50 | 33.4741 | 10.6 | 56.1 | 54.9 | 12.868 |
| 75 | 33.5256 | 10.5 | 65.7 | 64.3 | 17.095 |
| 100 | 33.5833 | 10.4 | 70.9 | 69.5 | 19.709 |
| 125 | 33.6444 | 10.3 | 73.9 | 72.5 | 21.323 |
| 150 | 33.7073 | 10.2 | 75.7 | 74.4 | 22.357 |
| 200 | 33.8366 | 10.0 | 77.4 | 76.4 | 23.540 |
| 250 | 33.9684 | 9.9 | 78.1 | 77.4 | 24.165 |
| 300 | 34.1012 | 9.7 | 78.1 | 78.0 | 24.543 |
| 350 | 34.2348 | 9.6 | 77.9 | 78.4 | 24.794 |
| 400 | 34.3676 | 9.4 | 77.4 | 78.6 | 24.972 |
| 450 | 34.5003 | 9.3 | 76.7 | 78.7 | 25.107 |
| 500 | 34.6322 | 9.2 | 75.8 | 78.9 | 25.212 |
| 600 | 34.8925 | 9.0 | 73.7 | 79.0 | 25.363 |
| 700 | 35.1458 | 8.9 | 71.1 | none | 25.463 |
| 800 | 35.3912 | 8.9 | 68.1 | none | 25.529 |

By 900 K the least free energy has left the volumes in the fit, and no value is given.

#### Error bars

The first-order calculation was repeated with a supercell of 600 atoms, a mesh of 6×6×4 and strains of ±1.0%. Its lowest mode is 0.05i THz. At 300 K the two runs give the following.

| Run | α along a (10⁻⁶/K) | along b | along c | α volume | γ = αBV/Cv | Static B (GPa) | Cp (J/(K mol of atoms)) | Entropy (J/(K mol of atoms)) |
| --- | --- | --- | --- | --- | --- | --- | --- | --- |
| Main | 20.59 | 11.15 | 46.07 | 78.00 | 0.70 | 10.79 | 24.64 | 46.67 |
| Repeated | 17.45 | 19.65 | 31.83 | 78.40 | 0.71 | 10.85 | 24.63 | 46.68 |

The fit over volume was repeated without an outer volume.

| Fit | B (GPa) | α volume (10⁻⁶/K) |
| --- | --- | --- |
| All volumes | 9.70 | 78.14 |
| Without the smallest | 9.65 | 78.41 |
| Without the largest | 9.80 | 76.72 |

| Value | Source | Arithmetic | Change |
| --- | --- | --- | --- |
| Volume expansion, first order (10⁻⁶/K) | supercell, mesh and strain | 78.40 − 78.00 | 0.40 |
| Volume expansion, first order (10⁻⁶/K) | the two theories | 78.14 − 78.00 | 0.14 |
| Volume expansion, quasi-harmonic over volume (10⁻⁶/K) | the two theories | 78.00 − 78.14 | −0.14 |
| Volume expansion, quasi-harmonic over volume (10⁻⁶/K) | the fit's range | 76.72 − 78.14 | −1.42 |
| Grüneisen parameter, αBV/Cv | supercell, mesh and strain | 0.71 − 0.70 | 0.01 |
| Grüneisen parameter, αBV/Cv | the two theories | 0.14 × 0.0089, which is BV/Cv in 10⁶ K | 0.00 |
| Cp (J/(K mol of atoms)) | supercell, mesh and strain | 24.63 − 24.64 | −0.01 |
| Cp (J/(K mol of atoms)) | the expansion's bar | 2 × 0.42/78.00 × 0.47, which is Cp − Cv | 0.01 |
| Vibrational entropy (J/(K mol of atoms)) | supercell, mesh and strain | 46.68 − 46.67 | 0.01 |
| Static bulk modulus (GPa) | supercell, mesh and strain | 10.85 − 10.79 | 0.06 |
| Bulk modulus, quasi-harmonic over volume (GPa) | the fit's range | 9.80 − 9.70 | 0.10 |

A value's bar is the root of the sum of the squares of its changes, and at least one in the last place that is printed.

### The polymorph's values

| At 300 K | Value | Error bar | The bar covers | Spread among orderings |
| --- | --- | --- | --- | --- |
| Volume expansion, first order (10⁻⁶/K) | 72.9 | ±7.9 | supercell, mesh and strain; the two theories (for some orderings) | 1.6 |
| Grüneisen parameter, αBV/Cv | 0.65 | ±0.06 | supercell, mesh and strain; the two theories (for some orderings) | 0.01 |
| Cp (J/(K mol of atoms)) | 24.59 | ±0.10 | supercell, mesh and strain; the expansion's bar | 0.02 |
| Vibrational entropy (J/(K mol of atoms)) | 46.62 | ±0.02 | supercell, mesh and strain | 0.02 |
| Static bulk modulus (GPa) | 10.8 | ±0.1 | supercell, mesh and strain | 0.0 |
| Cp (J/(g K)) | 0.289 | ±0.001 | supercell, mesh and strain; the expansion's bar | 0.000 |
| Debye temperature of the hot limit, from the mean square frequency (K) | 241 | not calculated | nothing | 0 |

The linear expansion of ordering F1-1 at 300 K, to first order and in 10⁻⁶/K, is:

| Run | Along a | Along b | Along c | Least principal value | Middle | Greatest |
| --- | --- | --- | --- | --- | --- | --- |
| Main | 10.5 | 13.7 | 43.9 | 2.4 | 18.7 | 51.3 |
| Repeated with other settings | 30.8 | 9.6 | 34.7 | 4.2 | 27.4 | 49.4 |

As a test, six supercells were drawn from the harmonic phonons' own distribution of displacements, with zero-point motion. This is the rms force that the harmonic constants miss in them, as a share of the whole, at the first of 100, 300 and 600 K where it passes 40%. The test's supercell is smaller than the phonons', and has harmonic constants of its own. A large share need not shift an element's mean frequency much.

| T (K) | All atoms of ordering F1-1 | K | Br | Y | Ag | Au |
| --- | --- | --- | --- | --- | --- | --- |
| 300 | 36% | 65% | 36% | 27% | 69% | 39% |
| 600 | 50% | 52% | 46% | 41% | 87% | 65% |

| T (K) | All atoms of ordering F1-3 | K | Br | Y | Ag | Au |
| --- | --- | --- | --- | --- | --- | --- |
| 300 | 33% | 39% | 33% | 27% | 76% | 31% |
| 600 | 63% | 51% | 52% | 38% | 93% | 90% |

Each error bar is the weighted mean of the orderings' own. No bar covers anharmonicity beyond the quasi-harmonic level or the functional's error. For ordering F1-1 the route over volume gave too little to compare with, so the expansion's bar lacks the two theories' difference, which may be its largest part. With the force constants interpolated between the supercell's own wave vectors, ordering F1-3 has imaginary modes down to 0.02i THz, which are left out of any sum that meets them. They may be artefacts of that interpolation. In ordering F1-1 50% of the rms force at 600 K isn't harmonic, so its values at that temperature and above are rough. For Ag in ordering F1-1 69% of the rms force isn't harmonic at 300 K, so that element's motion is rough from there. In ordering F1-3 63% of the rms force at 600 K isn't harmonic, so its values at that temperature and above are rough. For Ag in ordering F1-3 76% of the rms force isn't harmonic at 300 K, so that element's motion is rough from there. No separate long-range electric term is added to the phonons, so the splitting of longitudinal from transverse optical modes is missing at Γ and rough near it. Values above room temperature assume that the phase survives.

## Thermal conductivity of the lattice of polymorph F1

The phonons here are calculated in the learned interatomic potential that was used for the structure search.

Phonons carry heat in two ways. Each mode travels as a particle until it is scattered, which gives κ = Σ c·v·v·τ/V from its heat capacity c, group velocity v and lifetime τ. Where branches lie closer together than their widths, heat also passes between them like a wave. That second part, the coherence, comes from the terms of the Green–Kubo formula that join two different branches at one wave vector, each weighted by a Lorentzian of their difference in frequency with the sum of their widths. It is negligible in simple crystals, but its share grows with temperature, and it can dominate in large or soft cells. Both need the modes' widths, and so the cubic part of the energy.

Polymorph F1 is an ensemble of orderings. The values are for ordering F1-1 (P-1, 60 atoms) and ordering F1-3 (P1, 60 atoms), which stand for 91% and 9% of its weight at 300 K, each for itself and for any uncalculated orderings that are assigned to it. Its values are their averages with those weights, scaled to add up to one, at every temperature, and a spread is their weighted standard deviation. Each is a periodic ordering, so disorder within a crystal isn't included.

### Ordering F1-1

The structure (60 atoms in the primitive cell) is at rest in the potential, and its harmonic constants come from a supercell of 1200 atoms.

#### How anharmonic it is

Six supercells were drawn at each temperature from the harmonic phonons' own distribution of displacements, with zero-point motion and without modes under 0.3 THz. The measure is the rms of the force that the harmonic constants miss, over the rms of the whole force. The test's supercell is smaller than the phonons', and has harmonic constants of its own. Perturbation theory is taken here to be rough where that passes 0.4.

| T (K) | All atoms | K | Br | Y | Ag | Au |
| --- | --- | --- | --- | --- | --- | --- |
| 100 | 0.191 | 0.258 | 0.197 | 0.162 | 0.333 | 0.262 |
| 300 | 0.360 | 0.650 | 0.359 | 0.267 | 0.689 | 0.395 |
| 600 | 0.499 | 0.521 | 0.457 | 0.412 | 0.865 | 0.653 |

#### Third-order force constants

Each atom of the primitive cell was moved by ±0.03 Å along each axis, together with each atom within 6.76 Å of it, in a supercell of 180 atoms. That took 84,888 supercells. From the force F on a third atom, Φ = −[F(+,+) − F(+,−) − F(−,+) + F(−,−)]/(4h²), where h is the step. The constants were kept for the 43,014 ordered sets of three atoms, the first in the primitive cell, that all lie within that range of one another. They should not depend on the order of the three, and averaging over the orders changed them by 1.16%. They should also sum to zero over any one atom, since moving the whole crystal costs nothing. The cut-off breaks that rule slightly, and restoring it changed them by 0.84%.

#### Widths

A mode decays into two others, or merges with one, at a rate given by the golden rule, and its width is that rate over 2π. The sum runs over a mesh of 60 wave vectors, of which 31 are distinct, with tetrahedra for the conservation of energy. Natural isotopes add a width that doesn't depend on temperature. Widths here are full widths in THz, and a lifetime is τ = 1/(2π × width). These are the optical modes at Γ. The rule fails for a mode that is wider than its frequency, and overstates the isotopes' width in a flat branch. No separate long-range electric term is added to the phonons, so the splitting of longitudinal from transverse optical modes is missing at Γ and rough near it.

| Mode | THz | Width at 100 K | 300 K | 600 K | From isotopes | Lifetime at 300 K (ps) |
| --- | --- | --- | --- | --- | --- | --- |
| 4 | 0.46 | 0.0072 | 0.0224 | 0.0450 | 0.0000 | 7.09 |
| 5 | 0.55 | 0.0132 | 0.0411 | 0.0824 | 0.0000 | 3.87 |
| 6 | 0.56 | 0.0148 | 0.0462 | 0.0927 | 0.0000 | 3.44 |
| 7 | 0.57 | 0.0088 | 0.0272 | 0.0547 | 0.0000 | 5.84 |
| 8 | 0.67 | 0.0265 | 0.0821 | 0.1647 | 0.0000 | 1.94 |
| 9 | 0.68 | 0.0204 | 0.0630 | 0.1264 | 0.0000 | 2.53 |
| 10 | 0.71 | 0.0079 | 0.0244 | 0.0490 | 0.0000 | 6.51 |
| 11 | 0.75 | 0.0154 | 0.0478 | 0.0958 | 0.0000 | 3.33 |
| 12 | 0.77 | 0.0239 | 0.0736 | 0.1476 | 0.0000 | 2.16 |
| 13 | 0.79 | 0.0216 | 0.0671 | 0.1347 | 0.0001 | 2.37 |
| 14 | 0.83 | 0.0190 | 0.0597 | 0.1198 | 0.0001 | 2.66 |
| 15 | 0.89 | 0.0506 | 0.1560 | 0.3129 | 0.0001 | 1.02 |
| 16 | 0.93 | 0.0200 | 0.0620 | 0.1245 | 0.0001 | 2.56 |
| 17 | 0.94 | 0.0209 | 0.0654 | 0.1314 | 0.0001 | 2.43 |
| 18 | 0.97 | 0.0114 | 0.0360 | 0.0723 | 0.0001 | 4.42 |
| 19 | 1.02 | 0.0276 | 0.0864 | 0.1735 | 0.0001 | 1.84 |
| 20 | 1.03 | 0.0206 | 0.0644 | 0.1294 | 0.0001 | 2.47 |
| 21 | 1.07 | 0.0264 | 0.0817 | 0.1640 | 0.0001 | 1.95 |
| 22 | 1.09 | 0.0181 | 0.0559 | 0.1121 | 0.0001 | 2.84 |
| 23 | 1.10 | 0.0134 | 0.0427 | 0.0860 | 0.0001 | 3.72 |
| 24 | 1.11 | 0.0223 | 0.0686 | 0.1375 | 0.0001 | 2.32 |
| 25 | 1.15 | 0.0244 | 0.0760 | 0.1525 | 0.0001 | 2.09 |
| 26 | 1.17 | 0.0211 | 0.0655 | 0.1316 | 0.0002 | 2.42 |
| 27 | 1.18 | 0.0175 | 0.0547 | 0.1099 | 0.0002 | 2.90 |
| 28 | 1.19 | 0.0237 | 0.0741 | 0.1488 | 0.0002 | 2.14 |
| 29 | 1.25 | 0.0179 | 0.0567 | 0.1140 | 0.0001 | 2.80 |
| 30 | 1.28 | 0.0189 | 0.0601 | 0.1211 | 0.0001 | 2.64 |
| 31 | 1.31 | 0.0119 | 0.0382 | 0.0770 | 0.0001 | 4.16 |
| 32 | 1.33 | 0.0133 | 0.0419 | 0.0843 | 0.0003 | 3.77 |
| 33 | 1.34 | 0.0178 | 0.0562 | 0.1131 | 0.0002 | 2.82 |
| 34 | 1.34 | 0.0243 | 0.0760 | 0.1526 | 0.0002 | 2.09 |
| 35 | 1.37 | 0.0321 | 0.0998 | 0.2002 | 0.0003 | 1.59 |
| 36 | 1.38 | 0.0392 | 0.1195 | 0.2394 | 0.0001 | 1.33 |
| 37 | 1.41 | 0.0183 | 0.0590 | 0.1189 | 0.0003 | 2.69 |
| 38 | 1.41 | 0.0225 | 0.0716 | 0.1441 | 0.0003 | 2.21 |
| 39 | 1.42 | 0.0141 | 0.0443 | 0.0890 | 0.0006 | 3.55 |
| 40 | 1.45 | 0.0349 | 0.1077 | 0.2162 | 0.0002 | 1.47 |
| 41 | 1.45 | 0.0625 | 0.1898 | 0.3801 | 0.0001 | 0.838 |
| 42 | 1.48 | 0.0175 | 0.0552 | 0.1111 | 0.0003 | 2.87 |
| 43 | 1.49 | 0.0199 | 0.0618 | 0.1240 | 0.0001 | 2.57 |
| 44 | 1.52 | 0.0520 | 0.1577 | 0.3159 | 0.0002 | 1.01 |
| 45 | 1.53 | 0.0204 | 0.0634 | 0.1273 | 0.0002 | 2.50 |
| 46 | 1.53 | 0.0200 | 0.0627 | 0.1259 | 0.0001 | 2.53 |
| 47 | 1.55 | 0.0169 | 0.0533 | 0.1071 | 0.0019 | 2.89 |
| 48 | 1.56 | 0.0338 | 0.1031 | 0.2066 | 0.0005 | 1.54 |
| 49 | 1.59 | 0.0292 | 0.0894 | 0.1793 | 0.0010 | 1.76 |
| 50 | 1.61 | 0.0169 | 0.0531 | 0.1068 | 0.0007 | 2.96 |
| 51 | 1.64 | 0.0217 | 0.0679 | 0.1364 | 0.0004 | 2.33 |
| 52 | 1.64 | 0.0477 | 0.1447 | 0.2899 | 0.0002 | 1.10 |
| 53 | 1.66 | 0.0261 | 0.0819 | 0.1645 | 0.0004 | 1.93 |
| 54 | 1.68 | 0.0181 | 0.0570 | 0.1145 | 0.0005 | 2.77 |
| 55 | 1.71 | 0.0262 | 0.0830 | 0.1670 | 0.0004 | 1.91 |
| 56 | 1.72 | 0.0207 | 0.0648 | 0.1302 | 0.0003 | 2.45 |
| 57 | 1.76 | 0.0345 | 0.1063 | 0.2132 | 0.0004 | 1.49 |
| 58 | 1.78 | 0.0204 | 0.0637 | 0.1279 | 0.0005 | 2.48 |
| 59 | 1.79 | 0.0295 | 0.0915 | 0.1836 | 0.0007 | 1.73 |
| 60 | 1.89 | 0.0408 | 0.1260 | 0.2527 | 0.0003 | 1.26 |
| 61 | 1.91 | 0.0352 | 0.1094 | 0.2196 | 0.0004 | 1.45 |
| 62 | 1.94 | 0.0445 | 0.1372 | 0.2751 | 0.0004 | 1.16 |
| 63 | 1.94 | 0.0596 | 0.1842 | 0.3695 | 0.0005 | 0.862 |
| 64 | 1.96 | 0.0254 | 0.0797 | 0.1601 | 0.0003 | 1.99 |
| 65 | 2.02 | 0.0511 | 0.1579 | 0.3167 | 0.0010 | 1.00 |
| 66 | 2.08 | 0.0521 | 0.1599 | 0.3206 | 0.0003 | 0.994 |
| 67 | 2.08 | 0.0216 | 0.0673 | 0.1352 | 0.0002 | 2.36 |
| 68 | 2.17 | 0.0258 | 0.0815 | 0.1638 | 0.0004 | 1.94 |
| 69 | 2.18 | 0.0460 | 0.1402 | 0.2809 | 0.0010 | 1.13 |
| 70 | 2.20 | 0.0400 | 0.1236 | 0.2480 | 0.0006 | 1.28 |
| 71 | 2.21 | 0.0636 | 0.1959 | 0.3929 | 0.0008 | 0.809 |
| 72 | 2.21 | 0.0600 | 0.1820 | 0.3645 | 0.0010 | 0.870 |
| 73 | 2.27 | 0.0476 | 0.1486 | 0.2985 | 0.0007 | 1.07 |
| 74 | 2.28 | 0.0561 | 0.1703 | 0.3411 | 0.0015 | 0.926 |
| 75 | 2.33 | 0.0359 | 0.1128 | 0.2268 | 0.0009 | 1.40 |
| 76 | 2.35 | 0.0451 | 0.1396 | 0.2802 | 0.0002 | 1.14 |
| 77 | 2.41 | 0.0581 | 0.1782 | 0.3572 | 0.0015 | 0.886 |
| 78 | 2.43 | 0.0377 | 0.1171 | 0.2352 | 0.0007 | 1.35 |
| 79 | 2.44 | 0.0492 | 0.1528 | 0.3067 | 0.0003 | 1.04 |
| 80 | 2.57 | 0.0398 | 0.1235 | 0.2481 | 0.0001 | 1.29 |
| 81 | 2.59 | 0.0424 | 0.1318 | 0.2648 | 0.0009 | 1.20 |
| 82 | 2.68 | 0.0404 | 0.1244 | 0.2495 | 0.0000 | 1.28 |
| 83 | 2.70 | 0.0314 | 0.0985 | 0.1980 | 0.0005 | 1.61 |
| 84 | 2.73 | 0.0303 | 0.0934 | 0.1873 | 0.0008 | 1.69 |
| 85 | 2.79 | 0.0590 | 0.1797 | 0.3602 | 0.0010 | 0.881 |
| 86 | 2.87 | 0.0468 | 0.1432 | 0.2871 | 0.0003 | 1.11 |
| 87 | 2.88 | 0.0440 | 0.1348 | 0.2702 | 0.0011 | 1.17 |
| 88 | 2.89 | 0.0475 | 0.1437 | 0.2877 | 0.0002 | 1.11 |
| 89 | 2.93 | 0.0807 | 0.2432 | 0.4869 | 0.0003 | 0.653 |
| 90 | 2.98 | 0.0545 | 0.1663 | 0.3332 | 0.0022 | 0.945 |
| 91 | 3.00 | 0.0222 | 0.0691 | 0.1388 | 0.0004 | 2.29 |
| 92 | 3.05 | 0.0201 | 0.0618 | 0.1240 | 0.0011 | 2.53 |
| 93 | 3.07 | 0.0289 | 0.0880 | 0.1763 | 0.0009 | 1.79 |
| 94 | 3.08 | 0.0636 | 0.1931 | 0.3869 | 0.0017 | 0.817 |
| 95 | 3.36 | 0.0964 | 0.2849 | 0.5692 | 0.0199 | 0.522 |
| 96 | 3.37 | 0.0936 | 0.2759 | 0.5511 | 0.0033 | 0.570 |
| 97 | 3.54 | 0.1298 | 0.3979 | 0.7977 | 0.0000 | 0.400 |
| 98 | 3.55 | 0.1166 | 0.3559 | 0.7132 | 0.0686 | 0.375 |
| 99 | 3.81 | 0.0223 | 0.0686 | 0.1377 | 0.0129 | 1.95 |
| 100 | 3.81 | 0.0330 | 0.1017 | 0.2040 | 0.0134 | 1.38 |
| 101 | 3.82 | 0.0435 | 0.1335 | 0.2678 | 0.0039 | 1.16 |
| 102 | 3.83 | 0.0279 | 0.0860 | 0.1727 | 0.0105 | 1.65 |
| 103 | 3.87 | 0.0289 | 0.0885 | 0.1774 | 0.0028 | 1.74 |
| 104 | 3.87 | 0.0266 | 0.0816 | 0.1637 | 0.0009 | 1.93 |
| 105 | 3.89 | 0.0313 | 0.0959 | 0.1924 | 0.0096 | 1.51 |
| 106 | 3.91 | 0.0243 | 0.0754 | 0.1514 | 0.0079 | 1.91 |
| 107 | 3.92 | 0.0297 | 0.0921 | 0.1848 | 0.0044 | 1.65 |
| 108 | 3.95 | 0.0279 | 0.0862 | 0.1730 | 0.0080 | 1.69 |
| 109 | 3.97 | 0.0383 | 0.1186 | 0.2381 | 0.0001 | 1.34 |
| 110 | 3.98 | 0.0326 | 0.0989 | 0.1982 | 0.0050 | 1.53 |
| 111 | 4.02 | 0.0272 | 0.0839 | 0.1684 | 0.0062 | 1.77 |
| 112 | 4.04 | 0.0331 | 0.1024 | 0.2057 | 0.0036 | 1.50 |
| 113 | 4.06 | 0.0331 | 0.1015 | 0.2035 | 0.0050 | 1.50 |
| 114 | 4.10 | 0.0471 | 0.1426 | 0.2856 | 0.0045 | 1.08 |
| 115 | 4.10 | 0.0483 | 0.1463 | 0.2931 | 0.0054 | 1.05 |
| 116 | 4.14 | 0.0316 | 0.0967 | 0.1939 | 0.0029 | 1.60 |
| 117 | 4.16 | 0.0392 | 0.1198 | 0.2402 | 0.0042 | 1.28 |
| 118 | 4.19 | 0.0369 | 0.1129 | 0.2263 | 0.0040 | 1.36 |
| 119 | 4.25 | 0.0426 | 0.1303 | 0.2612 | 0.0065 | 1.16 |
| 120 | 4.27 | 0.0529 | 0.1572 | 0.3142 | 0.0164 | 0.917 |
| 121 | 4.28 | 0.0570 | 0.1682 | 0.3361 | 0.0062 | 0.913 |
| 122 | 4.31 | 0.0624 | 0.1823 | 0.3637 | 0.0110 | 0.823 |
| 123 | 4.34 | 0.0312 | 0.0959 | 0.1925 | 0.0080 | 1.53 |
| 124 | 4.36 | 0.0673 | 0.1956 | 0.3900 | 0.0054 | 0.792 |
| 125 | 4.50 | 0.0783 | 0.2275 | 0.4536 | 0.0000 | 0.700 |
| 126 | 4.64 | 0.0524 | 0.1506 | 0.2999 | 0.0396 | 0.837 |
| 127 | 4.69 | 0.0363 | 0.1052 | 0.2097 | 0.0108 | 1.37 |
| 128 | 4.73 | 0.0272 | 0.0802 | 0.1601 | 0.0084 | 1.80 |
| 129 | 4.74 | 0.0247 | 0.0730 | 0.1459 | 0.0062 | 2.01 |
| 130 | 4.77 | 0.0262 | 0.0773 | 0.1545 | 0.0060 | 1.91 |
| 131 | 4.78 | 0.0244 | 0.0728 | 0.1455 | 0.0091 | 1.94 |
| 132 | 4.80 | 0.0303 | 0.0886 | 0.1768 | 0.0129 | 1.57 |
| 133 | 4.81 | 0.0289 | 0.0848 | 0.1693 | 0.0121 | 1.64 |
| 134 | 4.82 | 0.0358 | 0.1031 | 0.2055 | 0.0098 | 1.41 |
| 135 | 4.86 | 0.0406 | 0.1173 | 0.2339 | 0.0006 | 1.35 |
| 136 | 4.87 | 0.0333 | 0.0972 | 0.1940 | 0.0257 | 1.29 |
| 137 | 4.87 | 0.0314 | 0.0915 | 0.1824 | 0.0138 | 1.51 |
| 138 | 4.88 | 0.0281 | 0.0824 | 0.1645 | 0.0187 | 1.57 |
| 139 | 4.90 | 0.0477 | 0.1378 | 0.2747 | 0.0004 | 1.15 |
| 140 | 4.94 | 0.0764 | 0.2196 | 0.4376 | 0.0011 | 0.721 |
| 141 | 5.03 | 0.0556 | 0.1599 | 0.3186 | 0.0035 | 0.974 |
| 142 | 5.05 | 0.0392 | 0.1157 | 0.2312 | 0.0063 | 1.30 |
| 143 | 5.11 | 0.0321 | 0.0978 | 0.1961 | 0.0089 | 1.49 |
| 144 | 5.23 | 0.0493 | 0.1449 | 0.2894 | 0.0005 | 1.09 |
| 145 | 5.24 | 0.0668 | 0.1931 | 0.3849 | 0.0000 | 0.824 |
| 146 | 5.43 | 0.0526 | 0.1529 | 0.3049 | 0.0000 | 1.04 |
| 147 | 5.46 | 0.0462 | 0.1329 | 0.2647 | 0.0016 | 1.18 |
| 148 | 5.48 | 0.0419 | 0.1207 | 0.2405 | 0.0008 | 1.31 |
| 149 | 5.53 | 0.0548 | 0.1574 | 0.3135 | 0.0005 | 1.01 |
| 150 | 5.58 | 0.0538 | 0.1532 | 0.3049 | 0.0007 | 1.03 |
| 151 | 5.64 | 0.0560 | 0.1596 | 0.3176 | 0.0005 | 0.994 |
| 152 | 5.75 | 0.0500 | 0.1417 | 0.2818 | 0.0013 | 1.11 |
| 153 | 5.75 | 0.0660 | 0.1859 | 0.3695 | 0.0014 | 0.850 |
| 154 | 5.79 | 0.0566 | 0.1605 | 0.3192 | 0.0035 | 0.971 |
| 155 | 5.93 | 0.0453 | 0.1287 | 0.2560 | 0.0003 | 1.23 |
| 156 | 5.97 | 0.0385 | 0.1108 | 0.2207 | 0.0019 | 1.41 |
| 157 | 6.00 | 0.0316 | 0.0902 | 0.1796 | 0.0004 | 1.76 |
| 158 | 6.10 | 0.0294 | 0.0873 | 0.1745 | 0.0350 | 1.30 |
| 159 | 6.16 | 0.0338 | 0.0954 | 0.1898 | 0.0043 | 1.60 |
| 160 | 6.24 | 0.0328 | 0.0908 | 0.1801 | 0.0010 | 1.73 |
| 161 | 6.33 | 0.0443 | 0.1211 | 0.2398 | 0.0010 | 1.30 |
| 162 | 6.37 | 0.0384 | 0.1052 | 0.2085 | 0.0008 | 1.50 |
| 163 | 6.41 | 0.0306 | 0.0843 | 0.1672 | 0.0008 | 1.87 |
| 164 | 6.44 | 0.0372 | 0.1022 | 0.2025 | 0.0009 | 1.54 |
| 165 | 6.44 | 0.0328 | 0.0892 | 0.1766 | 0.0008 | 1.77 |
| 166 | 6.50 | 0.0295 | 0.0808 | 0.1601 | 0.0008 | 1.95 |
| 167 | 6.53 | 0.0330 | 0.0901 | 0.1785 | 0.0009 | 1.75 |
| 168 | 6.54 | 0.0317 | 0.0864 | 0.1710 | 0.0007 | 1.83 |
| 169 | 6.61 | 0.0358 | 0.0966 | 0.1911 | 0.0007 | 1.64 |
| 170 | 6.63 | 0.0341 | 0.0918 | 0.1815 | 0.0002 | 1.73 |
| 171 | 6.70 | 0.0297 | 0.0805 | 0.1593 | 0.0003 | 1.97 |
| 172 | 6.80 | 0.0320 | 0.0854 | 0.1686 | 0.0010 | 1.84 |
| 173 | 6.81 | 0.0321 | 0.0867 | 0.1714 | 0.0007 | 1.82 |
| 174 | 6.90 | 0.0277 | 0.0742 | 0.1466 | 0.0006 | 2.13 |
| 175 | 6.94 | 0.0371 | 0.0987 | 0.1948 | 0.0003 | 1.61 |
| 176 | 6.99 | 0.0312 | 0.0829 | 0.1636 | 0.0004 | 1.91 |
| 177 | 7.11 | 0.0312 | 0.0826 | 0.1630 | 0.0008 | 1.91 |
| 178 | 7.16 | 0.0295 | 0.0780 | 0.1539 | 0.0006 | 2.02 |
| 179 | 7.39 | 0.0337 | 0.0903 | 0.1783 | 0.0253 | 1.38 |
| 180 | 7.40 | 0.0280 | 0.0749 | 0.1480 | 0.0327 | 1.48 |

Over the whole mesh at 300 K, with the branches numbered by frequency and the means weighted by heat capacity:

| Branch | Mean THz | Heat capacity (kJ/(m³ K)) | Mean speed (km/s) | Mean width (THz) | Particle conductivity (mW/(m K)) |
| --- | --- | --- | --- | --- | --- |
| 1 | 0.33 | 6.8 | 0.875 | 0.0184 | 23.6 |
| 2 | 0.40 | 6.8 | 0.755 | 0.0256 | 24.9 |
| 3 | 0.48 | 6.8 | 0.483 | 0.0365 | 8.3 |
| 4 | 0.51 | 6.9 | 0.422 | 0.0341 | 3.4 |
| 5 | 0.55 | 6.9 | 0.473 | 0.0394 | 3.6 |
| 6 | 0.59 | 6.9 | 0.314 | 0.0419 | 1.0 |
| 7 | 0.62 | 6.9 | 0.320 | 0.0442 | 1.3 |
| 8 | 0.66 | 6.9 | 0.357 | 0.0482 | 1.3 |
| 9 | 0.69 | 6.9 | 0.323 | 0.0583 | 1.3 |
| 10 | 0.73 | 6.9 | 0.375 | 0.0479 | 1.4 |
| 11 | 0.76 | 6.9 | 0.310 | 0.0625 | 0.8 |
| 12 | 0.78 | 6.9 | 0.300 | 0.0743 | 0.8 |
| 13 | 0.81 | 6.9 | 0.282 | 0.0780 | 0.7 |
| 14 | 0.83 | 6.9 | 0.304 | 0.0748 | 0.8 |
| 15 | 0.86 | 6.9 | 0.283 | 0.0708 | 0.7 |
| 16 | 0.90 | 6.9 | 0.277 | 0.0699 | 0.6 |
| 17 | 0.92 | 6.9 | 0.243 | 0.0720 | 0.5 |
| 18 | 0.95 | 6.9 | 0.265 | 0.0546 | 0.7 |
| 19 | 0.97 | 6.9 | 0.228 | 0.0618 | 0.4 |
| 20 | 0.99 | 6.9 | 0.220 | 0.0606 | 0.4 |
| 21 | 1.02 | 6.9 | 0.266 | 0.0597 | 0.7 |
| 22 | 1.04 | 6.9 | 0.257 | 0.0540 | 0.6 |
| 23 | 1.07 | 6.9 | 0.278 | 0.0547 | 0.7 |
| 24 | 1.09 | 6.9 | 0.273 | 0.0582 | 0.6 |
| 25 | 1.12 | 6.9 | 0.311 | 0.0568 | 0.9 |
| 26 | 1.14 | 6.9 | 0.294 | 0.0573 | 0.7 |
| 27 | 1.16 | 6.9 | 0.200 | 0.0663 | 0.3 |
| 28 | 1.19 | 6.9 | 0.219 | 0.0607 | 0.4 |
| 29 | 1.22 | 6.9 | 0.289 | 0.0566 | 0.7 |
| 30 | 1.24 | 6.9 | 0.308 | 0.0573 | 0.9 |
| 31 | 1.27 | 6.9 | 0.193 | 0.0592 | 0.3 |
| 32 | 1.29 | 6.9 | 0.245 | 0.0623 | 0.5 |
| 33 | 1.31 | 6.9 | 0.181 | 0.0693 | 0.2 |
| 34 | 1.33 | 6.9 | 0.176 | 0.0771 | 0.2 |
| 35 | 1.35 | 6.9 | 0.167 | 0.0705 | 0.2 |
| 36 | 1.37 | 6.9 | 0.191 | 0.0890 | 0.2 |
| 37 | 1.39 | 6.9 | 0.178 | 0.0784 | 0.2 |
| 38 | 1.41 | 6.9 | 0.152 | 0.0893 | 0.1 |
| 39 | 1.43 | 6.9 | 0.137 | 0.0883 | 0.1 |
| 40 | 1.44 | 6.9 | 0.139 | 0.0972 | 0.1 |
| 41 | 1.46 | 6.9 | 0.151 | 0.1106 | 0.1 |
| 42 | 1.48 | 6.9 | 0.156 | 0.1209 | 0.1 |
| 43 | 1.49 | 6.9 | 0.136 | 0.1045 | 0.1 |
| 44 | 1.51 | 6.9 | 0.131 | 0.0990 | 0.1 |
| 45 | 1.53 | 6.9 | 0.128 | 0.0848 | 0.1 |
| 46 | 1.54 | 6.9 | 0.148 | 0.0880 | 0.1 |
| 47 | 1.56 | 6.9 | 0.107 | 0.0981 | 0.1 |
| 48 | 1.57 | 6.9 | 0.124 | 0.0867 | 0.1 |
| 49 | 1.59 | 6.9 | 0.144 | 0.0917 | 0.1 |
| 50 | 1.61 | 6.9 | 0.133 | 0.0889 | 0.1 |
| 51 | 1.63 | 6.9 | 0.182 | 0.0792 | 0.2 |
| 52 | 1.66 | 6.9 | 0.255 | 0.0932 | 0.4 |
| 53 | 1.68 | 6.9 | 0.186 | 0.0924 | 0.2 |
| 54 | 1.71 | 6.9 | 0.244 | 0.0817 | 0.4 |
| 55 | 1.74 | 6.9 | 0.227 | 0.0910 | 0.3 |
| 56 | 1.76 | 6.9 | 0.226 | 0.1015 | 0.3 |
| 57 | 1.79 | 6.9 | 0.253 | 0.1001 | 0.4 |
| 58 | 1.81 | 6.9 | 0.264 | 0.0945 | 0.4 |
| 59 | 1.84 | 6.9 | 0.277 | 0.1013 | 0.4 |
| 60 | 1.88 | 6.9 | 0.317 | 0.1023 | 0.5 |
| 61 | 1.91 | 6.9 | 0.265 | 0.1142 | 0.3 |
| 62 | 1.94 | 6.9 | 0.297 | 0.1066 | 0.5 |
| 63 | 1.97 | 6.9 | 0.259 | 0.1119 | 0.3 |
| 64 | 2.00 | 6.9 | 0.246 | 0.1128 | 0.3 |
| 65 | 2.03 | 6.9 | 0.259 | 0.1150 | 0.3 |
| 66 | 2.06 | 6.9 | 0.201 | 0.1234 | 0.2 |
| 67 | 2.09 | 6.9 | 0.259 | 0.1283 | 0.3 |
| 68 | 2.12 | 6.8 | 0.285 | 0.1232 | 0.3 |
| 69 | 2.16 | 6.8 | 0.289 | 0.1403 | 0.3 |
| 70 | 2.19 | 6.8 | 0.283 | 0.1377 | 0.3 |
| 71 | 2.21 | 6.8 | 0.214 | 0.1665 | 0.1 |
| 72 | 2.25 | 6.8 | 0.166 | 0.1722 | 0.1 |
| 73 | 2.27 | 6.8 | 0.179 | 0.1450 | 0.1 |
| 74 | 2.31 | 6.8 | 0.178 | 0.1645 | 0.1 |
| 75 | 2.34 | 6.8 | 0.196 | 0.1551 | 0.1 |
| 76 | 2.37 | 6.8 | 0.160 | 0.1335 | 0.1 |
| 77 | 2.41 | 6.8 | 0.136 | 0.1396 | 0.1 |
| 78 | 2.42 | 6.8 | 0.179 | 0.1372 | 0.1 |
| 79 | 2.46 | 6.8 | 0.270 | 0.1345 | 0.3 |
| 80 | 2.54 | 6.8 | 0.318 | 0.1374 | 0.3 |
| 81 | 2.59 | 6.8 | 0.131 | 0.1299 | 0.1 |
| 82 | 2.65 | 6.8 | 0.181 | 0.1129 | 0.1 |
| 83 | 2.72 | 6.8 | 0.218 | 0.1055 | 0.2 |
| 84 | 2.75 | 6.8 | 0.194 | 0.1112 | 0.2 |
| 85 | 2.79 | 6.8 | 0.213 | 0.1443 | 0.2 |
| 86 | 2.83 | 6.8 | 0.273 | 0.1429 | 0.3 |
| 87 | 2.88 | 6.8 | 0.171 | 0.1612 | 0.1 |
| 88 | 2.91 | 6.8 | 0.166 | 0.1657 | 0.1 |
| 89 | 2.95 | 6.8 | 0.125 | 0.1754 | 0.1 |
| 90 | 2.98 | 6.8 | 0.127 | 0.1558 | 0.1 |
| 91 | 3.01 | 6.8 | 0.096 | 0.1224 | 0.0 |
| 92 | 3.04 | 6.8 | 0.129 | 0.1514 | 0.1 |
| 93 | 3.06 | 6.8 | 0.119 | 0.1279 | 0.0 |
| 94 | 3.08 | 6.8 | 0.156 | 0.1217 | 0.1 |
| 95 | 3.36 | 6.8 | 0.040 | 0.2941 | 0.0 |
| 96 | 3.38 | 6.7 | 0.048 | 0.2842 | 0.0 |
| 97 | 3.55 | 6.7 | 0.025 | 0.4512 | 0.0 |
| 98 | 3.55 | 6.7 | 0.022 | 0.4552 | 0.0 |
| 99 | 3.81 | 6.7 | 0.039 | 0.0954 | 0.0 |
| 100 | 3.82 | 6.7 | 0.043 | 0.0953 | 0.0 |
| 101 | 3.83 | 6.7 | 0.056 | 0.1079 | 0.0 |
| 102 | 3.84 | 6.7 | 0.058 | 0.1251 | 0.0 |
| 103 | 3.86 | 6.7 | 0.056 | 0.0945 | 0.0 |
| 104 | 3.89 | 6.7 | 0.070 | 0.1026 | 0.0 |
| 105 | 3.90 | 6.7 | 0.044 | 0.1026 | 0.0 |
| 106 | 3.91 | 6.7 | 0.065 | 0.0981 | 0.0 |
| 107 | 3.93 | 6.7 | 0.078 | 0.0926 | 0.0 |
| 108 | 3.95 | 6.7 | 0.072 | 0.0978 | 0.0 |
| 109 | 3.98 | 6.7 | 0.125 | 0.1074 | 0.1 |
| 110 | 4.00 | 6.7 | 0.078 | 0.1059 | 0.0 |
| 111 | 4.02 | 6.7 | 0.122 | 0.1079 | 0.1 |
| 112 | 4.05 | 6.7 | 0.102 | 0.1073 | 0.0 |
| 113 | 4.06 | 6.7 | 0.097 | 0.1110 | 0.0 |
| 114 | 4.09 | 6.7 | 0.120 | 0.1154 | 0.1 |
| 115 | 4.11 | 6.7 | 0.135 | 0.1256 | 0.1 |
| 116 | 4.13 | 6.7 | 0.143 | 0.1159 | 0.1 |
| 117 | 4.15 | 6.7 | 0.148 | 0.1224 | 0.1 |
| 118 | 4.18 | 6.7 | 0.129 | 0.1355 | 0.1 |
| 119 | 4.25 | 6.7 | 0.092 | 0.1374 | 0.0 |
| 120 | 4.26 | 6.7 | 0.070 | 0.1527 | 0.0 |
| 121 | 4.29 | 6.7 | 0.084 | 0.1851 | 0.0 |
| 122 | 4.31 | 6.6 | 0.086 | 0.2005 | 0.0 |
| 123 | 4.35 | 6.6 | 0.090 | 0.1457 | 0.0 |
| 124 | 4.37 | 6.6 | 0.090 | 0.1649 | 0.0 |
| 125 | 4.53 | 6.6 | 0.100 | 0.2604 | 0.0 |
| 126 | 4.63 | 6.6 | 0.028 | 0.2534 | 0.0 |
| 127 | 4.70 | 6.6 | 0.057 | 0.0974 | 0.0 |
| 128 | 4.73 | 6.6 | 0.077 | 0.0837 | 0.0 |
| 129 | 4.75 | 6.6 | 0.066 | 0.0848 | 0.0 |
| 130 | 4.76 | 6.6 | 0.049 | 0.0931 | 0.0 |
| 131 | 4.78 | 6.6 | 0.069 | 0.0881 | 0.0 |
| 132 | 4.80 | 6.6 | 0.049 | 0.0965 | 0.0 |
| 133 | 4.81 | 6.6 | 0.052 | 0.0939 | 0.0 |
| 134 | 4.83 | 6.6 | 0.039 | 0.1097 | 0.0 |
| 135 | 4.85 | 6.6 | 0.060 | 0.1401 | 0.0 |
| 136 | 4.87 | 6.6 | 0.036 | 0.1287 | 0.0 |
| 137 | 4.87 | 6.6 | 0.042 | 0.1207 | 0.0 |
| 138 | 4.88 | 6.6 | 0.042 | 0.0973 | 0.0 |
| 139 | 4.91 | 6.6 | 0.066 | 0.1656 | 0.0 |
| 140 | 4.96 | 6.6 | 0.077 | 0.2524 | 0.0 |
| 141 | 5.01 | 6.6 | 0.067 | 0.1317 | 0.0 |
| 142 | 5.05 | 6.6 | 0.048 | 0.1260 | 0.0 |
| 143 | 5.11 | 6.5 | 0.070 | 0.1096 | 0.0 |
| 144 | 5.20 | 6.5 | 0.119 | 0.1604 | 0.0 |
| 145 | 5.29 | 6.5 | 0.211 | 0.1659 | 0.1 |
| 146 | 5.45 | 6.5 | 0.171 | 0.1429 | 0.1 |
| 147 | 5.48 | 6.5 | 0.201 | 0.1439 | 0.1 |
| 148 | 5.51 | 6.5 | 0.217 | 0.1513 | 0.1 |
| 149 | 5.57 | 6.5 | 0.229 | 0.1430 | 0.2 |
| 150 | 5.63 | 6.5 | 0.329 | 0.1643 | 0.3 |
| 151 | 5.69 | 6.5 | 0.270 | 0.1669 | 0.2 |
| 152 | 5.74 | 6.4 | 0.259 | 0.1531 | 0.2 |
| 153 | 5.78 | 6.4 | 0.209 | 0.1505 | 0.2 |
| 154 | 5.83 | 6.4 | 0.372 | 0.1358 | 0.6 |
| 155 | 5.90 | 6.4 | 0.419 | 0.1288 | 0.6 |
| 156 | 5.99 | 6.4 | 0.434 | 0.1139 | 0.8 |
| 157 | 6.06 | 6.4 | 0.242 | 0.1066 | 0.3 |
| 158 | 6.11 | 6.4 | 0.232 | 0.1179 | 0.2 |
| 159 | 6.17 | 6.4 | 0.312 | 0.1064 | 0.4 |
| 160 | 6.25 | 6.4 | 0.305 | 0.1087 | 0.3 |
| 161 | 6.30 | 6.4 | 0.275 | 0.1106 | 0.3 |
| 162 | 6.35 | 6.4 | 0.250 | 0.1067 | 0.3 |
| 163 | 6.39 | 6.3 | 0.198 | 0.0960 | 0.2 |
| 164 | 6.42 | 6.3 | 0.236 | 0.0918 | 0.3 |
| 165 | 6.46 | 6.3 | 0.238 | 0.0872 | 0.3 |
| 166 | 6.50 | 6.3 | 0.314 | 0.0853 | 0.5 |
| 167 | 6.54 | 6.3 | 0.373 | 0.0887 | 0.6 |
| 168 | 6.60 | 6.3 | 0.316 | 0.0920 | 0.4 |
| 169 | 6.66 | 6.3 | 0.331 | 0.0891 | 0.5 |
| 170 | 6.72 | 6.3 | 0.352 | 0.0988 | 0.6 |
| 171 | 6.77 | 6.3 | 0.288 | 0.0842 | 0.4 |
| 172 | 6.81 | 6.3 | 0.268 | 0.0860 | 0.4 |
| 173 | 6.87 | 6.3 | 0.351 | 0.0907 | 0.6 |
| 174 | 6.93 | 6.2 | 0.469 | 0.0942 | 1.1 |
| 175 | 7.02 | 6.2 | 0.672 | 0.0906 | 2.3 |
| 176 | 7.09 | 6.2 | 0.483 | 0.0871 | 1.3 |
| 177 | 7.17 | 6.2 | 0.388 | 0.0860 | 0.7 |
| 178 | 7.29 | 6.2 | 0.678 | 0.0923 | 2.1 |
| 179 | 7.40 | 6.2 | 0.123 | 0.1060 | 0.1 |
| 180 | 7.44 | 6.2 | 0.265 | 0.0969 | 0.5 |

The heat capacity comes to 1.21 MJ/(m³ K), and the last column to 0.115 W/(m K). The mean mode moves at 0.21 km/s and has a width of 0.11 THz, against a mean spacing between branches of 7.53/180 = 0.042 THz. Weighted by the particle conductivity, the median speed is 0.89 km/s, the median lifetime 6.1 ps and the median mean free path 4.2 nm.

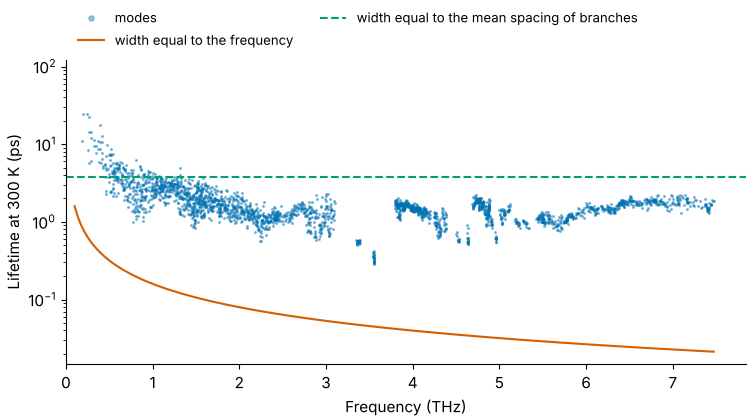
The lifetimes at 300 K of 2,500 modes of ordering F1-1, picked at random from the mesh's distinct wave vectors. Modes below the dashed line overlap their neighbours, as do some above it where branches crowd. Below the solid line a mode would hardly oscillate, and none of those drawn lies there.

#### The conductivity

Conductivities are in W/(m K). x, y and z are the Cartesian axes in which the conventional cell's unit vectors are a = (1.000, 0.000, 0.000), b = (0.250, 0.968, 0.000), c = (0.111, 0.127, 0.986).

| T (K) | xx | yy | zz | yz | xz | xy | Mean as particles | Mean between branches | Mean in total | Width ÷ frequency, capped at 100%, mean by heat capacity |
| --- | --- | --- | --- | --- | --- | --- | --- | --- | --- | --- |
| 50 | 0.595 | 0.706 | 0.743 | 0.118 | −0.042 | 0.202 | 0.614 | 0.067 | 0.681 | 0.8% |
| 100 | 0.378 | 0.444 | 0.477 | 0.101 | −0.024 | 0.135 | 0.318 | 0.115 | 0.433 | 1.6% |
| 150 | 0.316 | 0.366 | 0.396 | 0.092 | −0.019 | 0.114 | 0.221 | 0.139 | 0.359 | 2.3% |
| 200 | 0.285 | 0.326 | 0.355 | 0.086 | −0.017 | 0.103 | 0.169 | 0.152 | 0.322 | 3.0% |
| 300 | 0.254 | 0.284 | 0.311 | 0.079 | −0.015 | 0.091 | 0.115 | 0.168 | 0.283 | 4.4% |
| 400 | 0.240 | 0.264 | 0.290 | 0.074 | −0.014 | 0.085 | 0.087 | 0.178 | 0.265 | 5.8% |
| 500 | 0.233 | 0.253 | 0.278 | 0.071 | −0.014 | 0.081 | 0.070 | 0.185 | 0.255 | 7.3% |
| 600 | 0.230 | 0.246 | 0.270 | 0.068 | −0.014 | 0.079 | 0.058 | 0.190 | 0.249 | 8.7% |
| 750 | 0.228 | 0.240 | 0.264 | 0.065 | −0.014 | 0.076 | 0.047 | 0.197 | 0.244 | 10.9% |
| 900 | 0.228 | 0.238 | 0.260 | 0.063 | −0.013 | 0.073 | 0.039 | 0.203 | 0.242 | 13.1% |

At 300 K the principal values are 0.150, 0.301 and 0.399, and the terms between branches give 59% of the mean. From 300 to 600 K the mean goes as T to the power −0.19, where particles with a classical heat capacity would give −1. The value at 50 K hangs on few modes, and is the least sure.

With the heat capacity C, the mean conductivity gives the diffusivity κ/C, which sets how fast a change of temperature spreads, and the effusivity √(κC), which sets how much heat a surface takes up.

| T (K) | κ (W/(m K)) | C (MJ/(m³ K)) | Diffusivity (mm²/s) | Effusivity (W √s/(m² K)) |
| --- | --- | --- | --- | --- |
| 100 | 0.433 | 0.977 | 0.443 | 650 |
| 300 | 0.283 | 1.21 | 0.235 | 580 |
| 600 | 0.249 | 1.23 | 0.201 | 550 |

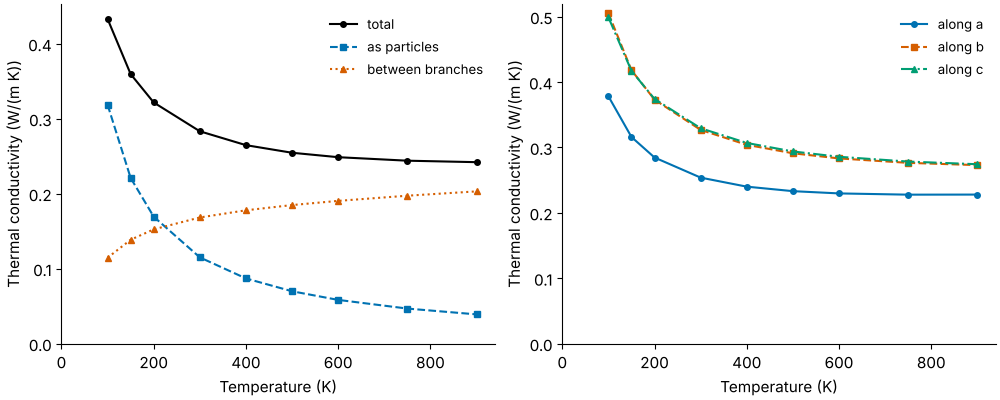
The lattice's thermal conductivity of ordering F1-1, from the first run (on a mesh, with Lorentzian lines), as the mean over directions with its two parts (left), and in total along the conventional cell's axes (right).

#### Which phonons carry it

| Frequency (THz) | Particle conductivity at 300 K (mW/(m K)) |
| --- | --- |
| 0.00 to 0.38 | 41.4 |
| 0.38 to 0.75 | 28.6 |
| 0.75 to 1.13 | 9.8 |
| 1.13 to 1.51 | 5.7 |
| 1.51 to 1.88 | 3.9 |
| 1.88 to 2.26 | 3.6 |
| 2.26 to 2.63 | 1.3 |
| 2.63 to 3.01 | 1.3 |
| 3.01 to 3.39 | 0.3 |
| 3.39 to 3.76 | 0.0 |
| 3.76 to 4.14 | 0.6 |
| 4.14 to 4.52 | 0.3 |
| 4.52 to 4.89 | 0.2 |
| 4.89 to 5.27 | 0.1 |
| 5.27 to 5.65 | 0.9 |
| 5.65 to 6.02 | 2.6 |
| 6.02 to 6.40 | 1.9 |
| 6.40 to 6.77 | 3.5 |
| 6.77 to 7.15 | 5.8 |
| 7.15 to 7.53 | 3.3 |

| Mean free path up to (nm) | Share of the particle conductivity |
| --- | --- |
| 0.12 | 0.4% |
| 0.24 | 2.1% |
| 0.48 | 8.4% |
| 0.96 | 22.0% |
| 1.9 | 38.0% |
| 3.9 | 48.7% |
| 7.7 | 55.5% |
| 15 | 68.0% |
| 31 | 94.2% |

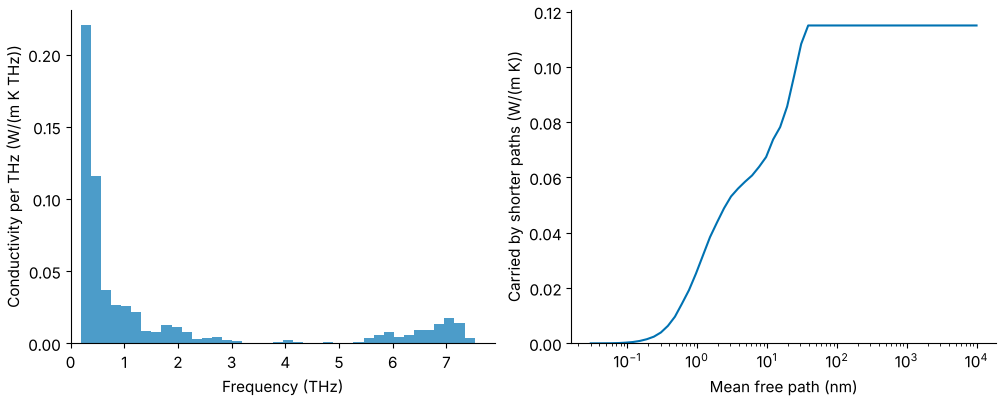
Which phonons of ordering F1-1 carry the particle part of the conductivity at 300 K, by frequency (left) and accumulated over mean free path (right). Half of it comes from under 0.5 THz, and half from paths shorter than 4.2 nm.

Walls a distance L apart add a rate of about v/L to each mode. This is the mean conductivity with them, taking the terms between branches as unchanged, beside that of an isotopically pure crystal.

| T (K) | Large crystal | L = 10 nm | L = 30 nm | L = 100 nm | L = 1,000 nm | No isotopes |
| --- | --- | --- | --- | --- | --- | --- |
| 100 | 0.433 | 0.248 | 0.305 | 0.364 | 0.422 | 0.435 |
| 300 | 0.283 | 0.241 | 0.259 | 0.273 | 0.282 | 0.284 |
| 600 | 0.249 | 0.233 | 0.241 | 0.246 | 0.248 | 0.249 |

#### Convergence

At 300 K, as means over directions in W/(m K):

| Run | Wave vectors | Range of the constants (Å) | As particles | Between branches | Total |
| --- | --- | --- | --- | --- | --- |
| Main | 60 | 6.76 | 0.115 | 0.168 | 0.283 |
| Coarser mesh | 36 | 6.76 | 0.104 | 0.169 | 0.273 |
| Coarser mesh and shorter range | 36 | 5.55 | 0.095 | 0.168 | 0.263 |

The runs' differences give an error bar on the mean at 300 K. Where the finer mesh gives more, what a mesh misses is taken to go as its spacing.

| Source | Arithmetic | Change (W/(m K)) |
| --- | --- | --- |
| Mesh, carried on to an endless one | (0.283 − 0.273)/(∛(60/36) − 1) | 0.054 |
| Range of the constants | 0.263 − 0.273 | −0.010 |

The root of the sum of their squares is 0.055 W/(m K).

A finite mesh misses the longest sound waves, and relaxation times treat collisions that keep the crystal momentum as if they resisted the flow. Both tend to make the value too low, and leaving out four-phonon scattering and defects makes it too high.

### Ordering F1-3

The structure (60 atoms in the primitive cell) is at rest in the potential, and its harmonic constants come from a supercell of 1200 atoms.

#### How anharmonic it is

Six supercells were drawn at each temperature from the harmonic phonons' own distribution of displacements, with zero-point motion and without modes under 0.3 THz. The measure is the rms of the force that the harmonic constants miss, over the rms of the whole force. The test's supercell is smaller than the phonons', and has harmonic constants of its own. Perturbation theory is taken here to be rough where that passes 0.4.

| T (K) | All atoms | K | Br | Y | Ag | Au |
| --- | --- | --- | --- | --- | --- | --- |
| 100 | 0.181 | 0.225 | 0.183 | 0.165 | 0.363 | 0.192 |
| 300 | 0.330 | 0.394 | 0.333 | 0.270 | 0.757 | 0.309 |
| 600 | 0.627 | 0.513 | 0.525 | 0.385 | 0.933 | 0.899 |

#### Third-order force constants

Each atom of the primitive cell was moved by ±0.03 Å along each axis, together with each atom within 6.97 Å of it, in a supercell of 180 atoms. That took 97,704 supercells. From the force F on a third atom, Φ = −[F(+,+) − F(+,−) − F(−,+) + F(−,−)]/(4h²), where h is the step. The constants were kept for the 57,942 ordered sets of three atoms, the first in the primitive cell, that all lie within that range of one another. They should not depend on the order of the three, and averaging over the orders changed them by 1.38%. They should also sum to zero over any one atom, since moving the whole crystal costs nothing. The cut-off breaks that rule slightly, and restoring it changed them by 0.76%.

#### Widths

A mode decays into two others, or merges with one, at a rate given by the golden rule, and its width is that rate over 2π. The sum runs over a mesh of 60 wave vectors, of which 31 are distinct, with tetrahedra for the conservation of energy. Natural isotopes add a width that doesn't depend on temperature. Widths here are full widths in THz, and a lifetime is τ = 1/(2π × width). These are the optical modes at Γ. The rule fails for a mode that is wider than its frequency, and overstates the isotopes' width in a flat branch. No separate long-range electric term is added to the phonons, so the splitting of longitudinal from transverse optical modes is missing at Γ and rough near it.

| Mode | THz | Width at 100 K | 300 K | 600 K | From isotopes | Lifetime at 300 K (ps) |
| --- | --- | --- | --- | --- | --- | --- |
| 4 | 0.35 | 0.0797 | 0.2417 | overdamped | 0.0000 | 0.658 |
| 5 | 0.45 | 0.0489 | 0.1486 | 0.2975 | 0.0000 | 1.07 |
| 6 | 0.54 | 0.0313 | 0.0950 | 0.1903 | 0.0000 | 1.67 |
| 7 | 0.59 | 0.0295 | 0.0902 | 0.1807 | 0.0000 | 1.76 |
| 8 | 0.65 | 0.0406 | 0.1242 | 0.2490 | 0.0001 | 1.28 |
| 9 | 0.68 | 0.0273 | 0.0839 | 0.1682 | 0.0000 | 1.90 |
| 10 | 0.69 | 0.0719 | 0.2197 | 0.4403 | 0.0000 | 0.724 |
| 11 | 0.74 | 0.0536 | 0.1625 | 0.3254 | 0.0000 | 0.979 |
| 12 | 0.78 | 0.0600 | 0.1842 | 0.3693 | 0.0001 | 0.863 |
| 13 | 0.80 | 0.0304 | 0.0933 | 0.1870 | 0.0000 | 1.70 |
| 14 | 0.82 | 0.0335 | 0.1036 | 0.2079 | 0.0001 | 1.54 |
| 15 | 0.86 | 0.0975 | 0.2955 | 0.5916 | 0.0001 | 0.539 |
| 16 | 0.90 | 0.0435 | 0.1327 | 0.2658 | 0.0000 | 1.20 |
| 17 | 0.92 | 0.1022 | 0.3114 | 0.6238 | 0.0001 | 0.511 |
| 18 | 0.94 | 0.0459 | 0.1402 | 0.2810 | 0.0001 | 1.13 |
| 19 | 0.98 | 0.0655 | 0.1993 | 0.3991 | 0.0001 | 0.798 |
| 20 | 1.00 | 0.0504 | 0.1537 | 0.3080 | 0.0001 | 1.03 |
| 21 | 1.05 | 0.0282 | 0.0868 | 0.1741 | 0.0001 | 1.83 |
| 22 | 1.07 | 0.0528 | 0.1603 | 0.3210 | 0.0000 | 0.993 |
| 23 | 1.10 | 0.0537 | 0.1635 | 0.3275 | 0.0001 | 0.973 |
| 24 | 1.12 | 0.0225 | 0.0697 | 0.1399 | 0.0001 | 2.28 |
| 25 | 1.13 | 0.0733 | 0.2225 | 0.4455 | 0.0001 | 0.715 |
| 26 | 1.16 | 0.0761 | 0.2305 | 0.4615 | 0.0001 | 0.690 |
| 27 | 1.19 | 0.0206 | 0.0646 | 0.1297 | 0.0002 | 2.46 |
| 28 | 1.24 | 0.0377 | 0.1157 | 0.2320 | 0.0003 | 1.37 |
| 29 | 1.26 | 0.0325 | 0.0997 | 0.1998 | 0.0002 | 1.59 |
| 30 | 1.29 | 0.0175 | 0.0552 | 0.1111 | 0.0001 | 2.88 |
| 31 | 1.30 | 0.0147 | 0.0466 | 0.0938 | 0.0001 | 3.41 |
| 32 | 1.33 | 0.0173 | 0.0540 | 0.1086 | 0.0002 | 2.93 |
| 33 | 1.33 | 0.0207 | 0.0651 | 0.1308 | 0.0001 | 2.44 |
| 34 | 1.35 | 0.0173 | 0.0553 | 0.1113 | 0.0003 | 2.87 |
| 35 | 1.38 | 0.0352 | 0.1086 | 0.2179 | 0.0003 | 1.46 |
| 36 | 1.40 | 0.0213 | 0.0673 | 0.1354 | 0.0002 | 2.36 |
| 37 | 1.41 | 0.0900 | 0.2719 | 0.5443 | 0.0001 | 0.585 |
| 38 | 1.42 | 0.0512 | 0.1566 | 0.3138 | 0.0002 | 1.02 |
| 39 | 1.43 | 0.0531 | 0.1619 | 0.3243 | 0.0002 | 0.982 |
| 40 | 1.45 | 0.0469 | 0.1438 | 0.2884 | 0.0003 | 1.10 |
| 41 | 1.45 | 0.0526 | 0.1609 | 0.3225 | 0.0002 | 0.988 |
| 42 | 1.46 | 0.0432 | 0.1327 | 0.2660 | 0.0002 | 1.20 |
| 43 | 1.48 | 0.0179 | 0.0563 | 0.1131 | 0.0002 | 2.82 |
| 44 | 1.50 | 0.0317 | 0.0973 | 0.1950 | 0.0003 | 1.63 |
| 45 | 1.54 | 0.0637 | 0.1924 | 0.3852 | 0.0003 | 0.826 |
| 46 | 1.55 | 0.0796 | 0.2409 | 0.4822 | 0.0009 | 0.658 |
| 47 | 1.56 | 0.0193 | 0.0615 | 0.1239 | 0.0004 | 2.57 |
| 48 | 1.58 | 0.0607 | 0.1846 | 0.3697 | 0.0006 | 0.859 |
| 49 | 1.61 | 0.0196 | 0.0610 | 0.1225 | 0.0003 | 2.60 |
| 50 | 1.62 | 0.0174 | 0.0547 | 0.1100 | 0.0006 | 2.88 |
| 51 | 1.63 | 0.0363 | 0.1114 | 0.2233 | 0.0002 | 1.43 |
| 52 | 1.64 | 0.0205 | 0.0636 | 0.1278 | 0.0003 | 2.49 |
| 53 | 1.66 | 0.0490 | 0.1520 | 0.3051 | 0.0007 | 1.04 |
| 54 | 1.69 | 0.0389 | 0.1190 | 0.2385 | 0.0003 | 1.33 |
| 55 | 1.71 | 0.0298 | 0.0924 | 0.1854 | 0.0005 | 1.71 |
| 56 | 1.72 | 0.0460 | 0.1416 | 0.2841 | 0.0006 | 1.12 |
| 57 | 1.77 | 0.0265 | 0.0826 | 0.1659 | 0.0003 | 1.92 |
| 58 | 1.79 | 0.0378 | 0.1161 | 0.2329 | 0.0005 | 1.36 |
| 59 | 1.83 | 0.0370 | 0.1143 | 0.2294 | 0.0005 | 1.39 |
| 60 | 1.88 | 0.0334 | 0.1033 | 0.2073 | 0.0004 | 1.53 |
| 61 | 1.90 | 0.0412 | 0.1265 | 0.2537 | 0.0002 | 1.26 |
| 62 | 1.94 | 0.0600 | 0.1835 | 0.3679 | 0.0002 | 0.866 |
| 63 | 1.98 | 0.0484 | 0.1496 | 0.3001 | 0.0003 | 1.06 |
| 64 | 2.05 | 0.0503 | 0.1542 | 0.3092 | 0.0001 | 1.03 |
| 65 | 2.07 | 0.0321 | 0.1005 | 0.2020 | 0.0003 | 1.58 |
| 66 | 2.10 | 0.0298 | 0.0928 | 0.1863 | 0.0002 | 1.71 |
| 67 | 2.13 | 0.0467 | 0.1445 | 0.2900 | 0.0007 | 1.10 |
| 68 | 2.16 | 0.0279 | 0.0869 | 0.1744 | 0.0009 | 1.81 |
| 69 | 2.20 | 0.0639 | 0.1968 | 0.3947 | 0.0004 | 0.807 |
| 70 | 2.21 | 0.0469 | 0.1474 | 0.2963 | 0.0003 | 1.08 |
| 71 | 2.24 | 0.0641 | 0.1969 | 0.3948 | 0.0011 | 0.804 |
| 72 | 2.28 | 0.0884 | 0.2701 | 0.5414 | 0.0021 | 0.585 |
| 73 | 2.31 | 0.0713 | 0.2168 | 0.4344 | 0.0012 | 0.730 |
| 74 | 2.35 | 0.0682 | 0.2118 | 0.4253 | 0.0004 | 0.750 |
| 75 | 2.39 | 0.0607 | 0.1878 | 0.3769 | 0.0000 | 0.847 |
| 76 | 2.41 | 0.0469 | 0.1453 | 0.2915 | 0.0008 | 1.09 |
| 77 | 2.43 | 0.0394 | 0.1234 | 0.2479 | 0.0007 | 1.28 |
| 78 | 2.45 | 0.0660 | 0.2021 | 0.4051 | 0.0006 | 0.785 |
| 79 | 2.53 | 0.0882 | 0.2691 | 0.5393 | 0.0026 | 0.586 |
| 80 | 2.58 | 0.1103 | 0.3356 | 0.6723 | 0.0017 | 0.472 |
| 81 | 2.62 | 0.0896 | 0.2728 | 0.5465 | 0.0013 | 0.581 |
| 82 | 2.66 | 0.0541 | 0.1662 | 0.3333 | 0.0002 | 0.957 |
| 83 | 2.67 | 0.0715 | 0.2182 | 0.4372 | 0.0003 | 0.728 |
| 84 | 2.72 | 0.0683 | 0.2088 | 0.4185 | 0.0028 | 0.752 |
| 85 | 2.79 | 0.0699 | 0.2132 | 0.4273 | 0.0003 | 0.746 |
| 86 | 2.82 | 0.0477 | 0.1457 | 0.2920 | 0.0011 | 1.08 |
| 87 | 2.86 | 0.1245 | 0.3768 | 0.7544 | 0.0027 | 0.419 |
| 88 | 2.88 | 0.0625 | 0.1914 | 0.3837 | 0.0007 | 0.828 |
| 89 | 2.94 | 0.0354 | 0.1082 | 0.2169 | 0.0001 | 1.47 |
| 90 | 2.96 | 0.0810 | 0.2431 | 0.4864 | 0.0027 | 0.647 |
| 91 | 3.01 | 0.0327 | 0.1001 | 0.2006 | 0.0006 | 1.58 |
| 92 | 3.03 | 0.0246 | 0.0758 | 0.1521 | 0.0011 | 2.07 |
| 93 | 3.05 | 0.0250 | 0.0766 | 0.1535 | 0.0022 | 2.02 |
| 94 | 3.06 | 0.0322 | 0.0989 | 0.1983 | 0.0023 | 1.57 |
| 95 | 3.18 | 0.1885 | 0.5573 | 1.1133 | 0.0000 | 0.286 |
| 96 | 3.45 | 0.1707 | 0.5018 | 1.0018 | 0.0026 | 0.316 |
| 97 | 3.58 | 0.0798 | 0.2543 | 0.5123 | 0.0016 | 0.622 |
| 98 | 3.69 | 0.0791 | 0.2433 | 0.4881 | 0.0000 | 0.654 |
| 99 | 3.78 | 0.0495 | 0.1576 | 0.3175 | 0.0082 | 0.960 |
| 100 | 3.79 | 0.0424 | 0.1334 | 0.2683 | 0.0259 | 0.999 |
| 101 | 3.81 | 0.0281 | 0.0855 | 0.1714 | 0.0437 | 1.23 |
| 102 | 3.83 | 0.0307 | 0.0945 | 0.1896 | 0.0400 | 1.18 |
| 103 | 3.84 | 0.0359 | 0.1102 | 0.2211 | 0.0037 | 1.40 |
| 104 | 3.88 | 0.0316 | 0.0965 | 0.1935 | 0.0056 | 1.56 |
| 105 | 3.89 | 0.0339 | 0.1035 | 0.2076 | 0.0016 | 1.51 |
| 106 | 3.92 | 0.0309 | 0.0951 | 0.1909 | 0.0086 | 1.53 |
| 107 | 3.93 | 0.0353 | 0.1071 | 0.2146 | 0.0057 | 1.41 |
| 108 | 3.95 | 0.0351 | 0.1082 | 0.2171 | 0.0121 | 1.32 |
| 109 | 3.97 | 0.0362 | 0.1107 | 0.2220 | 0.0016 | 1.42 |
| 110 | 3.99 | 0.0486 | 0.1461 | 0.2925 | 0.0003 | 1.09 |
| 111 | 4.00 | 0.0368 | 0.1118 | 0.2240 | 0.0064 | 1.35 |
| 112 | 4.01 | 0.0400 | 0.1210 | 0.2424 | 0.0056 | 1.26 |
| 113 | 4.05 | 0.0602 | 0.1788 | 0.3575 | 0.0059 | 0.862 |
| 114 | 4.06 | 0.0528 | 0.1573 | 0.3146 | 0.0044 | 0.984 |
| 115 | 4.09 | 0.0427 | 0.1294 | 0.2593 | 0.0053 | 1.18 |
| 116 | 4.12 | 0.0394 | 0.1193 | 0.2389 | 0.0008 | 1.33 |
| 117 | 4.14 | 0.0442 | 0.1344 | 0.2692 | 0.0052 | 1.14 |
| 118 | 4.16 | 0.0418 | 0.1267 | 0.2538 | 0.0043 | 1.21 |
| 119 | 4.19 | 0.0682 | 0.2002 | 0.3998 | 0.0043 | 0.778 |
| 120 | 4.22 | 0.0595 | 0.1755 | 0.3507 | 0.0044 | 0.884 |
| 121 | 4.25 | 0.0763 | 0.2241 | 0.4476 | 0.0038 | 0.698 |
| 122 | 4.28 | 0.0408 | 0.1247 | 0.2500 | 0.0064 | 1.21 |
| 123 | 4.31 | 0.0478 | 0.1433 | 0.2867 | 0.0109 | 1.03 |
| 124 | 4.34 | 0.0543 | 0.1612 | 0.3221 | 0.0094 | 0.933 |
| 125 | 4.62 | 0.0941 | 0.2698 | 0.5372 | 0.1073 | 0.422 |
| 126 | 4.65 | 0.0232 | 0.0688 | 0.1376 | 0.0005 | 2.30 |
| 127 | 4.72 | 0.0329 | 0.0958 | 0.1911 | 0.0338 | 1.23 |
| 128 | 4.73 | 0.0247 | 0.0728 | 0.1455 | 0.0000 | 2.19 |
| 129 | 4.76 | 0.0282 | 0.0836 | 0.1671 | 0.0036 | 1.83 |
| 130 | 4.77 | 0.0578 | 0.1665 | 0.3317 | 0.0261 | 0.826 |
| 131 | 4.79 | 0.0254 | 0.0748 | 0.1493 | 0.0272 | 1.56 |
| 132 | 4.80 | 0.0242 | 0.0714 | 0.1426 | 0.0149 | 1.84 |
| 133 | 4.82 | 0.0400 | 0.1156 | 0.2305 | 0.0115 | 1.25 |
| 134 | 4.83 | 0.0337 | 0.0985 | 0.1967 | 0.0137 | 1.42 |
| 135 | 4.85 | 0.0298 | 0.0868 | 0.1733 | 0.0368 | 1.29 |
| 136 | 4.86 | 0.0381 | 0.1116 | 0.2227 | 0.0513 | 0.977 |
| 137 | 4.87 | 0.0302 | 0.0887 | 0.1770 | 0.0000 | 1.79 |
| 138 | 4.90 | 0.0432 | 0.1250 | 0.2492 | 0.0031 | 1.24 |
| 139 | 4.94 | 0.0614 | 0.1760 | 0.3505 | 0.0095 | 0.858 |
| 140 | 4.98 | 0.0306 | 0.0919 | 0.1839 | 0.0242 | 1.37 |
| 141 | 5.02 | 0.0424 | 0.1247 | 0.2490 | 0.0015 | 1.26 |
| 142 | 5.06 | 0.0313 | 0.0947 | 0.1897 | 0.0196 | 1.39 |
| 143 | 5.15 | 0.0526 | 0.1524 | 0.3039 | 0.0000 | 1.04 |
| 144 | 5.29 | 0.0558 | 0.1612 | 0.3213 | 0.0000 | 0.987 |
| 145 | 5.32 | 0.0525 | 0.1538 | 0.3070 | 0.0001 | 1.03 |
| 146 | 5.36 | 0.0559 | 0.1617 | 0.3223 | 0.0023 | 0.971 |
| 147 | 5.44 | 0.0541 | 0.1560 | 0.3108 | 0.0003 | 1.02 |
| 148 | 5.48 | 0.0541 | 0.1546 | 0.3078 | 0.0012 | 1.02 |
| 149 | 5.53 | 0.0530 | 0.1530 | 0.3050 | 0.0009 | 1.03 |
| 150 | 5.56 | 0.0510 | 0.1465 | 0.2918 | 0.0006 | 1.08 |
| 151 | 5.63 | 0.0723 | 0.2036 | 0.4046 | 0.0002 | 0.781 |
| 152 | 5.69 | 0.0599 | 0.1698 | 0.3377 | 0.0006 | 0.934 |
| 153 | 5.73 | 0.0519 | 0.1471 | 0.2925 | 0.0007 | 1.08 |
| 154 | 5.79 | 0.0529 | 0.1504 | 0.2992 | 0.0005 | 1.05 |
| 155 | 5.89 | 0.0461 | 0.1311 | 0.2608 | 0.0009 | 1.21 |
| 156 | 5.92 | 0.0461 | 0.1308 | 0.2603 | 0.0004 | 1.21 |
| 157 | 5.98 | 0.0404 | 0.1144 | 0.2275 | 0.0013 | 1.38 |
| 158 | 6.07 | 0.0346 | 0.1041 | 0.2084 | 0.0221 | 1.26 |
| 159 | 6.15 | 0.0334 | 0.0950 | 0.1890 | 0.0230 | 1.35 |
| 160 | 6.21 | 0.0405 | 0.1130 | 0.2244 | 0.0007 | 1.40 |
| 161 | 6.30 | 0.0418 | 0.1156 | 0.2292 | 0.0013 | 1.36 |
| 162 | 6.37 | 0.0387 | 0.1069 | 0.2121 | 0.0002 | 1.49 |
| 163 | 6.39 | 0.0345 | 0.0952 | 0.1886 | 0.0007 | 1.66 |
| 164 | 6.45 | 0.0387 | 0.1062 | 0.2104 | 0.0010 | 1.49 |
| 165 | 6.49 | 0.0393 | 0.1072 | 0.2124 | 0.0009 | 1.47 |
| 166 | 6.51 | 0.0335 | 0.0912 | 0.1804 | 0.0011 | 1.73 |
| 167 | 6.54 | 0.0321 | 0.0877 | 0.1736 | 0.0007 | 1.80 |
| 168 | 6.61 | 0.0375 | 0.1032 | 0.2046 | 0.0006 | 1.53 |
| 169 | 6.64 | 0.0331 | 0.0897 | 0.1775 | 0.0003 | 1.77 |
| 170 | 6.66 | 0.0364 | 0.0992 | 0.1965 | 0.0005 | 1.60 |
| 171 | 6.69 | 0.0372 | 0.1006 | 0.1990 | 0.0003 | 1.58 |
| 172 | 6.73 | 0.0345 | 0.0940 | 0.1861 | 0.0007 | 1.68 |
| 173 | 6.83 | 0.0330 | 0.0896 | 0.1773 | 0.0007 | 1.76 |
| 174 | 6.87 | 0.0317 | 0.0859 | 0.1699 | 0.0004 | 1.84 |
| 175 | 6.91 | 0.0308 | 0.0831 | 0.1643 | 0.0005 | 1.90 |
| 176 | 7.04 | 0.0324 | 0.0867 | 0.1714 | 0.0009 | 1.82 |
| 177 | 7.13 | 0.0288 | 0.0770 | 0.1522 | 0.0006 | 2.05 |
| 178 | 7.26 | 0.0292 | 0.0775 | 0.1530 | 0.0004 | 2.04 |
| 179 | 7.35 | 0.0218 | 0.0583 | 0.1150 | 0.0108 | 2.30 |
| 180 | 7.44 | 0.0337 | 0.0901 | 0.1780 | 0.0183 | 1.47 |

Over the whole mesh at 300 K, with the branches numbered by frequency and the means weighted by heat capacity:

| Branch | Mean THz | Heat capacity (kJ/(m³ K)) | Mean speed (km/s) | Mean width (THz) | Particle conductivity (mW/(m K)) |
| --- | --- | --- | --- | --- | --- |
| 1 | 0.28 | 6.8 | 0.495 | 0.1543 | 3.7 |
| 2 | 0.37 | 6.8 | 0.721 | 0.0805 | 6.6 |
| 3 | 0.43 | 6.8 | 0.624 | 0.1089 | 2.4 |
| 4 | 0.49 | 6.9 | 0.575 | 0.1122 | 2.3 |
| 5 | 0.54 | 6.9 | 0.441 | 0.1356 | 1.0 |
| 6 | 0.58 | 6.9 | 0.391 | 0.1442 | 1.6 |
| 7 | 0.62 | 6.9 | 0.286 | 0.1187 | 0.5 |
| 8 | 0.65 | 6.9 | 0.229 | 0.1420 | 0.3 |
| 9 | 0.67 | 6.9 | 0.185 | 0.1337 | 0.2 |
| 10 | 0.71 | 6.9 | 0.269 | 0.1519 | 0.3 |
| 11 | 0.74 | 6.9 | 0.211 | 0.1410 | 0.2 |
| 12 | 0.77 | 6.9 | 0.212 | 0.1683 | 0.2 |
| 13 | 0.79 | 6.9 | 0.210 | 0.1760 | 0.1 |
| 14 | 0.82 | 6.9 | 0.235 | 0.1258 | 0.2 |
| 15 | 0.85 | 6.9 | 0.228 | 0.1567 | 0.2 |
| 16 | 0.88 | 6.9 | 0.174 | 0.1592 | 0.1 |
| 17 | 0.91 | 6.9 | 0.203 | 0.1242 | 0.2 |
| 18 | 0.94 | 6.9 | 0.184 | 0.1398 | 0.1 |
| 19 | 0.96 | 6.9 | 0.196 | 0.1456 | 0.1 |
| 20 | 0.98 | 6.9 | 0.180 | 0.1188 | 0.2 |
| 21 | 1.01 | 6.9 | 0.231 | 0.1148 | 0.2 |
| 22 | 1.03 | 6.9 | 0.193 | 0.1199 | 0.2 |
| 23 | 1.05 | 6.9 | 0.234 | 0.0919 | 0.3 |
| 24 | 1.08 | 6.9 | 0.236 | 0.0978 | 0.3 |
| 25 | 1.11 | 6.9 | 0.238 | 0.1292 | 0.2 |
| 26 | 1.13 | 6.9 | 0.265 | 0.1277 | 0.3 |
| 27 | 1.17 | 6.9 | 0.230 | 0.1115 | 0.3 |
| 28 | 1.20 | 6.9 | 0.279 | 0.1165 | 0.4 |
| 29 | 1.22 | 6.9 | 0.275 | 0.1001 | 0.4 |
| 30 | 1.25 | 6.9 | 0.228 | 0.1014 | 0.2 |
| 31 | 1.27 | 6.9 | 0.262 | 0.1030 | 0.4 |
| 32 | 1.29 | 6.9 | 0.198 | 0.0977 | 0.2 |
| 33 | 1.32 | 6.9 | 0.154 | 0.1132 | 0.1 |
| 34 | 1.34 | 6.9 | 0.138 | 0.1101 | 0.1 |
| 35 | 1.35 | 6.9 | 0.166 | 0.1293 | 0.1 |
| 36 | 1.38 | 6.9 | 0.163 | 0.1415 | 0.1 |
| 37 | 1.39 | 6.9 | 0.151 | 0.1327 | 0.1 |
| 38 | 1.41 | 6.9 | 0.118 | 0.1265 | 0.1 |
| 39 | 1.43 | 6.9 | 0.145 | 0.1500 | 0.1 |
| 40 | 1.45 | 6.9 | 0.132 | 0.1508 | 0.1 |
| 41 | 1.46 | 6.9 | 0.136 | 0.1324 | 0.1 |
| 42 | 1.48 | 6.9 | 0.143 | 0.1791 | 0.1 |
| 43 | 1.50 | 6.9 | 0.123 | 0.1462 | 0.1 |
| 44 | 1.52 | 6.9 | 0.122 | 0.1497 | 0.1 |
| 45 | 1.53 | 6.9 | 0.111 | 0.1296 | 0.0 |
| 46 | 1.55 | 6.9 | 0.119 | 0.1306 | 0.1 |
| 47 | 1.56 | 6.9 | 0.096 | 0.1555 | 0.0 |
| 48 | 1.58 | 6.9 | 0.108 | 0.1395 | 0.0 |
| 49 | 1.60 | 6.9 | 0.146 | 0.1274 | 0.1 |
| 50 | 1.62 | 6.9 | 0.117 | 0.1311 | 0.1 |
| 51 | 1.64 | 6.9 | 0.133 | 0.1390 | 0.1 |
| 52 | 1.67 | 6.9 | 0.202 | 0.1457 | 0.2 |
| 53 | 1.69 | 6.9 | 0.241 | 0.1317 | 0.2 |
| 54 | 1.72 | 6.9 | 0.254 | 0.1351 | 0.2 |
| 55 | 1.74 | 6.9 | 0.242 | 0.1218 | 0.3 |
| 56 | 1.76 | 6.9 | 0.260 | 0.1162 | 0.4 |
| 57 | 1.80 | 6.9 | 0.184 | 0.1154 | 0.1 |
| 58 | 1.82 | 6.9 | 0.245 | 0.1128 | 0.3 |
| 59 | 1.85 | 6.9 | 0.190 | 0.1043 | 0.2 |
| 60 | 1.88 | 6.9 | 0.247 | 0.1119 | 0.3 |
| 61 | 1.92 | 6.9 | 0.199 | 0.1192 | 0.2 |
| 62 | 1.95 | 6.9 | 0.249 | 0.1062 | 0.3 |
| 63 | 1.99 | 6.9 | 0.225 | 0.1180 | 0.3 |
| 64 | 2.03 | 6.9 | 0.146 | 0.1242 | 0.1 |
| 65 | 2.06 | 6.9 | 0.195 | 0.1179 | 0.2 |
| 66 | 2.09 | 6.9 | 0.210 | 0.1226 | 0.2 |
| 67 | 2.13 | 6.8 | 0.191 | 0.1495 | 0.1 |
| 68 | 2.16 | 6.8 | 0.164 | 0.1806 | 0.1 |
| 69 | 2.19 | 6.8 | 0.143 | 0.1526 | 0.1 |
| 70 | 2.21 | 6.8 | 0.141 | 0.1863 | 0.0 |
| 71 | 2.25 | 6.8 | 0.129 | 0.1753 | 0.0 |
| 72 | 2.27 | 6.8 | 0.173 | 0.1958 | 0.1 |
| 73 | 2.31 | 6.8 | 0.163 | 0.1849 | 0.1 |
| 74 | 2.34 | 6.8 | 0.121 | 0.1848 | 0.0 |
| 75 | 2.37 | 6.8 | 0.126 | 0.1610 | 0.0 |
| 76 | 2.41 | 6.8 | 0.159 | 0.1784 | 0.1 |
| 77 | 2.45 | 6.8 | 0.189 | 0.1679 | 0.1 |
| 78 | 2.49 | 6.8 | 0.220 | 0.2209 | 0.1 |
| 79 | 2.53 | 6.8 | 0.119 | 0.2410 | 0.0 |
| 80 | 2.57 | 6.8 | 0.178 | 0.2985 | 0.0 |
| 81 | 2.62 | 6.8 | 0.142 | 0.2443 | 0.1 |
| 82 | 2.65 | 6.8 | 0.139 | 0.2228 | 0.0 |
| 83 | 2.68 | 6.8 | 0.116 | 0.2266 | 0.0 |
| 84 | 2.72 | 6.8 | 0.133 | 0.2068 | 0.1 |
| 85 | 2.77 | 6.8 | 0.232 | 0.1761 | 0.2 |
| 86 | 2.82 | 6.8 | 0.181 | 0.2352 | 0.1 |
| 87 | 2.86 | 6.8 | 0.144 | 0.2768 | 0.0 |
| 88 | 2.89 | 6.8 | 0.134 | 0.2361 | 0.0 |
| 89 | 2.92 | 6.8 | 0.118 | 0.1704 | 0.0 |
| 90 | 2.96 | 6.8 | 0.100 | 0.1569 | 0.0 |
| 91 | 3.01 | 6.8 | 0.102 | 0.1087 | 0.1 |
| 92 | 3.03 | 6.8 | 0.098 | 0.0986 | 0.1 |
| 93 | 3.05 | 6.8 | 0.092 | 0.0969 | 0.0 |
| 94 | 3.07 | 6.8 | 0.125 | 0.0990 | 0.1 |
| 95 | 3.20 | 6.8 | 0.055 | 0.5517 | 0.0 |
| 96 | 3.46 | 6.7 | 0.034 | 0.5812 | 0.0 |
| 97 | 3.59 | 6.7 | 0.026 | 0.2916 | 0.0 |
| 98 | 3.70 | 6.7 | 0.028 | 0.3123 | 0.0 |
| 99 | 3.78 | 6.7 | 0.033 | 0.1294 | 0.0 |
| 100 | 3.79 | 6.7 | 0.034 | 0.1632 | 0.0 |
| 101 | 3.81 | 6.7 | 0.032 | 0.1354 | 0.0 |
| 102 | 3.83 | 6.7 | 0.026 | 0.1432 | 0.0 |
| 103 | 3.85 | 6.7 | 0.044 | 0.1131 | 0.0 |
| 104 | 3.88 | 6.7 | 0.054 | 0.1072 | 0.0 |
| 105 | 3.90 | 6.7 | 0.049 | 0.1112 | 0.0 |
| 106 | 3.92 | 6.7 | 0.060 | 0.1127 | 0.0 |
| 107 | 3.93 | 6.7 | 0.081 | 0.1108 | 0.0 |
| 108 | 3.95 | 6.7 | 0.064 | 0.1230 | 0.0 |
| 109 | 3.98 | 6.7 | 0.065 | 0.1234 | 0.0 |
| 110 | 4.00 | 6.7 | 0.059 | 0.1257 | 0.0 |
| 111 | 4.01 | 6.7 | 0.056 | 0.1248 | 0.0 |
| 112 | 4.03 | 6.7 | 0.057 | 0.1476 | 0.0 |
| 113 | 4.05 | 6.7 | 0.055 | 0.1486 | 0.0 |
| 114 | 4.07 | 6.7 | 0.058 | 0.1423 | 0.0 |
| 115 | 4.09 | 6.7 | 0.080 | 0.1570 | 0.0 |
| 116 | 4.11 | 6.7 | 0.075 | 0.1480 | 0.0 |
| 117 | 4.13 | 6.7 | 0.091 | 0.1585 | 0.0 |
| 118 | 4.16 | 6.7 | 0.065 | 0.1573 | 0.0 |
| 119 | 4.19 | 6.7 | 0.103 | 0.1717 | 0.0 |
| 120 | 4.23 | 6.7 | 0.089 | 0.1571 | 0.0 |
| 121 | 4.26 | 6.7 | 0.079 | 0.1758 | 0.0 |
| 122 | 4.28 | 6.7 | 0.105 | 0.1766 | 0.0 |
| 123 | 4.31 | 6.6 | 0.076 | 0.1829 | 0.0 |
| 124 | 4.34 | 6.6 | 0.089 | 0.1539 | 0.0 |
| 125 | 4.62 | 6.6 | 0.039 | 0.3374 | 0.0 |
| 126 | 4.66 | 6.6 | 0.041 | 0.1242 | 0.0 |
| 127 | 4.72 | 6.6 | 0.024 | 0.1153 | 0.0 |
| 128 | 4.74 | 6.6 | 0.048 | 0.1046 | 0.0 |
| 129 | 4.75 | 6.6 | 0.031 | 0.1300 | 0.0 |
| 130 | 4.77 | 6.6 | 0.052 | 0.1351 | 0.0 |
| 131 | 4.79 | 6.6 | 0.047 | 0.1140 | 0.0 |
| 132 | 4.80 | 6.6 | 0.047 | 0.0967 | 0.0 |
| 133 | 4.82 | 6.6 | 0.060 | 0.1124 | 0.0 |
| 134 | 4.84 | 6.6 | 0.050 | 0.1223 | 0.0 |
| 135 | 4.85 | 6.6 | 0.045 | 0.1186 | 0.0 |
| 136 | 4.86 | 6.6 | 0.028 | 0.1307 | 0.0 |
| 137 | 4.88 | 6.6 | 0.046 | 0.1172 | 0.0 |
| 138 | 4.89 | 6.6 | 0.062 | 0.1237 | 0.0 |
| 139 | 4.94 | 6.6 | 0.055 | 0.2297 | 0.0 |
| 140 | 4.98 | 6.6 | 0.056 | 0.1213 | 0.0 |
| 141 | 5.04 | 6.6 | 0.117 | 0.1391 | 0.0 |
| 142 | 5.07 | 6.5 | 0.068 | 0.1141 | 0.0 |
| 143 | 5.14 | 6.5 | 0.089 | 0.1852 | 0.0 |
| 144 | 5.26 | 6.5 | 0.092 | 0.1732 | 0.0 |
| 145 | 5.35 | 6.5 | 0.159 | 0.1605 | 0.1 |
| 146 | 5.39 | 6.5 | 0.112 | 0.1732 | 0.0 |
| 147 | 5.47 | 6.5 | 0.207 | 0.1605 | 0.1 |
| 148 | 5.51 | 6.5 | 0.185 | 0.1564 | 0.1 |
| 149 | 5.55 | 6.5 | 0.234 | 0.1623 | 0.1 |
| 150 | 5.60 | 6.5 | 0.200 | 0.1628 | 0.1 |
| 151 | 5.66 | 6.5 | 0.188 | 0.1687 | 0.1 |
| 152 | 5.71 | 6.5 | 0.224 | 0.1551 | 0.2 |
| 153 | 5.76 | 6.4 | 0.217 | 0.1512 | 0.1 |
| 154 | 5.82 | 6.4 | 0.307 | 0.1406 | 0.4 |
| 155 | 5.90 | 6.4 | 0.273 | 0.1282 | 0.3 |
| 156 | 5.97 | 6.4 | 0.296 | 0.1225 | 0.3 |
| 157 | 6.03 | 6.4 | 0.247 | 0.1184 | 0.2 |
| 158 | 6.08 | 6.4 | 0.201 | 0.1192 | 0.1 |
| 159 | 6.14 | 6.4 | 0.225 | 0.1166 | 0.2 |
| 160 | 6.23 | 6.4 | 0.236 | 0.1242 | 0.2 |
| 161 | 6.29 | 6.4 | 0.227 | 0.1177 | 0.2 |
| 162 | 6.33 | 6.4 | 0.236 | 0.1147 | 0.2 |
| 163 | 6.39 | 6.3 | 0.188 | 0.1034 | 0.2 |
| 164 | 6.44 | 6.3 | 0.168 | 0.1009 | 0.1 |
| 165 | 6.47 | 6.3 | 0.196 | 0.1005 | 0.2 |
| 166 | 6.51 | 6.3 | 0.255 | 0.0968 | 0.3 |
| 167 | 6.56 | 6.3 | 0.266 | 0.0950 | 0.3 |
| 168 | 6.61 | 6.3 | 0.274 | 0.0907 | 0.3 |
| 169 | 6.66 | 6.3 | 0.240 | 0.0965 | 0.2 |
| 170 | 6.71 | 6.3 | 0.276 | 0.0937 | 0.3 |
| 171 | 6.77 | 6.3 | 0.289 | 0.0895 | 0.4 |
| 172 | 6.82 | 6.3 | 0.243 | 0.0889 | 0.4 |
| 173 | 6.88 | 6.3 | 0.334 | 0.0945 | 0.5 |
| 174 | 6.95 | 6.2 | 0.392 | 0.1010 | 0.6 |
| 175 | 7.02 | 6.2 | 0.362 | 0.0916 | 0.7 |
| 176 | 7.11 | 6.2 | 0.430 | 0.0891 | 0.9 |
| 177 | 7.20 | 6.2 | 0.431 | 0.0876 | 1.0 |
| 178 | 7.32 | 6.2 | 0.326 | 0.1085 | 0.6 |
| 179 | 7.39 | 6.2 | 0.236 | 0.1600 | 0.2 |
| 180 | 7.47 | 6.1 | 0.242 | 0.1008 | 0.3 |

The heat capacity comes to 1.21 MJ/(m³ K), and the last column to 0.0416 W/(m K). The mean mode moves at 0.17 km/s and has a width of 0.15 THz, against a mean spacing between branches of 7.54/180 = 0.042 THz. Weighted by the particle conductivity, the median speed is 0.56 km/s, the median lifetime 1.8 ps and the median mean free path 0.97 nm.

#### The conductivity

Conductivities are in W/(m K). x, y and z are the Cartesian axes in which the conventional cell's unit vectors are a = (1.000, 0.000, −0.001), b = (0.246, 0.969, −0.001), c = (0.111, 0.121, 0.986).

| T (K) | xx | yy | zz | yz | xz | xy | Mean as particles | Mean between branches | Mean in total | Width ÷ frequency, capped at 100%, mean by heat capacity |
| --- | --- | --- | --- | --- | --- | --- | --- | --- | --- | --- |
| 50 | 0.238 | 0.279 | 0.286 | 0.079 | −0.010 | 0.102 | 0.184 | 0.083 | 0.268 | 1.6% |
| 100 | 0.214 | 0.247 | 0.262 | 0.081 | −0.009 | 0.088 | 0.106 | 0.135 | 0.241 | 2.7% |
| 150 | 0.212 | 0.241 | 0.256 | 0.079 | −0.010 | 0.083 | 0.077 | 0.159 | 0.236 | 3.7% |
| 200 | 0.210 | 0.236 | 0.252 | 0.077 | −0.010 | 0.079 | 0.060 | 0.173 | 0.233 | 4.9% |
| 300 | 0.209 | 0.229 | 0.247 | 0.072 | −0.011 | 0.075 | 0.042 | 0.187 | 0.228 | 7.2% |
| 400 | 0.209 | 0.226 | 0.244 | 0.068 | −0.012 | 0.072 | 0.032 | 0.195 | 0.227 | 9.5% |
| 500 | 0.211 | 0.225 | 0.243 | 0.065 | −0.012 | 0.070 | 0.025 | 0.201 | 0.227 | 11.8% |
| 600 | 0.213 | 0.226 | 0.243 | 0.062 | −0.012 | 0.068 | 0.021 | 0.206 | 0.227 | 14.0% |
| 750 | 0.217 | 0.227 | 0.245 | 0.059 | −0.012 | 0.066 | 0.017 | 0.213 | 0.230 | 17.3% |
| 900 | 0.222 | 0.230 | 0.247 | 0.056 | −0.012 | 0.064 | 0.014 | 0.219 | 0.233 | 20.6% |

At 300 K the principal values are 0.117, 0.240 and 0.329, and the terms between branches give 82% of the mean. From 300 to 600 K the mean goes as T to the power −0.01, where particles with a classical heat capacity would give −1. The value at 50 K hangs on few modes, and is the least sure.

With the heat capacity C, the mean conductivity gives the diffusivity κ/C, which sets how fast a change of temperature spreads, and the effusivity √(κC), which sets how much heat a surface takes up.

| T (K) | κ (W/(m K)) | C (MJ/(m³ K)) | Diffusivity (mm²/s) | Effusivity (W √s/(m² K)) |
| --- | --- | --- | --- | --- |
| 100 | 0.241 | 0.977 | 0.247 | 490 |
| 300 | 0.228 | 1.21 | 0.189 | 520 |
| 600 | 0.227 | 1.23 | 0.184 | 530 |

#### Which phonons carry it

| Frequency (THz) | Particle conductivity at 300 K (mW/(m K)) |
| --- | --- |
| 0.00 to 0.38 | 9.1 |
| 0.38 to 0.75 | 9.9 |
| 0.75 to 1.13 | 2.9 |
| 1.13 to 1.50 | 3.0 |
| 1.50 to 1.88 | 2.4 |
| 1.88 to 2.26 | 1.6 |
| 2.26 to 2.63 | 0.6 |
| 2.63 to 3.01 | 0.6 |
| 3.01 to 3.39 | 0.2 |
| 3.39 to 3.76 | 0.0 |
| 3.76 to 4.14 | 0.2 |
| 4.14 to 4.51 | 0.1 |
| 4.51 to 4.89 | 0.1 |
| 4.89 to 5.27 | 0.1 |
| 5.27 to 5.64 | 0.6 |
| 5.64 to 6.02 | 1.4 |
| 6.02 to 6.39 | 1.1 |
| 6.39 to 6.77 | 2.0 |
| 6.77 to 7.15 | 3.4 |
| 7.15 to 7.52 | 2.0 |

| Mean free path up to (nm) | Share of the particle conductivity |
| --- | --- |
| 0.060 | 0.3% |
| 0.12 | 2.0% |
| 0.24 | 8.4% |
| 0.48 | 25.8% |
| 0.96 | 49.7% |
| 1.9 | 64.5% |
| 3.9 | 77.6% |
| 7.7 | 85.3% |
| 15 | 94.8% |

Walls a distance L apart add a rate of about v/L to each mode. This is the mean conductivity with them, taking the terms between branches as unchanged, beside that of an isotopically pure crystal.

| T (K) | Large crystal | L = 10 nm | L = 30 nm | L = 100 nm | L = 1,000 nm | No isotopes |
| --- | --- | --- | --- | --- | --- | --- |
| 100 | 0.241 | 0.203 | 0.220 | 0.232 | 0.240 | 0.242 |
| 300 | 0.228 | 0.221 | 0.225 | 0.227 | 0.228 | 0.229 |
| 600 | 0.227 | 0.225 | 0.226 | 0.227 | 0.227 | 0.227 |

#### Convergence

At 300 K, as means over directions in W/(m K):

| Run | Wave vectors | Range of the constants (Å) | As particles | Between branches | Total |
| --- | --- | --- | --- | --- | --- |
| Main | 60 | 6.97 | 0.042 | 0.187 | 0.228 |
| Coarser mesh | 24 | 6.97 | 0.036 | 0.186 | 0.222 |
| Coarser mesh and shorter range | 24 | 5.71 | 0.034 | 0.186 | 0.220 |

The runs' differences give an error bar on the mean at 300 K. Where the finer mesh gives more, what a mesh misses is taken to go as its spacing.

| Source | Arithmetic | Change (W/(m K)) |
| --- | --- | --- |
| Mesh, carried on to an endless one | (0.228 − 0.222)/(∛(60/24) − 1) | 0.017 |
| Range of the constants | 0.220 − 0.222 | −0.002 |

The root of the sum of their squares is 0.017 W/(m K).

A finite mesh misses the longest sound waves, and relaxation times treat collisions that keep the crystal momentum as if they resisted the flow. Both tend to make the value too low, and leaving out four-phonon scattering and defects makes it too high.

### The polymorph's values

| T (K) | Mean over directions (W/(m K)) | Share from coherence between branches | Spread among orderings |
| --- | --- | --- | --- |
| 100 | 0.416 | 28% | 0.054 |
| 200 | 0.314 | 49% | 0.025 |
| 300 | 0.278 | 61% | 0.015 |
| 600 | 0.247 | 78% | 0.0060 |
| 900 | 0.241 | 85% | 0.0026 |

At 300 K the mean is 0.28 ± 0.05 W/(m K). That bar is the mean's alone, and covers the mesh and the range of the third-order constants, but those constants weren't tested against DFT for ordering F1-1 or ordering F1-3. It doesn't cover the harmonic supercell's size, four-phonon scattering, the shift of frequencies with temperature or defects, which may matter more.

At 300 K ordering F1-1 conducts 0.254, 0.327 and 0.329 W/(m K) along its conventional axes a, b and c. Half of its particle part comes from mean free paths under 4.2 nm, and grains of 30 nm would bring the average over the orderings down to 0.256 W/(m K).

The error bar is the weighted mean of the orderings' own, which are 0.055 for ordering F1-1 and 0.017 for ordering F1-3. The formula for the coherence counts beating within one layer, chain or molecular unit as flow, even where no force joins that unit to the next. So it can overstate the conductivity across weak bonds, and with it the mean, which the bar doesn't cover. With the force constants interpolated between the supercell's own wave vectors, ordering F1-3 has imaginary modes down to 0.02i THz, which are left out of any sum that meets them. They may be artefacts of that interpolation. In ordering F1-1 50% of the rms force at 600 K isn't harmonic, so its values at that temperature and above are rough. For Ag in ordering F1-1 69% of the rms force isn't harmonic at 300 K, so that element's motion is rough from there. In ordering F1-3 63% of the rms force at 600 K isn't harmonic, so its values at that temperature and above are rough. For Ag in ordering F1-3 76% of the rms force isn't harmonic at 300 K, so that element's motion is rough from there. No separate long-range electric term is added to the phonons, so the splitting of longitudinal from transverse optical modes is missing at Γ and rough near it. The values are for a perfect crystal, and assume that the phase survives at each temperature.





Further known sources of error: the Lorentzian lines, which overstate the terms between branches; the mesh of k-points or wave vectors.

## Inelastic neutron scattering of polymorph F1

The phonons here are calculated in the learned interatomic potential that was used for the structure search.

A neutron that creates a phonon loses that phonon's energy, so the scattering at each momentum transfer Q maps the spectrum. For one mode of angular frequency ω and eigenvector e, the strength is |Σ b·exp(−Q·U·Q/2)·(Q·e)/√m|²·(n + 1)·ħ/(2ω). Σ runs over the primitive cell's N atoms, b is the natural element's coherent scattering length in pymatgen's table, U the atom's mean square displacement, m its mass and n the mode's occupation. The dynamical matrix is taken at Q with the atoms' positions in its phases, so e already holds the phase factor through which the atoms interfere. S(Q, E) is the sum of the strengths in an energy bin, averaged over the directions of Q, and divided by N and by the bin's width. Modes under 0.1 THz are left out.

Polymorph F1 is an ensemble of orderings. This covers ordering F1-1 (P-1, 60 atoms) and ordering F1-3 (P1, 60 atoms), which stand for 91% and 9% of its weight at 300 K, each for itself and for any uncalculated orderings that are assigned to it.

### Ordering F1-1

The phonons are the learned potential's, from a supercell of 1200 atoms. In each of 40 shells of Q, 0.25 1/Å thick, 100 vectors were drawn at random. The table gives S(Q, E) in thousandths of fm² per meV and atom, averaged over ranges of Q in 1/Å. Empty rows are skipped. Below the optical modes the scattering comes from few of the vectors, and is the least sure. Warming fills the low modes, but its thermal factor also weakens every one-phonon line, so the warm spectrum can lie under the cold one at high energies.

| Energy (meV) | 20 K, Q 0 to 2 | 20 K, Q 2 to 4 | 20 K, Q 4 to 6 | 20 K, Q 6 to 8 | 20 K, Q 8 to 10 | 300 K, Q 2 to 10 |
| --- | --- | --- | --- | --- | --- | --- |
| 0.0 to 0.8 | 1.5 | 66.0 | 217.1 | 132.8 | 331.5 | 658.3 |
| 0.8 to 1.6 | 13.0 | 185.2 | 223.3 | 556.0 | 738.2 | 1193.1 |
| 1.6 to 2.4 | 19.7 | 205.5 | 518.6 | 893.1 | 1336.7 | 1502.7 |
| 2.4 to 3.2 | 17.2 | 172.0 | 417.8 | 813.7 | 1097.7 | 1068.5 |
| 3.2 to 4.1 | 16.8 | 164.3 | 401.4 | 728.7 | 1037.9 | 873.8 |
| 4.1 to 4.9 | 13.8 | 145.6 | 344.1 | 607.4 | 877.1 | 668.2 |
| 4.9 to 5.7 | 12.5 | 125.4 | 300.5 | 548.2 | 770.0 | 519.8 |
| 5.7 to 6.5 | 14.4 | 143.2 | 354.6 | 621.6 | 940.9 | 542.9 |
| 6.5 to 7.3 | 10.2 | 87.8 | 226.0 | 391.1 | 557.4 | 294.4 |
| 7.3 to 8.1 | 7.9 | 64.4 | 172.4 | 301.1 | 418.8 | 204.8 |
| 8.1 to 8.9 | 6.1 | 55.0 | 140.1 | 253.0 | 342.1 | 158.4 |
| 8.9 to 9.7 | 6.1 | 51.2 | 129.9 | 229.9 | 344.0 | 135.8 |
| 9.7 to 10.5 | 3.5 | 35.3 | 93.6 | 162.8 | 233.7 | 96.0 |
| 10.5 to 11.3 | 2.0 | 25.0 | 69.6 | 105.9 | 165.7 | 69.3 |
| 11.3 to 12.2 | 2.8 | 32.1 | 82.4 | 145.1 | 221.3 | 83.9 |
| 12.2 to 13.0 | 2.8 | 35.4 | 93.4 | 158.4 | 246.9 | 95.8 |
| 13.8 to 14.6 | 1.6 | 10.7 | 26.7 | 47.5 | 74.1 | 20.4 |
| 14.6 to 15.4 | 1.5 | 7.9 | 20.2 | 34.1 | 45.5 | 10.5 |
| 15.4 to 16.2 | 5.9 | 37.2 | 95.7 | 173.4 | 235.3 | 79.8 |
| 16.2 to 17.0 | 6.2 | 39.5 | 101.8 | 186.4 | 255.9 | 84.1 |
| 17.0 to 17.8 | 4.5 | 27.1 | 68.5 | 122.6 | 184.5 | 55.0 |
| 17.8 to 18.6 | 1.6 | 10.1 | 26.0 | 43.9 | 70.6 | 18.9 |
| 18.6 to 19.4 | 1.5 | 7.9 | 19.9 | 36.8 | 48.5 | 12.4 |
| 19.4 to 20.3 | 7.2 | 39.9 | 109.3 | 194.1 | 286.7 | 78.9 |
| 20.3 to 21.1 | 2.9 | 13.7 | 34.1 | 61.3 | 89.4 | 24.7 |
| 21.1 to 21.9 | 2.2 | 8.6 | 22.8 | 42.1 | 63.5 | 17.9 |
| 21.9 to 22.7 | 1.7 | 7.1 | 19.2 | 32.8 | 48.9 | 13.6 |
| 22.7 to 23.5 | 3.2 | 13.2 | 33.8 | 60.8 | 88.3 | 24.5 |
| 23.5 to 24.3 | 3.2 | 12.8 | 35.3 | 58.8 | 93.2 | 24.4 |
| 24.3 to 25.1 | 1.6 | 7.6 | 18.5 | 33.8 | 50.1 | 12.8 |
| 25.1 to 25.9 | 2.2 | 9.1 | 25.7 | 45.1 | 68.9 | 15.6 |
| 25.9 to 26.7 | 3.2 | 14.3 | 34.8 | 65.7 | 98.7 | 25.4 |
| 26.7 to 27.5 | 2.6 | 11.1 | 31.1 | 55.2 | 81.8 | 21.6 |
| 27.5 to 28.4 | 2.4 | 11.2 | 29.8 | 52.9 | 79.3 | 21.0 |
| 28.4 to 29.2 | 1.5 | 7.1 | 18.2 | 33.9 | 51.4 | 12.8 |
| 29.2 to 30.0 | 1.3 | 6.9 | 16.3 | 28.8 | 47.4 | 11.0 |
| 30.0 to 30.8 | 1.3 | 5.0 | 14.5 | 26.0 | 38.2 | 7.1 |
| 30.8 to 31.6 | 0.2 | 0.7 | 1.7 | 3.2 | 5.1 | 0.9 |

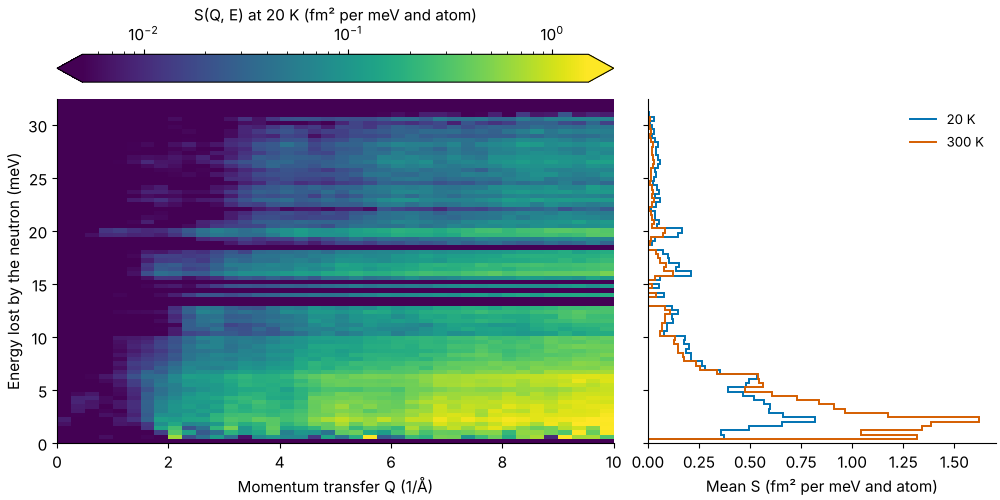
The coherent one-phonon scattering by a powder of ordering F1-1 at 20 K (left, on a logarithmic scale), and its mean over Q from 2 to 10 1/Å at two temperatures (right). The speckle comes from sampling 100 vectors in each shell of Q.

These are the peaks of the mean spectrum at 20 K. A peak is a bin, 0.41 meV wide, that stands over three combined standard errors above the dip between it and any higher one. The search starts after the first bin that lies wholly above 0.1 THz, and at most the ten highest are listed.

| Energy (meV) | THz | S (fm² per meV and atom) | Standard error of S over ten batches of directions |
| --- | --- | --- | --- |
| 2.2 | 0.54 | 0.8197 | ±0.0128 |
| 6.3 | 1.52 | 0.5338 | ±0.0029 |
| 12.4 | 2.99 | 0.1493 | ±0.0031 |
| 14.0 | 3.38 | 0.0796 | ±0.0017 |
| 14.8 | 3.57 | 0.0539 | ±0.0007 |
| 16.0 | 3.87 | 0.2102 | ±0.0033 |
| 16.8 | 4.06 | 0.1519 | ±0.0021 |
| 20.0 | 4.85 | 0.1664 | ±0.0020 |
| 22.9 | 5.53 | 0.0615 | ±0.0011 |
| 26.5 | 6.41 | 0.0587 | ±0.0009 |

### Ordering F1-3

The phonons are the learned potential's, from a supercell of 1200 atoms. In each of 40 shells of Q, 0.25 1/Å thick, 100 vectors were drawn at random. The table gives S(Q, E) in thousandths of fm² per meV and atom, averaged over ranges of Q in 1/Å. Empty rows are skipped. Below the optical modes the scattering comes from few of the vectors, and is the least sure. Warming fills the low modes, but its thermal factor also weakens every one-phonon line, so the warm spectrum can lie under the cold one at high energies.

| Energy (meV) | 20 K, Q 0 to 2 | 20 K, Q 2 to 4 | 20 K, Q 4 to 6 | 20 K, Q 6 to 8 | 20 K, Q 8 to 10 | 300 K, Q 2 to 10 |
| --- | --- | --- | --- | --- | --- | --- |
| 0.0 to 0.8 | 1.5 | 88.3 | 73.5 | 241.4 | 404.0 | 607.7 |
| 0.8 to 1.6 | 17.7 | 242.7 | 467.9 | 823.0 | 1210.4 | 1535.6 |
| 1.6 to 2.4 | 19.2 | 185.0 | 441.3 | 810.9 | 1125.5 | 1274.2 |
| 2.4 to 3.2 | 18.5 | 199.0 | 475.9 | 876.7 | 1206.3 | 1112.6 |
| 3.2 to 4.1 | 16.6 | 156.0 | 380.9 | 676.2 | 982.8 | 789.6 |
| 4.1 to 4.9 | 12.7 | 135.5 | 317.6 | 556.3 | 822.0 | 609.9 |
| 4.9 to 5.7 | 12.9 | 122.2 | 301.6 | 520.7 | 756.4 | 482.4 |
| 5.7 to 6.5 | 13.5 | 143.1 | 346.9 | 614.7 | 902.3 | 514.5 |
| 6.5 to 7.3 | 10.9 | 89.8 | 237.6 | 410.6 | 589.9 | 294.4 |
| 7.3 to 8.1 | 6.9 | 59.6 | 154.1 | 279.6 | 373.7 | 174.7 |
| 8.1 to 8.9 | 5.7 | 51.7 | 128.2 | 230.8 | 318.6 | 137.0 |
| 8.9 to 9.7 | 6.0 | 51.3 | 135.1 | 231.4 | 331.8 | 130.2 |
| 9.7 to 10.5 | 3.9 | 36.2 | 93.3 | 160.2 | 234.7 | 86.9 |
| 10.5 to 11.4 | 3.7 | 35.8 | 96.4 | 158.4 | 231.6 | 86.5 |
| 11.4 to 12.2 | 2.6 | 29.4 | 78.2 | 134.7 | 210.8 | 74.3 |
| 12.2 to 13.0 | 2.0 | 31.4 | 81.6 | 137.1 | 214.3 | 79.5 |
| 13.0 to 13.8 | 0.8 | 5.6 | 14.6 | 23.9 | 36.1 | 10.8 |
| 13.8 to 14.6 | 0.8 | 5.0 | 13.0 | 21.1 | 33.0 | 7.9 |
| 14.6 to 15.4 | 1.4 | 8.1 | 19.7 | 31.6 | 44.9 | 10.3 |
| 15.4 to 16.2 | 5.8 | 35.2 | 90.0 | 168.3 | 223.2 | 72.4 |
| 16.2 to 17.0 | 7.2 | 44.9 | 115.1 | 206.5 | 292.2 | 88.7 |
| 17.0 to 17.8 | 4.6 | 28.2 | 71.6 | 128.4 | 191.5 | 53.9 |
| 17.8 to 18.6 | 0.7 | 5.2 | 13.0 | 20.2 | 31.9 | 9.2 |
| 18.6 to 19.5 | 1.3 | 6.5 | 17.4 | 30.7 | 42.4 | 10.9 |
| 19.5 to 20.3 | 7.3 | 40.7 | 110.5 | 196.1 | 287.2 | 75.0 |
| 20.3 to 21.1 | 3.3 | 14.8 | 36.5 | 67.6 | 98.4 | 26.8 |
| 21.1 to 21.9 | 1.5 | 6.2 | 15.1 | 28.9 | 39.0 | 10.1 |
| 21.9 to 22.7 | 2.5 | 10.4 | 28.6 | 47.8 | 69.9 | 19.2 |
| 22.7 to 23.5 | 3.4 | 14.0 | 37.5 | 65.2 | 94.8 | 25.8 |
| 23.5 to 24.3 | 2.4 | 10.0 | 25.5 | 46.4 | 72.5 | 18.1 |
| 24.3 to 25.1 | 2.2 | 10.0 | 26.8 | 46.1 | 67.3 | 16.6 |
| 25.1 to 25.9 | 1.8 | 8.7 | 21.6 | 40.1 | 59.1 | 13.6 |
| 25.9 to 26.8 | 2.9 | 12.0 | 31.5 | 58.4 | 86.7 | 21.8 |
| 26.8 to 27.6 | 2.8 | 11.7 | 32.8 | 57.3 | 88.0 | 22.0 |
| 27.6 to 28.4 | 2.2 | 10.9 | 27.3 | 49.1 | 74.9 | 18.9 |
| 28.4 to 29.2 | 1.6 | 7.6 | 20.1 | 35.5 | 52.8 | 13.1 |
| 29.2 to 30.0 | 1.1 | 5.9 | 13.7 | 25.4 | 39.8 | 9.0 |
| 30.0 to 30.8 | 1.2 | 5.0 | 14.2 | 25.2 | 38.9 | 7.1 |
| 30.8 to 31.6 | 0.3 | 1.4 | 3.5 | 7.2 | 9.4 | 1.8 |

These are the peaks of the mean spectrum at 20 K. A peak is a bin, 0.41 meV wide, that stands over three combined standard errors above the dip between it and any higher one. The search starts after the first bin that lies wholly above 0.1 THz, and at most the ten highest are listed.

| Energy (meV) | THz | S (fm² per meV and atom) | Standard error of S over ten batches of directions |
| --- | --- | --- | --- |
| 2.6 | 0.64 | 0.7625 | ±0.0080 |
| 3.9 | 0.93 | 0.5720 | ±0.0127 |
| 5.9 | 1.42 | 0.5029 | ±0.0049 |
| 9.1 | 2.21 | 0.1986 | ±0.0026 |
| 12.0 | 2.89 | 0.1406 | ±0.0018 |
| 16.4 | 3.97 | 0.1648 | ±0.0020 |
| 17.6 | 4.26 | 0.1125 | ±0.0012 |
| 20.1 | 4.85 | 0.1649 | ±0.0019 |
| 22.9 | 5.54 | 0.0572 | ±0.0015 |
| 26.6 | 6.42 | 0.0557 | ±0.0008 |

### Limits

As a test, six supercells were drawn from the harmonic phonons' own distribution of displacements, with zero-point motion. This is the rms force that the harmonic constants miss in them, as a share of the whole, at the first of 100, 300 and 600 K where it passes 40%. The test's supercell is smaller than the phonons', and has harmonic constants of its own. A large share need not shift an element's mean frequency much.

| T (K) | All atoms of ordering F1-1 | K | Br | Y | Ag | Au |
| --- | --- | --- | --- | --- | --- | --- |
| 300 | 36% | 65% | 36% | 27% | 69% | 39% |
| 600 | 50% | 52% | 46% | 41% | 87% | 65% |

| T (K) | All atoms of ordering F1-3 | K | Br | Y | Ag | Au |
| --- | --- | --- | --- | --- | --- | --- |
| 300 | 33% | 39% | 33% | 27% | 76% | 31% |
| 600 | 63% | 51% | 52% | 38% | 93% | 90% |

The bars cover the sampling alone. Incoherent scattering, absorption, scattering by several phonons and the modes' widths are left out, as is which Q and E an instrument can reach. With the force constants interpolated between the supercell's own wave vectors, ordering F1-3 has imaginary modes down to 0.02i THz, which are left out of any sum that meets them. They may be artefacts of that interpolation. In ordering F1-1 50% of the rms force at 600 K isn't harmonic, so its values at that temperature and above are rough. For Ag in ordering F1-1 69% of the rms force isn't harmonic at 300 K, so that element's motion is rough from there. In ordering F1-3 63% of the rms force at 600 K isn't harmonic, so its values at that temperature and above are rough. For Ag in ordering F1-3 76% of the rms force isn't harmonic at 300 K, so that element's motion is rough from there. No separate long-range electric term is added to the phonons, so the splitting of longitudinal from transverse optical modes is missing at Γ and rough near it.

## Powder patterns and thermal motion of polymorph F1

DFT here is VASP in r²SCAN+rVV10.

The phonons here are calculated in the learned interatomic potential that was used for the structure search.

A powder pattern is how a laboratory would recognise the phase. The lines' places follow from the cell by Bragg's law, λ = 2d sin θ, and their strengths from the structure factor F = Σ f·exp(−2π² g·U·g)·exp(2πi g·r), summed over the atoms. Here g is the reciprocal vector of length 1/d, r an atom's place, U its tensor of mean square displacements, and f its scattering strength. For X-rays f starts at the atomic number and falls with sin θ/λ, and for neutrons it's a fixed length, which doesn't grow with the atomic number. Both come from standard tables for neutral, natural atoms. The wavelength is set to λ = 1.5406 Å (copper Kα₁) throughout.

Polymorph F1 is an ensemble of orderings. Patterns were simulated for ordering F1-1 (P-1, 60 atoms) and ordering F1-3 (P1, 60 atoms), which stand for 91% and 9% of its weight at 300 K, each for itself and for any uncalculated orderings that are assigned to it. The drawn pattern is their sum with those weights. Each is a periodic ordering, so disorder within a crystal isn't included.

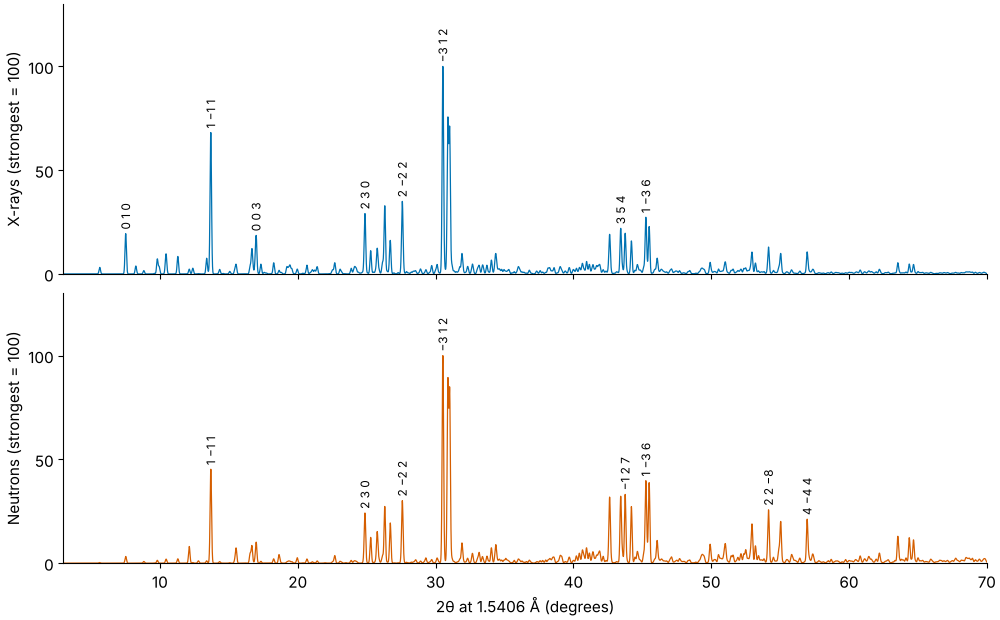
The calculated powder pattern of ordering F1-1 and ordering F1-3, added by their weights as separate crystallites, for X-rays (top) and neutrons (bottom). Lines are given a full width of 0.12°, and some strong peaks are labelled, in the conventional cell of ordering F1-1, by the reflection that adds the most at their top.

### Ordering F1-1

DFT's static cell, in P-1, has a = 11.047, b = 12.149 and c = 15.671 Å, with α = 81.3°, β = 83.4° and γ = 75.6°. The thermal strain comes from the learned potential's phonons in twelve strained cells. To first order it is the elastic compliance times Σ E·γ/V, where E is a mode's energy with its zero-point part, γ its Grüneisen tensor and V the volume. At 300 K that gives 0.34%, 0.44% and 1.35% along a, b and c. The cell then has a = 11.084, b = 12.204 and c = 15.883 Å, with α = 81.5°, β = 83.0° and γ = 75.9°, which is 2.3% larger in volume. The fractional coordinates are left as DFT's.

#### Thermal motion

An atom of mass m has U = Σ E·e·e*/(m·ω²), averaged over the mesh's wave vectors and summed over the branches, where E is a mode's energy with its zero-point part and e the atom's part of its eigenvector. These come from the learned potential's harmonic phonons, on a mesh of 8×6×6. A finite mesh misses a little of the longest waves' motion. At 300 K the distinct sites have the following, in Å², with B = 8π²U for the mean.

| Element and Wyckoff letter | x | y | z | Least U | Middle | Greatest | Mean U | B |
| --- | --- | --- | --- | --- | --- | --- | --- | --- |
| K i | 0.1050 | 0.9089 | 0.8968 | 0.0261 | 0.0307 | 0.1724 | 0.0764 | 6.03 |
| Br i | 0.7707 | 0.3544 | 0.2721 | 0.0270 | 0.0332 | 0.0588 | 0.0397 | 3.13 |
| Br i | 0.9657 | 0.6039 | 0.3930 | 0.0309 | 0.0439 | 0.0597 | 0.0448 | 3.54 |
| Br i | 0.0143 | 0.0649 | 0.2850 | 0.0248 | 0.0395 | 0.0539 | 0.0394 | 3.11 |
| Br i | 0.1934 | 0.2903 | 0.3622 | 0.0254 | 0.0356 | 0.0613 | 0.0407 | 3.22 |
| Br i | 0.7344 | 0.5867 | 0.0825 | 0.0218 | 0.0301 | 0.0543 | 0.0354 | 2.80 |
| Br i | 0.8692 | 0.8180 | 0.1768 | 0.0230 | 0.0249 | 0.0512 | 0.0330 | 2.61 |
| Br i | 0.3582 | 0.8740 | 0.7744 | 0.0223 | 0.0240 | 0.0427 | 0.0296 | 2.34 |
| Br i | 0.4513 | 0.7709 | 0.5507 | 0.0241 | 0.0254 | 0.0576 | 0.0357 | 2.82 |
| Br i | 0.6582 | 0.7881 | 0.8727 | 0.0223 | 0.0245 | 0.0400 | 0.0289 | 2.28 |
| Br i | 0.5423 | 0.8983 | 0.1059 | 0.0238 | 0.0263 | 0.0550 | 0.0350 | 2.76 |
| Br i | 0.2522 | 0.0921 | 0.5871 | 0.0233 | 0.0296 | 0.0594 | 0.0374 | 2.96 |
| Br i | 0.1158 | 0.8436 | 0.4869 | 0.0222 | 0.0248 | 0.0641 | 0.0370 | 2.92 |
| Br i | 0.3844 | 0.9743 | 0.3332 | 0.0225 | 0.0259 | 0.0605 | 0.0363 | 2.87 |
| Br i | 0.5944 | 0.6761 | 0.3252 | 0.0213 | 0.0265 | 0.0554 | 0.0344 | 2.72 |
| Br i | 0.8101 | 0.0137 | 0.9431 | 0.0255 | 0.0399 | 0.0685 | 0.0446 | 3.52 |
| Br i | 0.0018 | 0.3095 | 0.0617 | 0.0254 | 0.0359 | 0.0480 | 0.0364 | 2.87 |
| Br i | 0.7748 | 0.2565 | 0.7409 | 0.0237 | 0.0261 | 0.0599 | 0.0366 | 2.89 |
| Br i | 0.8796 | 0.4696 | 0.8524 | 0.0234 | 0.0266 | 0.0418 | 0.0306 | 2.42 |
| Br i | 0.3233 | 0.5324 | 0.4583 | 0.0227 | 0.0260 | 0.0493 | 0.0327 | 2.58 |
| Br i | 0.4437 | 0.4476 | 0.2272 | 0.0245 | 0.0303 | 0.0599 | 0.0382 | 3.02 |
| Br i | 0.3922 | 0.6524 | 0.9948 | 0.0240 | 0.0284 | 0.0683 | 0.0402 | 3.18 |
| Y i | 0.2183 | 0.8695 | 0.6335 | 0.0191 | 0.0268 | 0.0286 | 0.0248 | 1.96 |
| Y i | 0.7752 | 0.8059 | 0.0176 | 0.0203 | 0.0234 | 0.0302 | 0.0246 | 1.95 |
| Y i | 0.3489 | 0.7561 | 0.3992 | 0.0200 | 0.0218 | 0.0327 | 0.0248 | 1.96 |
| Y i | 0.6304 | 0.8943 | 0.2658 | 0.0204 | 0.0224 | 0.0312 | 0.0246 | 1.95 |
| Y i | 0.2036 | 0.5127 | 0.3141 | 0.0204 | 0.0288 | 0.0316 | 0.0269 | 2.12 |
| Y i | 0.3587 | 0.4372 | 0.0695 | 0.0217 | 0.0238 | 0.0355 | 0.0270 | 2.13 |
| Ag i | 0.9461 | 0.7097 | 0.7668 | 0.0364 | 0.0558 | 0.0795 | 0.0572 | 4.52 |
| Au i | 0.8853 | 0.4656 | 0.3334 | 0.0318 | 0.0357 | 0.0528 | 0.0401 | 3.17 |

| T (K) | Mean U of K | Mean U of Br | Mean U of Y | Mean U of Ag | Mean U of Au |
| --- | --- | --- | --- | --- | --- |
| 0 | 0.0059 | 0.0032 | 0.0022 | 0.0040 | 0.0024 |
| 100 | 0.0263 | 0.0126 | 0.0089 | 0.0194 | 0.0135 |
| 200 | 0.0512 | 0.0245 | 0.0171 | 0.0382 | 0.0268 |
| 300 | 0.0764 | 0.0365 | 0.0255 | 0.0572 | 0.0401 |
| 400 | 0.1017 | 0.0486 | 0.0339 | 0.0762 | 0.0534 |
| 600 | 0.1523 | 0.0728 | 0.0507 | 0.1142 | 0.0801 |
| 900 | 0.2284 | 0.1091 | 0.0760 | 0.1713 | 0.1201 |

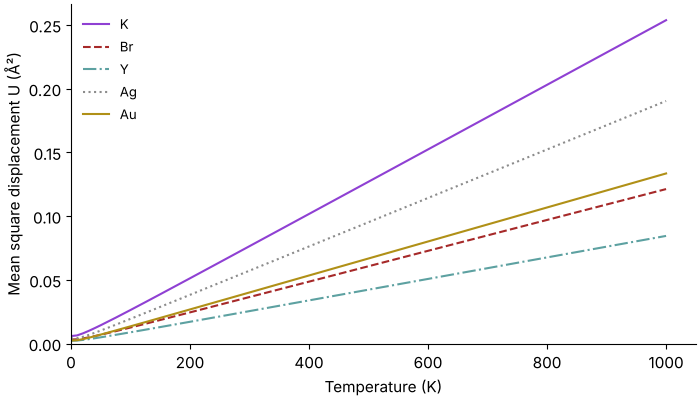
The harmonic mean square displacement along one direction in ordering F1-1, averaged over directions and over each element's atoms. What remains at 0 K is zero-point motion.

#### The strongest X-ray line, worked through

For −3 1 2, d = 2.9259 Å, so 2θ = 30.53° and sin θ/λ = 0.1709 per Å. Each element's sum is over its atoms in the calculated cell of 60, and holds their phases and thermal factors.

| Element | f (electrons) | Sum, real part | Imaginary part |
| --- | --- | --- | --- |
| K | 14.61 | −1.266 | 0.000 |
| Br | 29.09 | −35.836 | 0.000 |
| Y | 31.92 | −11.195 | 0.000 |
| Ag | 39.91 | −1.400 | 0.000 |
| Au | 69.68 | −1.829 | 0.000 |

Adding f times each sum gives |F| = 1601.6 electrons. The line's strength is |F|² times the number of equivalent reflections, 2, times the Lorentz and polarisation factor (1 + cos²2θ)/(sin²θ·cos θ) = 26.1. Neutrons have the same form without the factor 1 + cos²2θ.

#### Lines

From 2θ = 3.1° to 70°, 229 distinct reflections reach 1% of the strongest for X-rays or for neutrons. These are the 150 strongest. Reflections that overlap are listed apart.

| h k l | d (Å) | 2θ (°) | Equivalents | X-ray F (electrons) | X-ray strength (strongest = 100) | Neutron F (fm) | Neutron strength (strongest = 100) |
| --- | --- | --- | --- | --- | --- | --- | --- |
| 0 0 1 | 15.6448 | 5.64 | 2 | 44.7 | 2.5 | 1.7 | 0.1 |
| 0 1 0 | 11.7482 | 7.52 | 2 | 168.0 | 19.5 | 16.4 | 3.3 |
| 1 0 0 | 10.7077 | 8.25 | 2 | 81.0 | 3.8 | 2.2 | 0.0 |
| 0 1 1 | 10.0015 | 8.83 | 2 | 57.7 | 1.7 | 9.8 | 0.8 |
| 1 1 0 | 9.0083 | 9.81 | 2 | 133.8 | 7.3 | 13.8 | 1.4 |
| 0 1 −1 | 8.8859 | 9.95 | 2 | 93.2 | 3.4 | 1.6 | 0.0 |
| 1 0 −1 | 8.4867 | 10.42 | 2 | 95.4 | 3.3 | 7.0 | 0.3 |
| 1 1 1 | 8.4521 | 10.46 | 2 | 143.5 | 7.3 | 16.7 | 1.8 |
| 0 0 2 | 7.8224 | 11.30 | 2 | 169.5 | 8.7 | 19.9 | 2.2 |
| 1 1 −1 | 7.2895 | 12.13 | 2 | 93.1 | 2.3 | 40.9 | 7.9 |
| 1 −1 0 | 7.1408 | 12.39 | 2 | 104.4 | 2.8 | 7.9 | 0.3 |
| 1 0 2 | 6.6066 | 13.39 | 2 | 188.7 | 7.7 | 17.1 | 1.1 |
| 1 1 2 | 6.4760 | 13.66 | 2 | 194.1 | 7.8 | 22.2 | 1.8 |
| 1 −1 1 | 6.4612 | 13.69 | 2 | 539.8 | 60.1 | 107.1 | 42.6 |
| 0 1 −2 | 6.1715 | 14.34 | 2 | 108.1 | 2.2 | 14.8 | 0.7 |
| 0 2 1 | 5.7355 | 15.44 | 2 | 100.4 | 1.6 | 20.1 | 1.2 |
| 1 2 1 | 5.7021 | 15.53 | 2 | 160.9 | 4.1 | 48.7 | 6.9 |
| 2 0 0 | 5.3539 | 16.54 | 2 | 161.6 | 3.7 | 42.6 | 4.6 |
| −1 1 2 | 5.3120 | 16.68 | 2 | 248.4 | 8.5 | 55.2 | 7.7 |
| 2 1 1 | 5.3117 | 16.68 | 2 | 138.1 | 2.6 | 9.7 | 0.2 |
| 0 2 −1 | 5.2900 | 16.75 | 2 | 126.2 | 2.2 | 9.6 | 0.2 |
| 1 −1 2 | 5.2365 | 16.92 | 2 | 132.7 | 2.4 | 13.6 | 0.5 |
| 0 0 3 | 5.2149 | 16.99 | 2 | 366.9 | 17.9 | 65.0 | 10.3 |
| 1 2 −1 | 5.1134 | 17.33 | 2 | 195.0 | 4.8 | 19.7 | 0.9 |
| 2 1 −1 | 4.8554 | 18.26 | 2 | 214.6 | 5.3 | 29.6 | 1.8 |
| 2 1 2 | 4.7558 | 18.64 | 2 | 128.6 | 1.8 | 46.1 | 4.3 |
| 2 0 2 | 4.6164 | 19.21 | 2 | 184.7 | 3.5 | 18.8 | 0.7 |
| −1 2 1 | 4.5890 | 19.33 | 2 | 146.1 | 2.2 | 20.7 | 0.8 |
| 0 1 −3 | 4.5635 | 19.44 | 2 | 202.6 | 4.1 | 22.2 | 0.9 |
| 1 0 −3 | 4.5304 | 19.58 | 2 | 130.1 | 1.7 | 20.0 | 0.7 |
| 0 2 −2 | 4.4429 | 19.97 | 2 | 157.7 | 2.4 | 38.6 | 2.6 |
| 1 2 −2 | 4.2935 | 20.67 | 2 | 219.3 | 4.3 | 35.3 | 2.1 |
| 1 1 −3 | 4.2135 | 21.07 | 2 | 153.6 | 2.0 | 20.4 | 0.7 |
| 1 −1 3 | 4.1829 | 21.22 | 2 | 147.3 | 1.8 | 11.4 | 0.2 |
| 2 2 −1 | 4.1452 | 21.42 | 2 | 152.4 | 1.9 | 15.9 | 0.4 |
| 0 3 0 | 3.9161 | 22.69 | 2 | 240.1 | 4.2 | 46.3 | 3.0 |
| −2 1 2 | 3.8518 | 23.07 | 2 | 171.4 | 2.1 | 23.2 | 0.7 |
| 1 3 −1 | 3.7226 | 23.88 | 2 | 203.7 | 2.7 | 32.5 | 1.3 |
| 0 2 −3 | 3.6822 | 24.15 | 2 | 202.7 | 2.6 | 26.5 | 0.9 |
| 3 1 1 | 3.6679 | 24.25 | 2 | 199.6 | 2.5 | 25.7 | 0.8 |
| 2 0 −3 | 3.5779 | 24.87 | 2 | 405.0 | 9.9 | 91.2 | 9.6 |
| 2 3 0 | 3.5753 | 24.88 | 2 | 533.2 | 17.1 | 108.6 | 13.6 |
| 1 2 −3 | 3.5710 | 24.91 | 2 | 173.8 | 1.8 | 26.6 | 0.8 |
| 1 2 4 | 3.5178 | 25.30 | 2 | 433.0 | 10.9 | 104.2 | 12.2 |
| 3 2 1 | 3.4544 | 25.77 | 2 | 464.0 | 12.0 | 119.9 | 15.5 |
| 1 1 −4 | 3.3838 | 26.32 | 2 | 806.6 | 34.8 | 166.9 | 28.9 |
| 0 3 3 | 3.3338 | 26.72 | 2 | 543.7 | 15.3 | 136.6 | 18.8 |
| 2 2 4 | 3.2380 | 27.52 | 2 | 215.2 | 2.3 | 38.8 | 1.4 |
| 2 −2 2 | 3.2306 | 27.59 | 2 | 828.3 | 33.2 | 174.8 | 29.0 |
| 0 2 −4 | 3.0857 | 28.91 | 2 | 217.8 | 2.1 | 34.0 | 1.0 |
| 1 4 1 | 3.0465 | 29.29 | 2 | 188.7 | 1.5 | 52.5 | 2.3 |
| 1 2 −4 | 3.0047 | 29.71 | 2 | 209.8 | 1.8 | 31.4 | 0.8 |
| 3 3 0 | 3.0028 | 29.73 | 2 | 242.4 | 2.4 | 34.7 | 1.0 |
| −2 2 3 | 2.9660 | 30.11 | 2 | 217.6 | 1.9 | 39.4 | 1.2 |
| 1 2 5 | 2.9639 | 30.13 | 2 | 218.7 | 1.9 | 38.1 | 1.2 |
| −3 1 2 | 2.9259 | 30.53 | 2 | 1601.6 | 100.0 | 357.2 | 100.0 |
| 2 3 4 | 2.8991 | 30.82 | 2 | 220.2 | 1.9 | 41.8 | 1.3 |
| 2 1 5 | 2.8922 | 30.89 | 2 | 1338.2 | 68.1 | 324.1 | 80.5 |
| 1 4 −1 | 2.8799 | 31.03 | 2 | 1356.7 | 69.3 | 329.6 | 82.6 |
| 2 4 0 | 2.8670 | 31.17 | 2 | 242.5 | 2.2 | 45.6 | 1.6 |
| 2 0 5 | 2.8143 | 31.77 | 2 | 256.9 | 2.4 | 46.1 | 1.5 |
| 3 2 4 | 2.8017 | 31.92 | 2 | 522.5 | 9.7 | 114.5 | 9.5 |
| 1 −3 3 | 2.7692 | 32.30 | 2 | 214.1 | 1.6 | 40.5 | 1.2 |
| 2 4 −1 | 2.7396 | 32.66 | 2 | 222.3 | 1.7 | 54.2 | 2.0 |
| 2 3 −3 | 2.7372 | 32.69 | 2 | 293.0 | 2.9 | 64.7 | 2.9 |
| 4 2 1 | 2.7068 | 33.07 | 2 | 251.4 | 2.1 | 48.3 | 1.6 |
| 4 1 2 | 2.6990 | 33.17 | 2 | 348.9 | 4.0 | 88.1 | 5.2 |
| −3 1 3 | 2.6809 | 33.40 | 2 | 237.8 | 1.8 | 48.6 | 1.6 |
| 4 1 −1 | 2.6542 | 33.74 | 2 | 184.7 | 1.1 | 53.9 | 1.9 |
| 0 2 −5 | 2.6310 | 34.05 | 2 | 460.8 | 6.5 | 107.7 | 7.4 |
| −1 4 2 | 2.6078 | 34.36 | 2 | 450.8 | 6.1 | 97.4 | 6.0 |
| 1 −4 1 | 2.6032 | 34.42 | 2 | 266.5 | 2.1 | 60.5 | 2.3 |
| 3 4 0 | 2.5760 | 34.80 | 2 | 270.5 | 2.1 | 47.0 | 1.4 |
| 4 1 3 | 2.5644 | 34.96 | 2 | 267.9 | 2.1 | 48.7 | 1.4 |
| −2 3 3 | 2.5550 | 35.09 | 2 | 161.7 | 0.8 | 57.3 | 2.0 |
| 4 3 0 | 2.4920 | 36.01 | 2 | 279.9 | 2.1 | 48.0 | 1.3 |
| 2 −2 5 | 2.3366 | 38.50 | 2 | 162.7 | 0.6 | 59.8 | 1.8 |
| 0 5 2 | 2.3304 | 38.60 | 2 | 269.5 | 1.7 | 47.3 | 1.1 |
| 0 3 6 | 2.3046 | 39.05 | 2 | 350.4 | 2.8 | 76.6 | 2.9 |
| 4 0 −3 | 2.2988 | 39.16 | 2 | 190.5 | 0.8 | 69.7 | 2.4 |
| 3 1 6 | 2.2674 | 39.72 | 2 | 281.9 | 1.7 | 57.2 | 1.6 |
| 3 5 1 | 2.2408 | 40.21 | 2 | 324.0 | 2.2 | 80.5 | 3.1 |
| 1 4 −4 | 2.2300 | 40.42 | 2 | 252.5 | 1.3 | 80.4 | 3.0 |
| −4 2 1 | 2.2173 | 40.66 | 2 | 421.0 | 3.7 | 103.0 | 4.9 |
| 1 2 7 | 2.2119 | 40.76 | 2 | 267.9 | 1.5 | 77.5 | 2.8 |
| 4 1 5 | 2.2024 | 40.94 | 2 | 220.7 | 1.0 | 67.5 | 2.1 |
| 3 0 6 | 2.2022 | 40.95 | 2 | 431.6 | 3.8 | 99.2 | 4.5 |
| −3 1 5 | 2.1911 | 41.17 | 2 | 466.7 | 4.4 | 103.7 | 4.9 |
| 0 5 −2 | 2.1780 | 41.42 | 2 | 295.5 | 1.7 | 81.1 | 2.9 |
| 3 5 3 | 2.1717 | 41.55 | 2 | 287.2 | 1.6 | 60.8 | 1.6 |
| 2 5 −2 | 2.1639 | 41.71 | 2 | 319.8 | 2.0 | 73.0 | 2.4 |
| 3 3 6 | 2.1587 | 41.81 | 2 | 350.6 | 2.4 | 82.4 | 3.0 |
| 3 −3 3 | 2.1537 | 41.91 | 2 | 358.6 | 2.5 | 90.3 | 3.6 |
| 2 2 7 | 2.1530 | 41.93 | 2 | 277.0 | 1.5 | 60.0 | 1.6 |
| 5 0 0 | 2.1415 | 42.16 | 2 | 259.9 | 1.3 | 82.5 | 3.0 |
| 4 3 −3 | 2.1189 | 42.63 | 2 | 987.8 | 18.3 | 269.2 | 30.9 |
| 3 5 4 | 2.0818 | 43.43 | 2 | 1110.2 | 22.1 | 281.0 | 32.5 |
| −1 2 7 | 2.0670 | 43.76 | 2 | 1080.9 | 20.6 | 293.4 | 35.0 |
| 5 0 3 | 2.0469 | 44.21 | 2 | 980.8 | 16.6 | 268.1 | 28.7 |
| 5 2 −2 | 2.0285 | 44.64 | 2 | 428.4 | 3.1 | 105.9 | 4.4 |
| 1 −3 6 | 2.0020 | 45.26 | 2 | 1271.8 | 26.5 | 319.4 | 39.1 |
| −3 4 2 | 1.9989 | 45.33 | 2 | 315.4 | 1.6 | 78.9 | 2.4 |
| 3 4 −4 | 1.9987 | 45.34 | 2 | 258.6 | 1.1 | 73.1 | 2.0 |
| 4 4 5 | 1.9956 | 45.41 | 2 | 282.3 | 1.3 | 85.1 | 2.8 |
| 2 6 0 | 1.9921 | 45.50 | 2 | 295.7 | 1.4 | 68.9 | 1.8 |
| −2 5 1 | 1.9919 | 45.50 | 2 | 1104.5 | 19.7 | 302.7 | 34.8 |
| −2 3 6 | 1.9689 | 46.06 | 2 | 333.9 | 1.8 | 99.3 | 3.7 |
| 0 1 8 | 1.9685 | 46.07 | 2 | 368.1 | 2.1 | 88.3 | 2.9 |
| 2 6 3 | 1.9676 | 46.09 | 2 | 465.3 | 3.4 | 107.9 | 4.3 |
| 3 5 6 | 1.8485 | 49.25 | 2 | 350.3 | 1.7 | 77.0 | 2.0 |
| 5 3 −3 | 1.8458 | 49.33 | 2 | 282.5 | 1.1 | 74.8 | 1.9 |
| 5 5 1 | 1.8254 | 49.92 | 2 | 407.2 | 2.2 | 96.7 | 3.0 |
| 6 1 2 | 1.8254 | 49.92 | 2 | 473.5 | 2.9 | 121.5 | 4.8 |
| 3 1 −7 | 1.8049 | 50.53 | 2 | 419.9 | 2.2 | 113.1 | 4.1 |
| 0 2 −8 | 1.7908 | 50.95 | 2 | 328.9 | 1.4 | 90.3 | 2.6 |
| 4 0 −6 | 1.7889 | 51.01 | 2 | 453.1 | 2.6 | 110.2 | 3.8 |
| 4 6 3 | 1.7881 | 51.04 | 2 | 259.0 | 0.8 | 81.9 | 2.1 |
| 4 6 0 | 1.7876 | 51.05 | 2 | 325.0 | 1.3 | 84.8 | 2.2 |
| 1 5 7 | 1.7744 | 51.46 | 2 | 234.4 | 0.7 | 77.6 | 1.9 |
| 4 −4 1 | 1.7708 | 51.57 | 2 | 338.4 | 1.4 | 81.1 | 2.0 |
| 5 3 6 | 1.7695 | 51.61 | 2 | 292.5 | 1.0 | 77.9 | 1.9 |
| 2 4 8 | 1.7589 | 51.95 | 2 | 320.4 | 1.2 | 85.7 | 2.2 |
| 2 5 −5 | 1.7519 | 52.17 | 2 | 315.3 | 1.2 | 103.0 | 3.2 |
| 6 2 4 | 1.7458 | 52.36 | 2 | 308.5 | 1.1 | 76.5 | 1.8 |
| 3 −3 6 | 1.7455 | 52.37 | 2 | 261.4 | 0.8 | 77.2 | 1.8 |
| −3 4 5 | 1.7414 | 52.51 | 2 | 335.7 | 1.3 | 103.7 | 3.2 |
| 1 0 9 | 1.7409 | 52.52 | 2 | 306.8 | 1.1 | 96.5 | 2.8 |
| 1 7 2 | 1.7310 | 52.85 | 2 | 397.7 | 1.8 | 108.3 | 3.5 |
| 0 4 8 | 1.7285 | 52.93 | 2 | 354.7 | 1.4 | 91.7 | 2.5 |
| 6 4 1 | 1.7284 | 52.93 | 2 | 378.4 | 1.6 | 90.6 | 2.4 |
| 6 4 2 | 1.7272 | 52.97 | 2 | 844.3 | 8.2 | 226.9 | 15.2 |
| 5 −3 0 | 1.7203 | 53.20 | 2 | 489.1 | 2.7 | 124.4 | 4.5 |
| 2 6 6 | 1.7197 | 53.22 | 2 | 348.5 | 1.4 | 85.9 | 2.2 |
| 4 −1 7 | 1.7131 | 53.44 | 2 | 292.1 | 1.0 | 96.5 | 2.7 |
| 1 −6 3 | 1.6928 | 54.14 | 2 | 385.0 | 1.6 | 123.4 | 4.3 |
| 2 2 −8 | 1.6919 | 54.17 | 2 | 1013.6 | 11.2 | 273.5 | 21.3 |
| 4 3 −6 | 1.6714 | 54.89 | 2 | 314.5 | 1.0 | 102.2 | 2.9 |
| 6 4 −1 | 1.6705 | 54.92 | 2 | 377.0 | 1.5 | 99.9 | 2.8 |
| 0 6 6 | 1.6669 | 55.05 | 2 | 931.5 | 9.1 | 261.3 | 18.9 |
| 5 −3 3 | 1.6428 | 55.93 | 2 | 224.3 | 0.5 | 83.1 | 1.9 |
| 3 3 9 | 1.6292 | 56.43 | 2 | 312.8 | 1.0 | 77.3 | 1.6 |
| 4 −4 4 | 1.6153 | 56.96 | 2 | 1047.2 | 10.6 | 286.0 | 21.4 |
| 6 −1 4 | 1.6055 | 57.34 | 2 | 352.9 | 1.2 | 93.8 | 2.3 |
| 2 8 0 | 1.5071 | 61.48 | 2 | 339.8 | 0.9 | 85.1 | 1.7 |
| −1 7 5 | 1.4906 | 62.23 | 2 | 359.6 | 1.0 | 94.9 | 2.1 |
| −6 2 4 | 1.4630 | 63.54 | 2 | 824.8 | 5.2 | 236.5 | 12.4 |
| 5 3 9 | 1.4509 | 64.14 | 2 | 321.1 | 0.8 | 104.3 | 2.4 |
| 4 2 10 | 1.4461 | 64.37 | 2 | 749.5 | 4.2 | 222.2 | 10.8 |
| 2 8 −2 | 1.4400 | 64.68 | 2 | 778.9 | 4.4 | 228.4 | 11.3 |
| 4 −1 10 | 1.3606 | 68.97 | 2 | 346.1 | 0.8 | 99.9 | 2.0 |

### Ordering F1-3

DFT's static cell, in P1, has a = 10.954, b = 12.166 and c = 15.726 Å, with α = 81.6°, β = 83.4° and γ = 75.9°. The thermal strain comes from the learned potential's phonons in twelve strained cells. To first order it is the elastic compliance times Σ E·γ/V, where E is a mode's energy with its zero-point part, γ its Grüneisen tensor and V the volume. At 300 K that gives 0.64%, 0.37% and 1.42% along a, b and c. The cell then has a = 11.024, b = 12.211 and c = 15.949 Å, with α = 81.7°, β = 83.3° and γ = 75.9°, which is 2.4% larger in volume. The fractional coordinates are left as DFT's.

#### Thermal motion

An atom of mass m has U = Σ E·e·e*/(m·ω²), averaged over the mesh's wave vectors and summed over the branches, where E is a mode's energy with its zero-point part and e the atom's part of its eigenvector. These come from the learned potential's harmonic phonons, on a mesh of 8×6×6. A finite mesh misses a little of the longest waves' motion. At 300 K the distinct sites have the following, in Å², with B = 8π²U for the mean.

| Element and Wyckoff letter | x | y | z | Least U | Middle | Greatest | Mean U | B |
| --- | --- | --- | --- | --- | --- | --- | --- | --- |
| K a | 0.9163 | 0.0605 | 0.1089 | 0.0252 | 0.0278 | 0.4018 | 0.1516 | 11.97 |
| K a | 0.0922 | 0.2508 | 0.2323 | 0.0263 | 0.0319 | 0.1358 | 0.0646 | 5.10 |
| Br a | 0.7909 | 0.3466 | 0.2795 | 0.0287 | 0.0433 | 0.0737 | 0.0485 | 3.83 |
| Br a | 0.9679 | 0.6166 | 0.3944 | 0.0315 | 0.0433 | 0.0527 | 0.0425 | 3.35 |
| Br a | 0.0042 | 0.0266 | 0.2972 | 0.0240 | 0.0424 | 0.1023 | 0.0563 | 4.44 |
| Br a | 0.2009 | 0.3039 | 0.3893 | 0.0255 | 0.0398 | 0.0678 | 0.0444 | 3.50 |
| Br a | 0.7502 | 0.5851 | 0.0768 | 0.0241 | 0.0292 | 0.0582 | 0.0372 | 2.93 |
| Br a | 0.8664 | 0.8089 | 0.1799 | 0.0234 | 0.0258 | 0.0781 | 0.0425 | 3.35 |
| Br a | 0.3417 | 0.8806 | 0.7866 | 0.0218 | 0.0257 | 0.0687 | 0.0388 | 3.06 |
| Br a | 0.4494 | 0.7770 | 0.5558 | 0.0258 | 0.0281 | 0.0528 | 0.0356 | 2.81 |
| Br a | 0.6610 | 0.7899 | 0.8727 | 0.0229 | 0.0251 | 0.0444 | 0.0308 | 2.43 |
| Br a | 0.5412 | 0.8934 | 0.1037 | 0.0258 | 0.0271 | 0.0534 | 0.0354 | 2.80 |
| Br a | 0.2507 | 0.0852 | 0.5852 | 0.0226 | 0.0295 | 0.0625 | 0.0382 | 3.01 |
| Br a | 0.1103 | 0.8384 | 0.4979 | 0.0228 | 0.0255 | 0.0603 | 0.0362 | 2.86 |
| Br a | 0.3777 | 0.9800 | 0.3319 | 0.0235 | 0.0270 | 0.0580 | 0.0362 | 2.86 |
| Br a | 0.5895 | 0.6801 | 0.3282 | 0.0226 | 0.0267 | 0.0574 | 0.0356 | 2.81 |
| Br a | 0.8080 | 0.7157 | 0.6371 | 0.0255 | 0.0402 | 0.0587 | 0.0415 | 3.27 |
| Br a | 0.9813 | 0.9402 | 0.7278 | 0.0261 | 0.0358 | 0.0449 | 0.0356 | 2.81 |
| Br a | 0.0317 | 0.4006 | 0.6008 | 0.0298 | 0.0462 | 0.0494 | 0.0418 | 3.30 |
| Br a | 0.2277 | 0.6424 | 0.7315 | 0.0260 | 0.0378 | 0.0546 | 0.0395 | 3.12 |
| Br a | 0.7248 | 0.9100 | 0.4176 | 0.0240 | 0.0298 | 0.0580 | 0.0373 | 2.94 |
| Br a | 0.8846 | 0.1534 | 0.5140 | 0.0223 | 0.0266 | 0.0668 | 0.0386 | 3.04 |
| Br a | 0.3485 | 0.2011 | 0.1111 | 0.0233 | 0.0254 | 0.0394 | 0.0294 | 2.32 |
| Br a | 0.4606 | 0.1085 | 0.8856 | 0.0239 | 0.0280 | 0.0593 | 0.0370 | 2.92 |
| Br a | 0.6483 | 0.1240 | 0.2218 | 0.0237 | 0.0240 | 0.0815 | 0.0431 | 3.40 |
| Br a | 0.5454 | 0.2343 | 0.4501 | 0.0223 | 0.0263 | 0.0636 | 0.0374 | 2.96 |
| Br a | 0.2572 | 0.4170 | 0.9179 | 0.0221 | 0.0305 | 0.0662 | 0.0396 | 3.13 |
| Br a | 0.1282 | 0.1962 | 0.8061 | 0.0230 | 0.0288 | 0.0503 | 0.0340 | 2.69 |
| Br a | 0.4048 | 0.3241 | 0.6723 | 0.0209 | 0.0293 | 0.0591 | 0.0364 | 2.88 |
| Br a | 0.6179 | 0.0266 | 0.6625 | 0.0216 | 0.0336 | 0.0612 | 0.0388 | 3.06 |
| Br a | 0.7990 | 0.0245 | 0.9474 | 0.0271 | 0.0451 | 0.0787 | 0.0503 | 3.97 |
| Br a | 0.9921 | 0.2894 | 0.0441 | 0.0265 | 0.0402 | 0.1164 | 0.0610 | 4.82 |
| Br a | 0.0160 | 0.7166 | 0.9381 | 0.0279 | 0.0393 | 0.0428 | 0.0367 | 2.90 |
| Br a | 0.1902 | 0.9720 | 0.0149 | 0.0255 | 0.0407 | 0.1096 | 0.0586 | 4.63 |
| Br a | 0.7745 | 0.2635 | 0.7410 | 0.0248 | 0.0265 | 0.0567 | 0.0360 | 2.84 |
| Br a | 0.8846 | 0.4822 | 0.8492 | 0.0233 | 0.0258 | 0.0388 | 0.0293 | 2.31 |
| Br a | 0.3296 | 0.5391 | 0.4612 | 0.0236 | 0.0252 | 0.0502 | 0.0330 | 2.61 |
| Br a | 0.4465 | 0.4401 | 0.2269 | 0.0267 | 0.0298 | 0.0646 | 0.0404 | 3.19 |
| Br a | 0.6766 | 0.4702 | 0.5417 | 0.0231 | 0.0282 | 0.0481 | 0.0331 | 2.62 |
| Br a | 0.5566 | 0.5573 | 0.7721 | 0.0244 | 0.0299 | 0.0615 | 0.0386 | 3.05 |
| Br a | 0.2331 | 0.7433 | 0.2598 | 0.0243 | 0.0275 | 0.0549 | 0.0356 | 2.81 |
| Br a | 0.1209 | 0.5130 | 0.1547 | 0.0242 | 0.0258 | 0.0446 | 0.0315 | 2.49 |
| Br a | 0.3942 | 0.6485 | 0.9994 | 0.0232 | 0.0276 | 0.0688 | 0.0399 | 3.15 |
| Br a | 0.6092 | 0.3485 | 0.0005 | 0.0241 | 0.0264 | 0.0699 | 0.0401 | 3.17 |
| Y a | 0.2152 | 0.8664 | 0.6438 | 0.0193 | 0.0271 | 0.0308 | 0.0257 | 2.03 |
| Y a | 0.7803 | 0.8083 | 0.0158 | 0.0192 | 0.0282 | 0.0310 | 0.0261 | 2.06 |
| Y a | 0.3443 | 0.7632 | 0.4052 | 0.0206 | 0.0222 | 0.0350 | 0.0260 | 2.05 |
| Y a | 0.6252 | 0.8954 | 0.2637 | 0.0206 | 0.0221 | 0.0334 | 0.0253 | 2.00 |
| Y a | 0.2197 | 0.1936 | 0.9656 | 0.0231 | 0.0242 | 0.0304 | 0.0259 | 2.05 |
| Y a | 0.7744 | 0.1260 | 0.3704 | 0.0197 | 0.0258 | 0.0300 | 0.0252 | 1.99 |
| Y a | 0.3699 | 0.1042 | 0.7288 | 0.0224 | 0.0263 | 0.0316 | 0.0267 | 2.11 |
| Y a | 0.6520 | 0.2469 | 0.6012 | 0.0201 | 0.0256 | 0.0325 | 0.0261 | 2.06 |
| Y a | 0.2085 | 0.5160 | 0.3187 | 0.0196 | 0.0270 | 0.0348 | 0.0271 | 2.14 |
| Y a | 0.7980 | 0.4939 | 0.6841 | 0.0200 | 0.0289 | 0.0320 | 0.0270 | 2.13 |
| Y a | 0.3606 | 0.4332 | 0.0683 | 0.0204 | 0.0227 | 0.0351 | 0.0261 | 2.06 |
| Y a | 0.6418 | 0.5644 | 0.9300 | 0.0208 | 0.0230 | 0.0364 | 0.0267 | 2.11 |
| Ag a | 0.9479 | 0.7080 | 0.7697 | 0.0377 | 0.0645 | 0.0882 | 0.0635 | 5.01 |
| Ag a | 0.0565 | 0.9409 | 0.8892 | 0.0344 | 0.0630 | 0.1166 | 0.0713 | 5.63 |
| Au a | 0.8837 | 0.4732 | 0.3445 | 0.0336 | 0.0355 | 0.0538 | 0.0410 | 3.24 |
| Au a | 0.1147 | 0.5343 | 0.6643 | 0.0321 | 0.0360 | 0.0510 | 0.0397 | 3.13 |

| T (K) | Mean U of K | Mean U of Br | Mean U of Y | Mean U of Ag | Mean U of Au |
| --- | --- | --- | --- | --- | --- |
| 0 | 0.0061 | 0.0032 | 0.0022 | 0.0043 | 0.0024 |
| 100 | 0.0369 | 0.0135 | 0.0091 | 0.0228 | 0.0136 |
| 200 | 0.0724 | 0.0264 | 0.0176 | 0.0450 | 0.0270 |
| 300 | 0.1081 | 0.0393 | 0.0262 | 0.0674 | 0.0403 |
| 400 | 0.1440 | 0.0524 | 0.0348 | 0.0898 | 0.0538 |
| 600 | 0.2157 | 0.0784 | 0.0521 | 0.1346 | 0.0806 |
| 900 | 0.3234 | 0.1176 | 0.0781 | 0.2018 | 0.1209 |

#### The strongest X-ray line, worked through

For −3 1 2, d = 2.9212 Å, so 2θ = 30.58° and sin θ/λ = 0.1712 per Å. Each element's sum is over its atoms in the calculated cell of 60, and holds their phases and thermal factors.

| Element | f (electrons) | Sum, real part | Imaginary part |
| --- | --- | --- | --- |
| K | 14.60 | −1.418 | 0.202 |
| Br | 29.08 | −36.027 | −0.049 |
| Y | 31.91 | −11.064 | −0.190 |
| Ag | 39.90 | −1.443 | 0.228 |
| Au | 69.65 | −1.837 | −0.174 |

Adding f times each sum gives |F| = 1606.8 electrons. The line's strength is |F|² times the number of equivalent reflections, 2, times the Lorentz and polarisation factor (1 + cos²2θ)/(sin²θ·cos θ) = 26.0. Neutrons have the same form without the factor 1 + cos²2θ.

#### Lines

From 2θ = 3.1° to 70°, 209 distinct reflections reach 1% of the strongest for X-rays or for neutrons. These are the 150 strongest. Reflections that overlap are listed apart.

| h k l | d (Å) | 2θ (°) | Equivalents | X-ray F (electrons) | X-ray strength (strongest = 100) | Neutron F (fm) | Neutron strength (strongest = 100) |
| --- | --- | --- | --- | --- | --- | --- | --- |
| 0 0 1 | 15.7246 | 5.62 | 2 | 91.9 | 10.5 | 11.1 | 2.7 |
| 0 1 0 | 11.7594 | 7.51 | 2 | 129.4 | 11.6 | 11.7 | 1.7 |
| 1 0 0 | 10.6552 | 8.29 | 2 | 86.3 | 4.2 | 1.1 | 0.0 |
| 1 0 1 | 9.1922 | 9.61 | 2 | 80.6 | 2.7 | 9.7 | 0.7 |
| 1 1 0 | 8.9913 | 9.83 | 2 | 96.9 | 3.8 | 10.9 | 0.9 |
| 0 1 −1 | 8.9164 | 9.91 | 2 | 92.4 | 3.4 | 1.3 | 0.0 |
| 1 0 −1 | 8.4912 | 10.41 | 2 | 122.1 | 5.3 | 11.0 | 0.8 |
| 0 0 2 | 7.8623 | 11.24 | 2 | 119.3 | 4.4 | 14.1 | 1.1 |
| 1 1 −1 | 7.3061 | 12.10 | 2 | 89.9 | 2.1 | 40.2 | 7.6 |
| 1 −1 0 | 7.1230 | 12.42 | 2 | 95.4 | 2.3 | 7.2 | 0.2 |
| 1 0 2 | 6.6009 | 13.40 | 2 | 133.7 | 3.8 | 11.2 | 0.5 |
| −1 1 1 | 6.5276 | 13.55 | 2 | 95.9 | 1.9 | 8.0 | 0.2 |
| 1 1 2 | 6.4675 | 13.68 | 2 | 191.8 | 7.6 | 22.9 | 1.9 |
| 1 −1 1 | 6.4497 | 13.72 | 2 | 543.8 | 60.6 | 107.9 | 42.9 |
| 0 1 −2 | 6.2001 | 14.27 | 2 | 123.3 | 2.9 | 16.3 | 0.9 |
| 0 2 0 | 5.8797 | 15.06 | 2 | 129.0 | 2.8 | 12.6 | 0.5 |
| 1 2 1 | 5.6965 | 15.54 | 2 | 171.0 | 4.6 | 49.0 | 6.9 |
| 2 0 0 | 5.3276 | 16.63 | 2 | 159.0 | 3.5 | 41.8 | 4.4 |
| −1 1 2 | 5.3212 | 16.65 | 2 | 215.4 | 6.4 | 50.9 | 6.5 |
| 0 0 3 | 5.2415 | 16.90 | 2 | 361.2 | 17.5 | 64.6 | 10.2 |
| 1 −1 2 | 5.2373 | 16.92 | 2 | 163.5 | 3.6 | 17.4 | 0.7 |
| 2 0 1 | 5.1819 | 17.10 | 2 | 120.1 | 1.9 | 11.1 | 0.3 |
| 1 2 −1 | 5.1258 | 17.29 | 2 | 136.9 | 2.4 | 13.4 | 0.4 |
| 1 2 2 | 5.0426 | 17.57 | 2 | 125.0 | 1.9 | 11.2 | 0.3 |
| 0 1 3 | 5.0174 | 17.66 | 2 | 116.2 | 1.6 | 9.8 | 0.2 |
| 2 1 −1 | 4.8504 | 18.28 | 2 | 207.4 | 4.9 | 28.3 | 1.7 |
| 2 1 2 | 4.7337 | 18.73 | 2 | 123.8 | 1.7 | 45.3 | 4.1 |
| 2 0 2 | 4.5961 | 19.30 | 2 | 124.5 | 1.6 | 11.4 | 0.2 |
| −1 2 1 | 4.5868 | 19.34 | 2 | 167.3 | 2.8 | 23.3 | 1.0 |
| 0 1 −3 | 4.5865 | 19.34 | 2 | 167.1 | 2.8 | 16.9 | 0.5 |
| 0 2 −2 | 4.4582 | 19.90 | 2 | 154.0 | 2.3 | 38.3 | 2.6 |
| 1 2 −2 | 4.3107 | 20.59 | 2 | 212.2 | 4.0 | 33.3 | 1.8 |
| 1 1 −3 | 4.2361 | 20.95 | 2 | 138.1 | 1.6 | 17.5 | 0.5 |
| 2 −1 2 | 3.9370 | 22.57 | 2 | 168.8 | 2.1 | 18.4 | 0.5 |
| 0 3 0 | 3.9198 | 22.67 | 2 | 237.8 | 4.1 | 44.2 | 2.7 |
| −2 1 2 | 3.8506 | 23.08 | 2 | 190.4 | 2.5 | 25.6 | 0.9 |
| 1 3 −1 | 3.7306 | 23.83 | 2 | 205.1 | 2.8 | 28.2 | 1.0 |
| 0 3 −1 | 3.7003 | 24.03 | 2 | 171.1 | 1.9 | 22.9 | 0.6 |
| 0 2 −3 | 3.6976 | 24.05 | 2 | 219.4 | 3.1 | 31.4 | 1.2 |
| 2 0 −3 | 3.5867 | 24.80 | 2 | 441.7 | 11.8 | 96.8 | 10.9 |
| 2 3 0 | 3.5738 | 24.89 | 2 | 514.6 | 15.9 | 105.6 | 12.8 |
| 1 2 4 | 3.5221 | 25.27 | 2 | 457.0 | 12.1 | 106.2 | 12.6 |
| 3 2 1 | 3.4388 | 25.89 | 2 | 485.9 | 13.0 | 125.2 | 16.7 |
| 1 −2 3 | 3.4053 | 26.15 | 2 | 210.6 | 2.4 | 28.7 | 0.9 |
| 1 1 −4 | 3.4029 | 26.17 | 2 | 791.3 | 33.8 | 163.5 | 28.0 |
| 1 3 −2 | 3.3537 | 26.56 | 2 | 170.7 | 1.5 | 29.3 | 0.9 |
| 0 3 3 | 3.3378 | 26.69 | 2 | 549.5 | 15.6 | 139.6 | 19.6 |
| 2 2 4 | 3.2338 | 27.56 | 2 | 176.2 | 1.5 | 32.0 | 1.0 |
| 2 −2 2 | 3.2249 | 27.64 | 2 | 825.5 | 32.8 | 173.9 | 28.5 |
| 3 0 −2 | 3.1380 | 28.42 | 2 | 226.3 | 2.3 | 39.1 | 1.4 |
| 0 2 −4 | 3.1001 | 28.78 | 2 | 218.4 | 2.1 | 34.2 | 1.0 |
| 1 2 −4 | 3.0207 | 29.55 | 2 | 259.2 | 2.8 | 41.6 | 1.4 |
| 1 4 0 | 3.0174 | 29.58 | 2 | 245.1 | 2.5 | 53.0 | 2.3 |
| 3 3 0 | 2.9971 | 29.79 | 2 | 228.9 | 2.1 | 32.3 | 0.9 |
| 1 2 5 | 2.9697 | 30.07 | 2 | 200.7 | 1.6 | 30.8 | 0.8 |
| −3 1 2 | 2.9212 | 30.58 | 2 | 1606.8 | 100.0 | 358.3 | 100.0 |
| 2 1 5 | 2.8923 | 30.89 | 2 | 1350.0 | 69.1 | 327.9 | 82.2 |
| 1 4 −1 | 2.8855 | 30.97 | 2 | 1353.8 | 69.1 | 329.5 | 82.6 |
| 3 1 4 | 2.8538 | 31.32 | 2 | 234.1 | 2.0 | 35.2 | 0.9 |
| 2 0 5 | 2.8153 | 31.76 | 2 | 204.5 | 1.5 | 31.9 | 0.7 |
| 3 2 4 | 2.7923 | 32.03 | 2 | 486.0 | 8.3 | 106.0 | 8.0 |
| 2 3 −3 | 2.7470 | 32.57 | 2 | 291.0 | 2.9 | 63.2 | 2.8 |
| 2 4 −1 | 2.7434 | 32.61 | 2 | 196.8 | 1.3 | 47.2 | 1.5 |
| 4 2 1 | 2.6932 | 33.24 | 2 | 231.7 | 1.7 | 42.8 | 1.2 |
| 4 1 2 | 2.6830 | 33.37 | 2 | 364.3 | 4.3 | 91.0 | 5.5 |
| −3 1 3 | 2.6807 | 33.40 | 2 | 246.0 | 1.9 | 50.7 | 1.7 |
| 4 1 −1 | 2.6454 | 33.86 | 2 | 186.4 | 1.1 | 54.9 | 1.9 |
| 0 2 −5 | 2.6439 | 33.88 | 2 | 417.8 | 5.4 | 99.5 | 6.4 |
| −1 4 2 | 2.6083 | 34.35 | 2 | 439.1 | 5.8 | 97.2 | 5.9 |
| 1 −4 1 | 2.6044 | 34.41 | 2 | 265.0 | 2.1 | 59.8 | 2.2 |
| 1 0 6 | 2.5968 | 34.51 | 2 | 266.9 | 2.1 | 57.0 | 2.0 |
| −2 3 3 | 2.5556 | 35.09 | 2 | 164.3 | 0.8 | 54.1 | 1.8 |
| 4 1 3 | 2.5502 | 35.16 | 2 | 244.0 | 1.7 | 41.8 | 1.1 |
| 1 2 6 | 2.5461 | 35.22 | 2 | 229.8 | 1.5 | 43.4 | 1.1 |
| 4 3 0 | 2.4847 | 36.12 | 2 | 276.5 | 2.1 | 46.8 | 1.3 |
| 1 5 1 | 2.4415 | 36.78 | 2 | 248.4 | 1.6 | 46.5 | 1.2 |
| 4 1 4 | 2.3789 | 37.79 | 2 | 251.6 | 1.5 | 48.8 | 1.3 |
| 1 4 5 | 2.3583 | 38.13 | 2 | 249.4 | 1.5 | 46.1 | 1.1 |
| 0 3 6 | 2.3111 | 38.94 | 2 | 324.3 | 2.4 | 70.0 | 2.4 |
| 4 0 −3 | 2.2970 | 39.19 | 2 | 168.4 | 0.6 | 63.8 | 2.0 |
| 4 3 −2 | 2.2698 | 39.68 | 2 | 277.0 | 1.7 | 67.0 | 2.2 |
| 1 4 −4 | 2.2391 | 40.24 | 2 | 231.3 | 1.1 | 74.0 | 2.6 |
| 3 5 1 | 2.2389 | 40.25 | 2 | 364.5 | 2.8 | 87.3 | 3.6 |
| 1 2 7 | 2.2184 | 40.64 | 2 | 256.0 | 1.4 | 72.2 | 2.4 |
| −4 2 1 | 2.2101 | 40.80 | 2 | 396.4 | 3.2 | 98.8 | 4.5 |
| 3 0 6 | 2.2003 | 40.99 | 2 | 418.4 | 3.6 | 99.0 | 4.5 |
| −3 1 5 | 2.1960 | 41.07 | 2 | 438.9 | 3.9 | 98.1 | 4.4 |
| 4 1 5 | 2.1941 | 41.11 | 2 | 204.2 | 0.8 | 61.2 | 1.7 |
| 0 5 −2 | 2.1822 | 41.34 | 2 | 306.6 | 1.9 | 84.1 | 3.2 |
| 2 5 −2 | 2.1688 | 41.61 | 2 | 316.4 | 2.0 | 71.9 | 2.3 |
| 3 3 6 | 2.1558 | 41.87 | 2 | 355.6 | 2.5 | 84.5 | 3.1 |
| 2 2 7 | 2.1558 | 41.87 | 2 | 287.0 | 1.6 | 62.3 | 1.7 |
| 3 −3 3 | 2.1499 | 41.99 | 2 | 350.5 | 2.4 | 89.5 | 3.5 |
| 5 0 0 | 2.1310 | 42.38 | 2 | 247.5 | 1.2 | 79.3 | 2.7 |
| 4 3 −3 | 2.1209 | 42.59 | 2 | 978.2 | 17.9 | 266.1 | 30.1 |
| 3 5 4 | 2.0786 | 43.50 | 2 | 1184.5 | 25.0 | 297.5 | 36.2 |
| −1 2 7 | 2.0756 | 43.57 | 2 | 1077.4 | 20.7 | 293.1 | 35.1 |
| 5 0 3 | 2.0356 | 44.47 | 2 | 1003.5 | 17.1 | 275.6 | 29.9 |
| 5 2 −2 | 2.0245 | 44.73 | 2 | 393.1 | 2.6 | 96.0 | 3.6 |
| 1 −3 6 | 2.0087 | 45.10 | 2 | 1239.7 | 25.3 | 310.7 | 37.1 |
| 3 4 −4 | 2.0052 | 45.18 | 2 | 277.4 | 1.3 | 79.2 | 2.4 |
| −3 4 2 | 1.9965 | 45.39 | 2 | 308.2 | 1.5 | 73.9 | 2.1 |
| 2 6 0 | 1.9939 | 45.45 | 2 | 281.0 | 1.3 | 64.3 | 1.6 |
| −2 5 1 | 1.9909 | 45.52 | 2 | 1115.1 | 20.0 | 307.3 | 35.7 |
| 4 4 5 | 1.9896 | 45.56 | 2 | 314.3 | 1.6 | 90.5 | 3.1 |
| 0 1 8 | 1.9778 | 45.84 | 2 | 359.4 | 2.0 | 88.8 | 3.0 |
| −2 3 6 | 1.9738 | 45.94 | 2 | 360.6 | 2.1 | 101.1 | 3.8 |
| 3 5 5 | 1.9676 | 46.09 | 2 | 273.5 | 1.2 | 66.9 | 1.7 |
| 2 6 3 | 1.9673 | 46.10 | 2 | 446.2 | 3.1 | 105.4 | 4.1 |
| 5 3 −3 | 1.8455 | 49.34 | 2 | 252.3 | 0.9 | 67.5 | 1.5 |
| 5 5 1 | 1.8206 | 50.06 | 2 | 396.6 | 2.0 | 96.0 | 3.0 |
| 6 1 2 | 1.8147 | 50.24 | 2 | 459.5 | 2.7 | 117.4 | 4.4 |
| 3 1 −7 | 1.8133 | 50.28 | 2 | 343.9 | 1.5 | 95.0 | 2.9 |
| 0 2 −8 | 1.8001 | 50.67 | 2 | 275.1 | 1.0 | 80.2 | 2.0 |
| 4 0 −6 | 1.7933 | 50.88 | 2 | 449.6 | 2.5 | 109.7 | 3.8 |
| 4 6 0 | 1.7869 | 51.07 | 2 | 368.9 | 1.7 | 94.5 | 2.8 |
| 6 1 −1 | 1.7853 | 51.12 | 2 | 217.1 | 0.6 | 74.7 | 1.7 |
| 4 6 3 | 1.7848 | 51.14 | 2 | 239.1 | 0.7 | 80.3 | 2.0 |
| 1 5 7 | 1.7769 | 51.38 | 2 | 271.2 | 0.9 | 83.1 | 2.1 |
| 4 −4 1 | 1.7663 | 51.71 | 2 | 312.8 | 1.2 | 74.2 | 1.7 |
| 5 3 6 | 1.7626 | 51.83 | 2 | 351.8 | 1.5 | 91.3 | 2.5 |
| 2 4 8 | 1.7610 | 51.88 | 2 | 382.5 | 1.8 | 99.5 | 3.0 |
| 2 5 −5 | 1.7591 | 51.94 | 2 | 304.5 | 1.1 | 98.8 | 3.0 |
| 1 0 9 | 1.7481 | 52.29 | 2 | 276.4 | 0.9 | 90.9 | 2.5 |
| 3 −3 6 | 1.7458 | 52.37 | 2 | 234.6 | 0.6 | 72.0 | 1.5 |
| −3 4 5 | 1.7425 | 52.47 | 2 | 336.3 | 1.3 | 106.7 | 3.4 |
| 6 2 4 | 1.7359 | 52.69 | 2 | 327.2 | 1.2 | 82.6 | 2.0 |
| 0 4 8 | 1.7333 | 52.77 | 2 | 335.6 | 1.3 | 87.5 | 2.3 |
| 1 7 2 | 1.7320 | 52.82 | 2 | 453.6 | 2.4 | 120.1 | 4.3 |
| 2 6 6 | 1.7200 | 53.21 | 2 | 276.1 | 0.9 | 70.7 | 1.5 |
| 6 4 2 | 1.7194 | 53.23 | 2 | 878.7 | 8.7 | 236.1 | 16.2 |
| 5 −3 0 | 1.7141 | 53.41 | 2 | 508.9 | 2.9 | 129.5 | 4.9 |
| 4 −1 7 | 1.7109 | 53.52 | 2 | 289.6 | 0.9 | 96.4 | 2.7 |
| 6 4 0 | 1.7032 | 53.78 | 2 | 286.2 | 0.9 | 75.9 | 1.6 |
| 2 2 −8 | 1.7015 | 53.84 | 2 | 975.3 | 10.5 | 261.0 | 19.5 |
| 1 −6 3 | 1.6953 | 54.05 | 2 | 377.6 | 1.6 | 120.6 | 4.1 |
| 4 3 −6 | 1.6774 | 54.68 | 2 | 278.0 | 0.8 | 90.7 | 2.3 |
| 0 6 6 | 1.6689 | 54.98 | 2 | 1021.6 | 11.0 | 281.9 | 22.0 |
| 6 4 −1 | 1.6665 | 55.06 | 2 | 381.0 | 1.5 | 100.4 | 2.8 |
| 5 −3 3 | 1.6369 | 56.14 | 2 | 203.0 | 0.4 | 76.1 | 1.5 |
| 3 3 9 | 1.6302 | 56.39 | 2 | 304.7 | 0.9 | 77.0 | 1.6 |
| 4 −4 4 | 1.6124 | 57.07 | 2 | 1038.1 | 10.4 | 284.6 | 21.1 |
| 6 −1 4 | 1.5975 | 57.66 | 2 | 334.2 | 1.1 | 91.0 | 2.1 |
| 7 3 3 | 1.5377 | 60.12 | 2 | 242.8 | 0.5 | 79.8 | 1.5 |
| −1 7 5 | 1.4916 | 62.18 | 2 | 353.0 | 1.0 | 95.5 | 2.1 |
| −6 2 4 | 1.4606 | 63.66 | 2 | 836.1 | 5.3 | 239.6 | 12.7 |
| 5 3 9 | 1.4481 | 64.27 | 2 | 273.7 | 0.6 | 95.3 | 2.0 |
| 4 2 10 | 1.4461 | 64.37 | 2 | 809.5 | 4.8 | 235.9 | 12.1 |
| 2 8 −2 | 1.4427 | 64.54 | 2 | 784.3 | 4.5 | 229.7 | 11.4 |
| 4 −1 10 | 1.3613 | 68.92 | 2 | 319.3 | 0.7 | 91.0 | 1.6 |

### Limits

As a test, six supercells were drawn from the harmonic phonons' own distribution of displacements, with zero-point motion. This is the rms force that the harmonic constants miss in them, as a share of the whole, at the first of 100, 300 and 600 K where it passes 40%. The test's supercell is smaller than the phonons', and has harmonic constants of its own. A large share need not shift an element's mean frequency much.

| T (K) | All atoms of ordering F1-1 | K | Br | Y | Ag | Au |
| --- | --- | --- | --- | --- | --- | --- |
| 300 | 36% | 65% | 36% | 27% | 69% | 39% |
| 600 | 50% | 52% | 46% | 41% | 87% | 65% |

| T (K) | All atoms of ordering F1-3 | K | Br | Y | Ag | Au |
| --- | --- | --- | --- | --- | --- | --- |
| 300 | 33% | 39% | 33% | 27% | 76% | 31% |
| 600 | 63% | 51% | 52% | 38% | 93% | 90% |

Texture, absorption, anomalous scattering and diffuse scattering are left out. Each ordering is periodic, so lines that come only from its order would be weaker, broader or absent in a disordered sample. With the force constants interpolated between the supercell's own wave vectors, ordering F1-3 has imaginary modes down to 0.02i THz, which are left out of any sum that meets them. They may be artefacts of that interpolation. In ordering F1-1 50% of the rms force at 600 K isn't harmonic, so its values at that temperature and above are rough. For Ag in ordering F1-1 69% of the rms force isn't harmonic at 300 K, so that element's motion is rough from there. In ordering F1-3 63% of the rms force at 600 K isn't harmonic, so its values at that temperature and above are rough. For Ag in ordering F1-3 76% of the rms force isn't harmonic at 300 K, so that element's motion is rough from there. No separate long-range electric term is added to the phonons, so the splitting of longitudinal from transverse optical modes is missing at Γ and rough near it.

## Local structure and the atoms' vibrations of polymorph F1

The phonons here are calculated in the learned interatomic potential that was used for the structure search.

Total scattering and X-ray absorption fine structure see distances between atoms, blurred by vibration. Neighbours tend to move together, so the blur is less than their separate motions would give. For two atoms joined by the unit vector d, the mean square relative displacement is σ² = d·U₁·d + d·U₂·d − 2⟨(d·u₁)(d·u₂)⟩, where U is an atom's own mean square displacement and the last term is summed over all the phonons with their phases.

Polymorph F1 is an ensemble of orderings. This covers ordering F1-1 (P-1, 60 atoms) and ordering F1-3 (P1, 60 atoms), which stand for 91% and 9% of its weight at 300 K, each for itself and for any uncalculated orderings that are assigned to it.

### Ordering F1-1

The phonons are the learned potential's, from a supercell of 1200 atoms and a mesh of 8×6×6 wave vectors. Distances are those of its static structure, with no thermal expansion.

#### Near contacts

Each row is a set of contacts that symmetry makes equal, in the first shell of its two elements. Two elements are listed if their shortest distance is within 1.25 times the larger of their nearest-neighbour distances. A shell ends at the widest gap in their distances that begins within 1.35 times the shortest. σ² is in Å². The last column is the share of the two atoms' separate motion at 300 K that their moving together removes.

| Pair | Length (Å) | In the primitive cell | σ² at 20 K | σ² at 100 K | σ² at 200 K | σ² at 300 K | σ² at 450 K | σ² at 600 K | Correlation |
| --- | --- | --- | --- | --- | --- | --- | --- | --- | --- |
| K–Br | 3.115 | 2 | 0.0045 | 0.0062 | 0.0103 | 0.0148 | 0.0218 | 0.0288 | 81% |
| K–Br | 3.119 | 2 | 0.0045 | 0.0062 | 0.0104 | 0.0149 | 0.0220 | 0.0291 | 85% |
| K–Br | 3.183 | 2 | 0.0049 | 0.0072 | 0.0123 | 0.0179 | 0.0264 | 0.0350 | 79% |
| K–Br | 3.198 | 2 | 0.0055 | 0.0094 | 0.0167 | 0.0244 | 0.0362 | 0.0480 | 81% |
| K–Br | 3.223 | 2 | 0.0059 | 0.0104 | 0.0186 | 0.0272 | 0.0404 | 0.0537 | 83% |
| K–Br | 3.412 | 2 | 0.0082 | 0.0191 | 0.0361 | 0.0535 | 0.0798 | 0.1061 | 62% |
| Y–Br | 2.707 | 2 | 0.0020 | 0.0022 | 0.0032 | 0.0045 | 0.0064 | 0.0085 | 91% |
| Y–Br | 2.711 | 2 | 0.0020 | 0.0023 | 0.0034 | 0.0047 | 0.0068 | 0.0089 | 91% |
| Y–Br | 2.712 | 2 | 0.0020 | 0.0023 | 0.0033 | 0.0046 | 0.0067 | 0.0088 | 91% |
| Y–Br | 2.750 | 2 | 0.0021 | 0.0025 | 0.0037 | 0.0052 | 0.0076 | 0.0100 | 90% |
| Y–Br | 2.756 | 2 | 0.0021 | 0.0025 | 0.0037 | 0.0052 | 0.0076 | 0.0100 | 88% |
| Y–Br | 2.763 | 2 | 0.0022 | 0.0026 | 0.0040 | 0.0056 | 0.0081 | 0.0107 | 89% |
| Y–Br | 2.765 | 2 | 0.0022 | 0.0026 | 0.0039 | 0.0055 | 0.0080 | 0.0106 | 91% |
| Y–Br | 2.768 | 2 | 0.0022 | 0.0026 | 0.0040 | 0.0056 | 0.0082 | 0.0108 | 89% |
| Y–Br | 2.772 | 2 | 0.0022 | 0.0026 | 0.0040 | 0.0056 | 0.0081 | 0.0107 | 88% |
| Y–Br | 2.773 | 2 | 0.0022 | 0.0027 | 0.0041 | 0.0058 | 0.0084 | 0.0110 | 90% |
| Y–Br | 2.777 | 2 | 0.0022 | 0.0027 | 0.0041 | 0.0058 | 0.0085 | 0.0112 | 88% |
| Y–Br | 2.780 | 2 | 0.0022 | 0.0027 | 0.0041 | 0.0058 | 0.0085 | 0.0112 | 88% |
| Y–Br | 2.782 | 2 | 0.0022 | 0.0027 | 0.0042 | 0.0059 | 0.0086 | 0.0113 | 88% |
| Y–Br | 2.783 | 2 | 0.0022 | 0.0027 | 0.0042 | 0.0058 | 0.0085 | 0.0112 | 88% |
| Y–Br | 2.786 | 2 | 0.0022 | 0.0028 | 0.0043 | 0.0060 | 0.0087 | 0.0115 | 87% |
| Y–Br | 2.791 | 2 | 0.0023 | 0.0028 | 0.0043 | 0.0061 | 0.0089 | 0.0117 | 89% |
| Y–Br | 2.793 | 2 | 0.0023 | 0.0028 | 0.0043 | 0.0061 | 0.0088 | 0.0116 | 88% |
| Y–Br | 2.794 | 2 | 0.0023 | 0.0028 | 0.0044 | 0.0063 | 0.0091 | 0.0120 | 88% |
| Y–Br | 2.794 | 2 | 0.0023 | 0.0028 | 0.0043 | 0.0061 | 0.0089 | 0.0117 | 88% |
| Y–Br | 2.795 | 2 | 0.0022 | 0.0027 | 0.0041 | 0.0058 | 0.0084 | 0.0111 | 91% |
| Y–Br | 2.798 | 2 | 0.0023 | 0.0028 | 0.0043 | 0.0061 | 0.0089 | 0.0117 | 88% |
| Y–Br | 2.800 | 2 | 0.0023 | 0.0028 | 0.0044 | 0.0062 | 0.0090 | 0.0119 | 87% |
| Y–Br | 2.803 | 2 | 0.0023 | 0.0029 | 0.0045 | 0.0063 | 0.0092 | 0.0121 | 87% |
| Y–Br | 2.804 | 2 | 0.0023 | 0.0029 | 0.0045 | 0.0064 | 0.0093 | 0.0122 | 88% |
| Y–Br | 2.806 | 2 | 0.0023 | 0.0029 | 0.0045 | 0.0063 | 0.0092 | 0.0122 | 87% |
| Y–Br | 2.808 | 2 | 0.0023 | 0.0029 | 0.0045 | 0.0064 | 0.0093 | 0.0123 | 87% |
| Y–Br | 2.809 | 2 | 0.0023 | 0.0029 | 0.0046 | 0.0065 | 0.0094 | 0.0124 | 89% |
| Y–Br | 2.811 | 2 | 0.0023 | 0.0029 | 0.0045 | 0.0064 | 0.0093 | 0.0122 | 87% |
| Y–Br | 2.812 | 2 | 0.0024 | 0.0030 | 0.0047 | 0.0067 | 0.0098 | 0.0130 | 88% |
| Y–Br | 2.814 | 2 | 0.0023 | 0.0029 | 0.0045 | 0.0064 | 0.0093 | 0.0122 | 87% |
| Y–Br | 2.816 | 2 | 0.0023 | 0.0029 | 0.0046 | 0.0065 | 0.0095 | 0.0125 | 87% |
| Y–Br | 2.832 | 2 | 0.0024 | 0.0031 | 0.0049 | 0.0070 | 0.0103 | 0.0135 | 85% |
| Y–Br | 2.834 | 2 | 0.0024 | 0.0030 | 0.0048 | 0.0068 | 0.0099 | 0.0130 | 85% |
| Y–Br | 2.836 | 2 | 0.0024 | 0.0031 | 0.0049 | 0.0069 | 0.0101 | 0.0133 | 85% |
| Y–Br | 2.846 | 2 | 0.0025 | 0.0032 | 0.0051 | 0.0073 | 0.0107 | 0.0141 | 86% |
| Y–Br | 2.858 | 2 | 0.0025 | 0.0033 | 0.0054 | 0.0077 | 0.0113 | 0.0149 | 86% |
| Ag–Br | 2.659 | 2 | 0.0028 | 0.0041 | 0.0070 | 0.0102 | 0.0151 | 0.0200 | 86% |
| Ag–Br | 2.734 | 2 | 0.0035 | 0.0061 | 0.0110 | 0.0162 | 0.0240 | 0.0319 | 79% |
| Ag–Br | 2.814 | 2 | 0.0043 | 0.0086 | 0.0158 | 0.0234 | 0.0349 | 0.0464 | 77% |
| Ag–Br | 3.050 | 2 | 0.0062 | 0.0164 | 0.0315 | 0.0469 | 0.0701 | 0.0934 | 55% |
| Ag–Br | 3.369 | 2 | 0.0088 | 0.0278 | 0.0543 | 0.0812 | 0.1215 | 0.1619 | 20% |
| Ag–Br | 3.383 | 2 | 0.0094 | 0.0301 | 0.0589 | 0.0880 | 0.1317 | 0.1755 | 19% |
| Au–Br | 2.406 | 2 | 0.0013 | 0.0015 | 0.0021 | 0.0029 | 0.0041 | 0.0054 | 97% |
| Au–Br | 2.411 | 2 | 0.0013 | 0.0015 | 0.0021 | 0.0028 | 0.0040 | 0.0053 | 97% |
| Ag–Au | 3.089 | 2 | 0.0068 | 0.0224 | 0.0439 | 0.0655 | 0.0982 | 0.1308 | 44% |

Where a shell is narrow, a measurement sees its thermal σ² and the static variance of its lengths added together. By kind, and split at any gap of over 0.2 Å, these are:

| Pair | Contacts in the primitive cell | Mean length (Å) | Static variance (Å²) | Thermal σ² at 20 K (Å²) | At 300 K | Range of lengths (Å) | Range of σ² at 300 K |
| --- | --- | --- | --- | --- | --- | --- | --- |
| K–Br | 12 | 3.208 | 0.0099 | 0.0056 | 0.0254 | 3.115 to 3.412 | 0.0148 to 0.0535 |
| Y–Br | 72 | 2.790 | 0.0012 | 0.0023 | 0.0061 | 2.707 to 2.858 | 0.0045 to 0.0077 |
| Ag–Br from 2.66 Å | 6 | 2.736 | 0.0040 | 0.0035 | 0.0166 | 2.659 to 2.814 | 0.0102 to 0.0234 |
| Ag–Br from 3.05 Å | 2 | 3.050 | 0.0000 | 0.0062 | 0.0469 | 3.050 to 3.050 | 0.0469 to 0.0469 |
| Ag–Br from 3.37 Å | 4 | 3.376 | 0.0000 | 0.0091 | 0.0846 | 3.369 to 3.383 | 0.0812 to 0.0880 |
| Au–Br | 4 | 2.409 | 0.0000 | 0.0013 | 0.0028 | 2.406 to 2.411 | 0.0028 to 0.0029 |
| Ag–Au | 2 | 3.089 | 0.0000 | 0.0068 | 0.0655 | 3.089 to 3.089 | 0.0655 to 0.0655 |

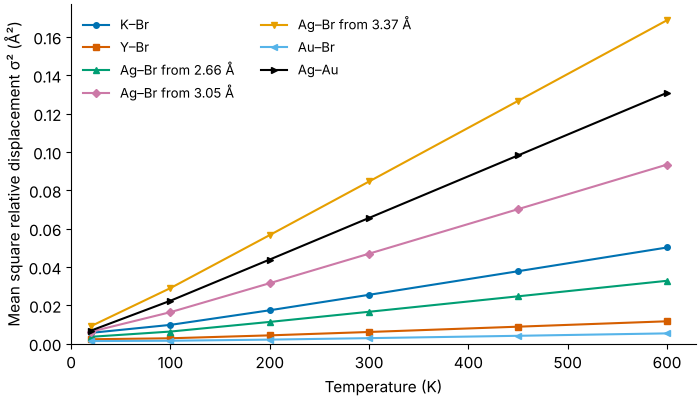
The mean σ² of each kind of near contact in ordering F1-1. A stiff bond has a small value that rises slowly.

#### Pair distribution

Every pair within 13.5 Å adds a Gaussian of variance σ² at its distance. With ρᵢⱼ(r) the pairs of two elements per Å and per atom, each counted from both of its atoms, ρ the atoms per Å³ and w an element's weight, G(r) = Σ wᵢ·wⱼ·ρᵢⱼ(r)/(⟨w⟩²·r) − 4πr·ρ. Here ρ = 1/33.276. For X-rays w is taken as the atomic number, and for neutrons it is the natural element's scattering length in pymatgen's table. At 300 K, in 1/Å²:

| r (Å) | X-rays | neutrons |
| --- | --- | --- |
| 1.20 | −0.45 | −0.45 |
| 1.30 | −0.49 | −0.49 |
| 1.40 | −0.53 | −0.53 |
| 1.50 | −0.57 | −0.57 |
| 1.60 | −0.60 | −0.60 |
| 1.70 | −0.64 | −0.64 |
| 1.80 | −0.68 | −0.68 |
| 1.90 | −0.72 | −0.72 |
| 2.00 | −0.76 | −0.76 |
| 2.10 | −0.79 | −0.79 |
| 2.20 | −0.83 | −0.83 |
| 2.30 | −0.76 | −0.81 |
| 2.40 | −0.07 | −0.45 |
| 2.50 | −0.68 | −0.78 |
| 2.60 | −0.43 | −0.46 |
| 2.70 | 1.71 | 1.91 |
| 2.80 | 3.17 | 3.55 |
| 2.90 | 0.81 | 0.92 |
| 3.00 | −0.64 | −0.71 |
| 3.10 | −0.81 | −0.89 |
| 3.20 | −0.83 | −0.92 |
| 3.30 | −0.86 | −0.95 |
| 3.40 | −0.81 | −0.91 |
| 3.50 | −0.59 | −0.70 |
| 3.60 | −0.12 | −0.20 |
| 3.70 | 0.58 | 0.57 |
| 3.80 | 1.18 | 1.26 |
| 3.90 | 1.47 | 1.61 |
| 4.00 | 1.60 | 1.78 |
| 4.10 | 1.47 | 1.64 |
| 4.20 | 0.89 | 1.00 |
| 4.30 | 0.21 | 0.22 |
| 4.40 | −0.26 | −0.31 |
| 4.50 | −0.49 | −0.56 |
| 4.60 | −0.56 | −0.62 |
| 4.70 | −0.52 | −0.56 |
| 4.80 | −0.43 | −0.44 |
| 4.90 | −0.45 | −0.44 |
| 5.00 | −0.50 | −0.49 |
| 5.10 | −0.58 | −0.59 |
| 5.20 | −0.70 | −0.74 |
| 5.30 | −0.81 | −0.88 |
| 5.40 | −0.75 | −0.83 |
| 5.50 | −0.46 | −0.49 |
| 5.60 | −0.43 | −0.45 |
| 5.70 | −0.77 | −0.81 |
| 5.80 | −0.90 | −0.97 |
| 5.90 | −0.74 | −0.82 |
| 6.00 | −0.41 | −0.49 |
| 6.10 | 0.05 | −0.02 |
| 6.20 | 0.57 | 0.54 |
| 6.30 | 0.99 | 1.01 |
| 6.40 | 1.18 | 1.23 |
| 6.50 | 1.14 | 1.22 |
| 6.60 | 1.02 | 1.12 |
| 6.70 | 0.95 | 1.07 |
| 6.80 | 0.94 | 1.09 |
| 6.90 | 0.94 | 1.10 |
| 7.00 | 0.85 | 0.99 |
| 7.10 | 0.64 | 0.73 |
| 7.20 | 0.30 | 0.35 |
| 7.30 | −0.11 | −0.11 |
| 7.40 | −0.51 | −0.55 |
| 7.50 | −0.83 | −0.89 |
| 7.60 | −1.00 | −1.08 |
| 7.70 | −1.03 | −1.11 |
| 7.80 | −0.97 | −1.04 |
| 7.90 | −0.86 | −0.92 |
| 8.00 | −0.73 | −0.77 |

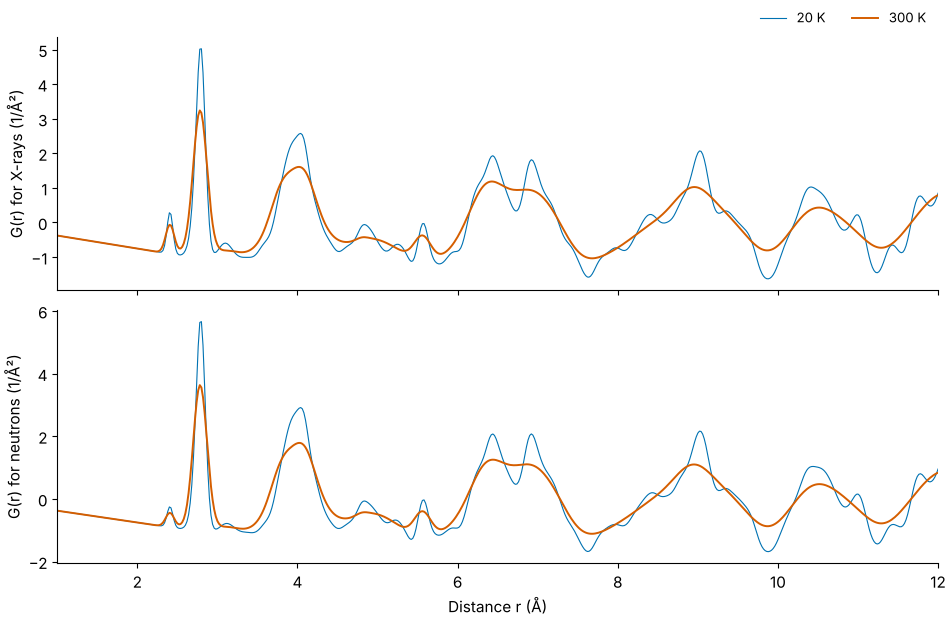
The reduced pair distribution function of ordering F1-1 at 20 and 300 K, weighted for X-rays and for neutrons. The peaks' widths come from harmonic vibration alone, with no instrument's blur.

#### Kinetic energies and isotopes

An atom's kinetic energy K is half of its share of every mode's energy, and its mean force constant is its mass times its mean square angular frequency. K exceeds the classical 3kT/2 by an amount that, when hot, goes as the force constant over the mass, so among one element's sites the stiffest draws the heavy isotopes most. Modes too soft to count elsewhere are given their classical energy here. For a nominal isotope one unit heavier than the element's mean mass m, whether or not it has one, ln β = (K/kT − 3/2)/(m + 1), to first order in the mass. For the first site below at 300 K that is (40.063/25.852 − 1.5)/(39.10 + 1) = 1.24×10⁻³. Between two phases at equilibrium the difference of their 1000 ln β is the vibrational part of the fractionation, per thousand. In the heaviest elements the nucleus's size matters more.

| Element | Atoms | Nearest neighbour (Å) | K at 20 K (meV) | K at 300 K | K at 600 K | Force constant (N/m) | 1000 ln β at 300 K | At 600 K |
| --- | --- | --- | --- | --- | --- | --- | --- | --- |
| K | 2 | 3.115 | 11.436 | 40.063 | 78.203 | 40 | 1.24 | 0.31 |
| Br | 2 | 2.406 | 11.484 | 40.248 | 78.299 | 95 | 0.70 | 0.18 |
| Br | 2 | 2.411 | 11.187 | 40.221 | 78.286 | 93 | 0.69 | 0.17 |
| Br | 2 | 2.711 | 9.413 | 39.725 | 78.033 | 61 | 0.45 | 0.11 |
| Br | 2 | 2.659 | 9.131 | 39.722 | 78.032 | 60 | 0.45 | 0.11 |
| Br | 2 | 2.773 | 9.850 | 39.810 | 78.076 | 66 | 0.49 | 0.12 |
| Br | 2 | 2.832 | 9.611 | 39.722 | 78.031 | 60 | 0.45 | 0.11 |
| Br | 2 | 2.811 | 10.453 | 39.872 | 78.107 | 70 | 0.52 | 0.13 |
| Br | 2 | 2.783 | 9.806 | 39.814 | 78.078 | 66 | 0.50 | 0.12 |
| Br | 2 | 2.782 | 10.293 | 39.892 | 78.117 | 71 | 0.53 | 0.13 |
| Br | 2 | 2.768 | 9.808 | 39.815 | 78.078 | 66 | 0.50 | 0.12 |
| Br | 2 | 2.791 | 9.425 | 39.744 | 78.043 | 62 | 0.46 | 0.12 |
| Br | 2 | 2.756 | 9.739 | 39.828 | 78.085 | 67 | 0.50 | 0.13 |
| Br | 2 | 2.777 | 9.698 | 39.803 | 78.073 | 66 | 0.49 | 0.12 |
| Br | 2 | 2.772 | 9.645 | 39.786 | 78.064 | 64 | 0.48 | 0.12 |
| Br | 2 | 2.707 | 9.039 | 39.680 | 78.011 | 58 | 0.43 | 0.11 |
| Br | 2 | 2.734 | 9.677 | 39.738 | 78.039 | 61 | 0.46 | 0.12 |
| Br | 2 | 2.750 | 9.714 | 39.798 | 78.070 | 65 | 0.49 | 0.12 |
| Br | 2 | 2.794 | 10.042 | 39.825 | 78.083 | 67 | 0.50 | 0.13 |
| Br | 2 | 2.794 | 9.655 | 39.770 | 78.055 | 63 | 0.47 | 0.12 |
| Br | 2 | 2.765 | 9.967 | 39.845 | 78.094 | 68 | 0.51 | 0.13 |
| Br | 2 | 2.780 | 9.516 | 39.758 | 78.050 | 63 | 0.47 | 0.12 |
| Y | 2 | 2.711 | 14.182 | 40.872 | 78.616 | 150 | 0.90 | 0.23 |
| Y | 2 | 2.707 | 14.287 | 40.895 | 78.628 | 152 | 0.91 | 0.23 |
| Y | 2 | 2.750 | 14.208 | 40.870 | 78.615 | 150 | 0.90 | 0.23 |
| Y | 2 | 2.768 | 14.090 | 40.828 | 78.593 | 147 | 0.88 | 0.22 |
| Y | 2 | 2.712 | 13.889 | 40.793 | 78.576 | 144 | 0.87 | 0.22 |
| Y | 2 | 2.765 | 14.289 | 40.891 | 78.626 | 151 | 0.91 | 0.23 |
| Ag | 2 | 2.659 | 5.952 | 39.175 | 77.755 | 34 | 0.14 | 0.04 |
| Au | 2 | 2.406 | 6.799 | 39.499 | 77.922 | 115 | 0.14 | 0.04 |

### Ordering F1-3

The phonons are the learned potential's, from a supercell of 1200 atoms and a mesh of 8×6×6 wave vectors. Distances are those of its static structure, with no thermal expansion.

#### Near contacts

Each row is a set of contacts that symmetry makes equal, in the first shell of its two elements. Two elements are listed if their shortest distance is within 1.25 times the larger of their nearest-neighbour distances. A shell ends at the widest gap in their distances that begins within 1.35 times the shortest. σ² is in Å². The last column is the share of the two atoms' separate motion at 300 K that their moving together removes.

| Pair | Length (Å) | In the primitive cell | σ² at 20 K | σ² at 100 K | σ² at 200 K | σ² at 300 K | σ² at 450 K | σ² at 600 K | Correlation |
| --- | --- | --- | --- | --- | --- | --- | --- | --- | --- |
| K–Br | 3.074 | 1 | 0.0042 | 0.0056 | 0.0091 | 0.0130 | 0.0190 | 0.0252 | 84% |
| K–Br | 3.102 | 1 | 0.0045 | 0.0065 | 0.0108 | 0.0156 | 0.0230 | 0.0305 | 93% |
| K–Br | 3.106 | 1 | 0.0044 | 0.0061 | 0.0100 | 0.0144 | 0.0212 | 0.0281 | 86% |
| K–Br | 3.107 | 1 | 0.0045 | 0.0065 | 0.0109 | 0.0157 | 0.0231 | 0.0306 | 90% |
| K–Br | 3.145 | 1 | 0.0050 | 0.0082 | 0.0143 | 0.0209 | 0.0309 | 0.0410 | 90% |
| K–Br | 3.189 | 1 | 0.0050 | 0.0076 | 0.0130 | 0.0189 | 0.0279 | 0.0371 | 78% |
| K–Br | 3.198 | 1 | 0.0057 | 0.0100 | 0.0179 | 0.0262 | 0.0389 | 0.0516 | 90% |
| K–Br | 3.198 | 1 | 0.0054 | 0.0088 | 0.0155 | 0.0226 | 0.0335 | 0.0445 | 80% |
| K–Br | 3.253 | 1 | 0.0063 | 0.0130 | 0.0239 | 0.0352 | 0.0523 | 0.0696 | 84% |
| K–Br | 3.255 | 1 | 0.0061 | 0.0114 | 0.0207 | 0.0304 | 0.0451 | 0.0600 | 85% |
| K–Br | 3.271 | 1 | 0.0060 | 0.0108 | 0.0195 | 0.0286 | 0.0424 | 0.0564 | 79% |
| K–Br | 3.319 | 1 | 0.0068 | 0.0144 | 0.0266 | 0.0393 | 0.0585 | 0.0778 | 67% |
| K–Au | 3.609 | 1 | 0.0070 | 0.0176 | 0.0335 | 0.0497 | 0.0742 | 0.0987 | 57% |
| Y–Br | 2.661 | 1 | 0.0018 | 0.0020 | 0.0028 | 0.0038 | 0.0055 | 0.0072 | 93% |
| Y–Br | 2.706 | 1 | 0.0019 | 0.0022 | 0.0032 | 0.0044 | 0.0064 | 0.0084 | 91% |
| Y–Br | 2.711 | 1 | 0.0020 | 0.0022 | 0.0033 | 0.0045 | 0.0065 | 0.0085 | 92% |
| Y–Br | 2.712 | 1 | 0.0020 | 0.0023 | 0.0034 | 0.0047 | 0.0068 | 0.0089 | 91% |
| Y–Br | 2.727 | 1 | 0.0021 | 0.0025 | 0.0037 | 0.0052 | 0.0076 | 0.0100 | 91% |
| Y–Br | 2.743 | 1 | 0.0021 | 0.0025 | 0.0038 | 0.0054 | 0.0078 | 0.0103 | 90% |
| Y–Br | 2.751 | 1 | 0.0021 | 0.0025 | 0.0038 | 0.0053 | 0.0076 | 0.0100 | 90% |
| Y–Br | 2.761 | 1 | 0.0021 | 0.0026 | 0.0039 | 0.0055 | 0.0079 | 0.0104 | 91% |
| Y–Br | 2.762 | 1 | 0.0021 | 0.0026 | 0.0039 | 0.0054 | 0.0079 | 0.0104 | 89% |
| Y–Br | 2.763 | 1 | 0.0022 | 0.0026 | 0.0039 | 0.0055 | 0.0080 | 0.0106 | 90% |
| Y–Br | 2.763 | 1 | 0.0022 | 0.0027 | 0.0042 | 0.0059 | 0.0086 | 0.0114 | 90% |
| Y–Br | 2.766 | 1 | 0.0022 | 0.0026 | 0.0039 | 0.0055 | 0.0080 | 0.0105 | 88% |
| Y–Br | 2.766 | 1 | 0.0022 | 0.0026 | 0.0040 | 0.0056 | 0.0082 | 0.0108 | 90% |
| Y–Br | 2.767 | 1 | 0.0022 | 0.0026 | 0.0039 | 0.0055 | 0.0080 | 0.0106 | 89% |
| Y–Br | 2.767 | 1 | 0.0022 | 0.0026 | 0.0039 | 0.0055 | 0.0080 | 0.0106 | 88% |
| Y–Br | 2.770 | 1 | 0.0022 | 0.0026 | 0.0039 | 0.0055 | 0.0080 | 0.0106 | 88% |
| Y–Br | 2.771 | 1 | 0.0022 | 0.0027 | 0.0041 | 0.0057 | 0.0083 | 0.0110 | 89% |
| Y–Br | 2.772 | 1 | 0.0021 | 0.0026 | 0.0039 | 0.0054 | 0.0079 | 0.0104 | 88% |
| Y–Br | 2.772 | 1 | 0.0022 | 0.0027 | 0.0041 | 0.0057 | 0.0083 | 0.0109 | 89% |
| Y–Br | 2.772 | 1 | 0.0022 | 0.0026 | 0.0040 | 0.0057 | 0.0083 | 0.0109 | 90% |
| Y–Br | 2.773 | 1 | 0.0022 | 0.0027 | 0.0041 | 0.0057 | 0.0083 | 0.0110 | 90% |
| Y–Br | 2.775 | 1 | 0.0022 | 0.0027 | 0.0041 | 0.0058 | 0.0084 | 0.0111 | 88% |
| Y–Br | 2.775 | 1 | 0.0022 | 0.0027 | 0.0041 | 0.0058 | 0.0084 | 0.0111 | 90% |
| Y–Br | 2.775 | 1 | 0.0022 | 0.0027 | 0.0041 | 0.0057 | 0.0083 | 0.0109 | 90% |
| Y–Br | 2.779 | 1 | 0.0022 | 0.0027 | 0.0042 | 0.0058 | 0.0085 | 0.0112 | 89% |
| Y–Br | 2.779 | 1 | 0.0022 | 0.0027 | 0.0042 | 0.0058 | 0.0085 | 0.0112 | 88% |
| Y–Br | 2.780 | 1 | 0.0022 | 0.0027 | 0.0041 | 0.0058 | 0.0084 | 0.0111 | 89% |
| Y–Br | 2.782 | 1 | 0.0022 | 0.0027 | 0.0042 | 0.0059 | 0.0086 | 0.0113 | 89% |
| Y–Br | 2.784 | 1 | 0.0022 | 0.0026 | 0.0039 | 0.0055 | 0.0080 | 0.0106 | 91% |
| Y–Br | 2.784 | 1 | 0.0023 | 0.0027 | 0.0042 | 0.0059 | 0.0086 | 0.0113 | 89% |
| Y–Br | 2.787 | 1 | 0.0022 | 0.0027 | 0.0042 | 0.0059 | 0.0086 | 0.0114 | 89% |
| Y–Br | 2.787 | 1 | 0.0022 | 0.0027 | 0.0042 | 0.0059 | 0.0086 | 0.0113 | 88% |
| Y–Br | 2.788 | 1 | 0.0023 | 0.0027 | 0.0042 | 0.0060 | 0.0087 | 0.0114 | 88% |
| Y–Br | 2.791 | 1 | 0.0022 | 0.0029 | 0.0045 | 0.0063 | 0.0092 | 0.0122 | 86% |
| Y–Br | 2.791 | 1 | 0.0023 | 0.0028 | 0.0044 | 0.0062 | 0.0091 | 0.0119 | 88% |
| Y–Br | 2.791 | 1 | 0.0023 | 0.0028 | 0.0043 | 0.0060 | 0.0088 | 0.0116 | 88% |
| Y–Br | 2.796 | 1 | 0.0023 | 0.0029 | 0.0045 | 0.0063 | 0.0092 | 0.0122 | 87% |
| Y–Br | 2.796 | 1 | 0.0023 | 0.0028 | 0.0044 | 0.0062 | 0.0091 | 0.0119 | 87% |
| Y–Br | 2.796 | 1 | 0.0023 | 0.0028 | 0.0044 | 0.0062 | 0.0090 | 0.0119 | 89% |
| Y–Br | 2.797 | 1 | 0.0023 | 0.0029 | 0.0045 | 0.0063 | 0.0092 | 0.0122 | 88% |
| Y–Br | 2.798 | 1 | 0.0023 | 0.0029 | 0.0044 | 0.0063 | 0.0092 | 0.0121 | 89% |
| Y–Br | 2.798 | 1 | 0.0023 | 0.0028 | 0.0044 | 0.0062 | 0.0091 | 0.0119 | 89% |
| Y–Br | 2.799 | 1 | 0.0023 | 0.0028 | 0.0044 | 0.0062 | 0.0091 | 0.0120 | 87% |
| Y–Br | 2.799 | 1 | 0.0022 | 0.0028 | 0.0043 | 0.0060 | 0.0088 | 0.0115 | 89% |
| Y–Br | 2.801 | 1 | 0.0023 | 0.0029 | 0.0046 | 0.0066 | 0.0096 | 0.0127 | 87% |
| Y–Br | 2.801 | 1 | 0.0023 | 0.0029 | 0.0045 | 0.0063 | 0.0092 | 0.0121 | 88% |
| Y–Br | 2.802 | 1 | 0.0023 | 0.0029 | 0.0044 | 0.0063 | 0.0092 | 0.0121 | 87% |
| Y–Br | 2.802 | 1 | 0.0023 | 0.0029 | 0.0044 | 0.0063 | 0.0092 | 0.0121 | 87% |
| Y–Br | 2.804 | 1 | 0.0023 | 0.0029 | 0.0045 | 0.0064 | 0.0093 | 0.0123 | 88% |
| Y–Br | 2.804 | 1 | 0.0023 | 0.0029 | 0.0045 | 0.0064 | 0.0093 | 0.0123 | 87% |
| Y–Br | 2.805 | 1 | 0.0023 | 0.0029 | 0.0045 | 0.0064 | 0.0094 | 0.0124 | 88% |
| Y–Br | 2.807 | 1 | 0.0024 | 0.0030 | 0.0047 | 0.0067 | 0.0097 | 0.0128 | 87% |
| Y–Br | 2.812 | 1 | 0.0023 | 0.0029 | 0.0046 | 0.0065 | 0.0094 | 0.0125 | 88% |
| Y–Br | 2.813 | 1 | 0.0024 | 0.0030 | 0.0047 | 0.0066 | 0.0097 | 0.0128 | 87% |
| Y–Br | 2.814 | 1 | 0.0023 | 0.0029 | 0.0046 | 0.0065 | 0.0095 | 0.0125 | 87% |
| Y–Br | 2.815 | 1 | 0.0023 | 0.0029 | 0.0046 | 0.0065 | 0.0094 | 0.0124 | 86% |
| Y–Br | 2.815 | 1 | 0.0024 | 0.0030 | 0.0046 | 0.0066 | 0.0096 | 0.0127 | 89% |
| Y–Br | 2.816 | 1 | 0.0023 | 0.0030 | 0.0047 | 0.0066 | 0.0097 | 0.0128 | 86% |
| Y–Br | 2.818 | 1 | 0.0023 | 0.0029 | 0.0045 | 0.0063 | 0.0092 | 0.0121 | 90% |
| Y–Br | 2.819 | 1 | 0.0024 | 0.0030 | 0.0047 | 0.0066 | 0.0097 | 0.0128 | 87% |
| Y–Br | 2.825 | 1 | 0.0024 | 0.0030 | 0.0048 | 0.0067 | 0.0099 | 0.0130 | 86% |
| Y–Br | 2.829 | 1 | 0.0024 | 0.0031 | 0.0049 | 0.0070 | 0.0103 | 0.0136 | 89% |
| Y–Br | 2.830 | 1 | 0.0024 | 0.0031 | 0.0049 | 0.0069 | 0.0101 | 0.0134 | 86% |
| Y–Br | 2.831 | 1 | 0.0024 | 0.0031 | 0.0049 | 0.0070 | 0.0103 | 0.0136 | 87% |
| Y–Br | 2.835 | 1 | 0.0024 | 0.0031 | 0.0048 | 0.0069 | 0.0101 | 0.0133 | 85% |
| Y–Br | 2.837 | 1 | 0.0024 | 0.0031 | 0.0048 | 0.0069 | 0.0101 | 0.0133 | 86% |
| Y–Br | 2.839 | 1 | 0.0024 | 0.0031 | 0.0050 | 0.0071 | 0.0104 | 0.0137 | 87% |
| Y–Br | 2.839 | 1 | 0.0024 | 0.0031 | 0.0049 | 0.0069 | 0.0101 | 0.0133 | 86% |
| Y–Br | 2.840 | 1 | 0.0024 | 0.0031 | 0.0049 | 0.0069 | 0.0101 | 0.0134 | 86% |
| Y–Br | 2.847 | 1 | 0.0025 | 0.0032 | 0.0050 | 0.0072 | 0.0105 | 0.0139 | 85% |
| Y–Br | 2.856 | 1 | 0.0025 | 0.0033 | 0.0053 | 0.0076 | 0.0112 | 0.0147 | 86% |
| Y–Br | 2.870 | 1 | 0.0025 | 0.0034 | 0.0054 | 0.0078 | 0.0114 | 0.0150 | 87% |
| Ag–Br | 2.675 | 1 | 0.0030 | 0.0046 | 0.0079 | 0.0115 | 0.0171 | 0.0226 | 86% |
| Ag–Br | 2.678 | 1 | 0.0030 | 0.0046 | 0.0080 | 0.0116 | 0.0172 | 0.0228 | 85% |
| Ag–Br | 2.724 | 1 | 0.0034 | 0.0061 | 0.0109 | 0.0159 | 0.0237 | 0.0315 | 80% |
| Ag–Br | 2.796 | 1 | 0.0043 | 0.0091 | 0.0169 | 0.0250 | 0.0373 | 0.0496 | 72% |
| Ag–Br | 2.829 | 1 | 0.0052 | 0.0126 | 0.0240 | 0.0356 | 0.0532 | 0.0709 | 77% |
| Ag–Br | 2.834 | 1 | 0.0048 | 0.0107 | 0.0201 | 0.0298 | 0.0445 | 0.0592 | 74% |
| Ag–Br | 2.879 | 1 | 0.0051 | 0.0116 | 0.0219 | 0.0325 | 0.0485 | 0.0646 | 70% |
| Ag–Br | 2.993 | 1 | 0.0059 | 0.0153 | 0.0293 | 0.0435 | 0.0650 | 0.0866 | 61% |
| Ag–Br | 3.159 | 1 | 0.0081 | 0.0247 | 0.0480 | 0.0717 | 0.1073 | 0.1429 | 31% |
| Ag–Br | 3.334 | 1 | 0.0106 | 0.0358 | 0.0702 | 0.1050 | 0.1572 | 0.2095 | 12% |
| Ag–Br | 3.434 | 1 | 0.0174 | 0.0694 | 0.1375 | 0.2059 | 0.3086 | 0.4113 | −23% |
| Ag–Br | 3.546 | 1 | 0.0109 | 0.0372 | 0.0732 | 0.1094 | 0.1638 | 0.2183 | 9% |
| Au–Br | 2.406 | 1 | 0.0013 | 0.0014 | 0.0020 | 0.0027 | 0.0039 | 0.0051 | 97% |
| Au–Br | 2.406 | 1 | 0.0013 | 0.0014 | 0.0020 | 0.0028 | 0.0039 | 0.0052 | 97% |
| Au–Br | 2.407 | 1 | 0.0013 | 0.0015 | 0.0021 | 0.0029 | 0.0041 | 0.0054 | 97% |
| Au–Br | 2.413 | 1 | 0.0013 | 0.0015 | 0.0021 | 0.0029 | 0.0042 | 0.0055 | 97% |
| Ag–Au | 3.116 | 1 | 0.0079 | 0.0279 | 0.0550 | 0.0822 | 0.1232 | 0.1642 | 31% |

Where a shell is narrow, a measurement sees its thermal σ² and the static variance of its lengths added together. By kind, and split at any gap of over 0.2 Å, these are:

| Pair | Contacts in the primitive cell | Mean length (Å) | Static variance (Å²) | Thermal σ² at 20 K (Å²) | At 300 K | Range of lengths (Å) | Range of σ² at 300 K |
| --- | --- | --- | --- | --- | --- | --- | --- |
| K–Br | 12 | 3.185 | 0.0057 | 0.0053 | 0.0234 | 3.074 to 3.319 | 0.0130 to 0.0393 |
| K–Au | 1 | 3.609 | 0.0000 | 0.0070 | 0.0497 | 3.609 to 3.609 | 0.0497 to 0.0497 |
| Y–Br | 72 | 2.790 | 0.0013 | 0.0023 | 0.0061 | 2.661 to 2.870 | 0.0038 to 0.0078 |
| Ag–Br | 12 | 2.990 | 0.0851 | 0.0068 | 0.0581 | 2.675 to 3.546 | 0.0115 to 0.2059 |
| Au–Br | 4 | 2.408 | 0.0000 | 0.0013 | 0.0028 | 2.406 to 2.413 | 0.0027 to 0.0029 |
| Ag–Au | 1 | 3.116 | 0.0000 | 0.0079 | 0.0822 | 3.116 to 3.116 | 0.0822 to 0.0822 |

#### Pair distribution

Every pair within 13.5 Å adds a Gaussian of variance σ² at its distance. With ρᵢⱼ(r) the pairs of two elements per Å and per atom, each counted from both of its atoms, ρ the atoms per Å³ and w an element's weight, G(r) = Σ wᵢ·wⱼ·ρᵢⱼ(r)/(⟨w⟩²·r) − 4πr·ρ. Here ρ = 1/33.273. For X-rays w is taken as the atomic number, and for neutrons it is the natural element's scattering length in pymatgen's table. At 300 K, in 1/Å²:

| r (Å) | X-rays | neutrons |
| --- | --- | --- |
| 1.20 | −0.45 | −0.45 |
| 1.30 | −0.49 | −0.49 |
| 1.40 | −0.53 | −0.53 |
| 1.50 | −0.57 | −0.57 |
| 1.60 | −0.60 | −0.60 |
| 1.70 | −0.64 | −0.64 |
| 1.80 | −0.68 | −0.68 |
| 1.90 | −0.72 | −0.72 |
| 2.00 | −0.76 | −0.76 |
| 2.10 | −0.79 | −0.79 |
| 2.20 | −0.83 | −0.83 |
| 2.30 | −0.75 | −0.81 |
| 2.40 | −0.06 | −0.44 |
| 2.50 | −0.68 | −0.78 |
| 2.60 | −0.44 | −0.45 |
| 2.70 | 1.66 | 1.86 |
| 2.80 | 3.16 | 3.55 |
| 2.90 | 0.82 | 0.95 |
| 3.00 | −0.65 | −0.69 |
| 3.10 | −0.85 | −0.90 |
| 3.20 | −0.89 | −0.94 |
| 3.30 | −0.90 | −0.97 |
| 3.40 | −0.82 | −0.92 |
| 3.50 | −0.59 | −0.71 |
| 3.60 | −0.12 | −0.22 |
| 3.70 | 0.59 | 0.56 |
| 3.80 | 1.23 | 1.28 |
| 3.90 | 1.54 | 1.66 |
| 4.00 | 1.67 | 1.83 |
| 4.10 | 1.50 | 1.67 |
| 4.20 | 0.88 | 0.99 |
| 4.30 | 0.18 | 0.20 |
| 4.40 | −0.29 | −0.33 |
| 4.50 | −0.53 | −0.59 |
| 4.60 | −0.62 | −0.66 |
| 4.70 | −0.57 | −0.58 |
| 4.80 | −0.46 | −0.43 |
| 4.90 | −0.43 | −0.40 |
| 5.00 | −0.44 | −0.44 |
| 5.10 | −0.51 | −0.54 |
| 5.20 | −0.63 | −0.70 |
| 5.30 | −0.75 | −0.86 |
| 5.40 | −0.73 | −0.84 |
| 5.50 | −0.47 | −0.53 |
| 5.60 | −0.44 | −0.48 |
| 5.70 | −0.79 | −0.83 |
| 5.80 | −0.93 | −1.00 |
| 5.90 | −0.77 | −0.84 |
| 6.00 | −0.43 | −0.50 |
| 6.10 | 0.04 | −0.02 |
| 6.20 | 0.54 | 0.52 |
| 6.30 | 0.94 | 0.95 |
| 6.40 | 1.12 | 1.17 |
| 6.50 | 1.10 | 1.18 |
| 6.60 | 1.03 | 1.13 |
| 6.70 | 1.01 | 1.14 |
| 6.80 | 1.05 | 1.21 |
| 6.90 | 1.06 | 1.22 |
| 7.00 | 0.96 | 1.09 |
| 7.10 | 0.70 | 0.79 |
| 7.20 | 0.31 | 0.35 |
| 7.30 | −0.14 | −0.15 |
| 7.40 | −0.56 | −0.61 |
| 7.50 | −0.87 | −0.95 |
| 7.60 | −1.03 | −1.13 |
| 7.70 | −1.06 | −1.15 |
| 7.80 | −0.99 | −1.08 |
| 7.90 | −0.87 | −0.94 |
| 8.00 | −0.73 | −0.79 |

#### Kinetic energies and isotopes

An atom's kinetic energy K is half of its share of every mode's energy, and its mean force constant is its mass times its mean square angular frequency. K exceeds the classical 3kT/2 by an amount that, when hot, goes as the force constant over the mass, so among one element's sites the stiffest draws the heavy isotopes most. Modes too soft to count elsewhere are given their classical energy here. For a nominal isotope one unit heavier than the element's mean mass m, whether or not it has one, ln β = (K/kT − 3/2)/(m + 1), to first order in the mass. For the first site below at 300 K that is (40.190/25.852 − 1.5)/(39.10 + 1) = 1.36×10⁻³. Between two phases at equilibrium the difference of their 1000 ln β is the vibrational part of the fractionation, per thousand. In the heaviest elements the nucleus's size matters more.

| Element | Atoms | Nearest neighbour (Å) | K at 20 K (meV) | K at 300 K | K at 600 K | Force constant (N/m) | 1000 ln β at 300 K | At 600 K |
| --- | --- | --- | --- | --- | --- | --- | --- | --- |
| K | 1 | 3.102 | 12.025 | 40.190 | 78.267 | 44 | 1.36 | 0.34 |
| K | 1 | 3.074 | 11.963 | 40.161 | 78.253 | 43 | 1.33 | 0.34 |
| Br | 1 | 2.413 | 11.105 | 40.164 | 78.257 | 89 | 0.66 | 0.17 |
| Br | 1 | 2.406 | 11.210 | 40.215 | 78.283 | 92 | 0.69 | 0.17 |
| Br | 1 | 2.706 | 9.466 | 39.752 | 78.047 | 62 | 0.47 | 0.12 |
| Br | 1 | 2.661 | 8.880 | 39.726 | 78.035 | 61 | 0.45 | 0.11 |
| Br | 1 | 2.773 | 9.716 | 39.794 | 78.068 | 65 | 0.49 | 0.12 |
| Br | 1 | 2.830 | 9.923 | 39.766 | 78.053 | 63 | 0.47 | 0.12 |
| Br | 1 | 2.791 | 9.923 | 39.829 | 78.086 | 67 | 0.50 | 0.13 |
| Br | 1 | 2.779 | 9.793 | 39.806 | 78.074 | 66 | 0.49 | 0.12 |
| Br | 1 | 2.775 | 10.196 | 39.877 | 78.110 | 70 | 0.53 | 0.13 |
| Br | 1 | 2.771 | 9.636 | 39.773 | 78.057 | 64 | 0.48 | 0.12 |
| Br | 1 | 2.782 | 9.690 | 39.800 | 78.071 | 65 | 0.49 | 0.12 |
| Br | 1 | 2.770 | 9.707 | 39.803 | 78.073 | 66 | 0.49 | 0.12 |
| Br | 1 | 2.791 | 9.510 | 39.753 | 78.047 | 62 | 0.47 | 0.12 |
| Br | 1 | 2.762 | 9.711 | 39.798 | 78.070 | 65 | 0.49 | 0.12 |
| Br | 1 | 2.675 | 9.091 | 39.712 | 78.027 | 60 | 0.45 | 0.11 |
| Br | 1 | 2.724 | 9.530 | 39.722 | 78.031 | 60 | 0.45 | 0.11 |
| Br | 1 | 2.406 | 11.474 | 40.280 | 78.316 | 97 | 0.72 | 0.18 |
| Br | 1 | 2.407 | 11.598 | 40.269 | 78.310 | 96 | 0.71 | 0.18 |
| Br | 1 | 2.784 | 9.640 | 39.781 | 78.061 | 64 | 0.48 | 0.12 |
| Br | 1 | 2.766 | 9.675 | 39.811 | 78.076 | 66 | 0.49 | 0.12 |
| Br | 1 | 2.825 | 10.217 | 39.815 | 78.078 | 66 | 0.50 | 0.12 |
| Br | 1 | 2.763 | 10.029 | 39.861 | 78.102 | 69 | 0.52 | 0.13 |
| Br | 1 | 2.815 | 10.131 | 39.809 | 78.075 | 66 | 0.49 | 0.12 |
| Br | 1 | 2.772 | 9.975 | 39.855 | 78.099 | 69 | 0.52 | 0.13 |
| Br | 1 | 2.775 | 9.785 | 39.805 | 78.073 | 66 | 0.49 | 0.12 |
| Br | 1 | 2.780 | 9.919 | 39.827 | 78.084 | 67 | 0.50 | 0.13 |
| Br | 1 | 2.787 | 9.732 | 39.802 | 78.072 | 66 | 0.49 | 0.12 |
| Br | 1 | 2.775 | 9.686 | 39.798 | 78.070 | 65 | 0.49 | 0.12 |
| Br | 1 | 2.727 | 9.438 | 39.722 | 78.031 | 60 | 0.45 | 0.11 |
| Br | 1 | 2.711 | 9.293 | 39.717 | 78.029 | 60 | 0.45 | 0.11 |
| Br | 1 | 2.763 | 9.350 | 39.678 | 78.009 | 57 | 0.43 | 0.11 |
| Br | 1 | 2.678 | 9.311 | 39.676 | 78.008 | 57 | 0.43 | 0.11 |
| Br | 1 | 2.751 | 9.657 | 39.779 | 78.060 | 64 | 0.48 | 0.12 |
| Br | 1 | 2.807 | 10.042 | 39.814 | 78.078 | 66 | 0.50 | 0.12 |
| Br | 1 | 2.767 | 9.950 | 39.846 | 78.094 | 68 | 0.51 | 0.13 |
| Br | 1 | 2.772 | 9.656 | 39.782 | 78.062 | 64 | 0.48 | 0.12 |
| Br | 1 | 2.796 | 9.678 | 39.771 | 78.056 | 63 | 0.47 | 0.12 |
| Br | 1 | 2.761 | 9.934 | 39.839 | 78.091 | 68 | 0.51 | 0.13 |
| Br | 1 | 2.766 | 9.657 | 39.773 | 78.057 | 64 | 0.48 | 0.12 |
| Br | 1 | 2.819 | 9.797 | 39.750 | 78.045 | 62 | 0.46 | 0.12 |
| Br | 1 | 2.767 | 9.626 | 39.791 | 78.067 | 65 | 0.48 | 0.12 |
| Br | 1 | 2.779 | 9.571 | 39.779 | 78.060 | 64 | 0.48 | 0.12 |
| Y | 1 | 2.743 | 14.084 | 40.841 | 78.600 | 148 | 0.89 | 0.22 |
| Y | 1 | 2.727 | 14.111 | 40.848 | 78.604 | 148 | 0.89 | 0.23 |
| Y | 1 | 2.766 | 14.177 | 40.863 | 78.611 | 149 | 0.90 | 0.23 |
| Y | 1 | 2.762 | 14.073 | 40.826 | 78.592 | 147 | 0.88 | 0.22 |
| Y | 1 | 2.711 | 14.322 | 40.905 | 78.632 | 152 | 0.91 | 0.23 |
| Y | 1 | 2.706 | 14.284 | 40.897 | 78.629 | 152 | 0.91 | 0.23 |
| Y | 1 | 2.763 | 14.247 | 40.877 | 78.618 | 150 | 0.90 | 0.23 |
| Y | 1 | 2.751 | 14.245 | 40.878 | 78.619 | 150 | 0.90 | 0.23 |
| Y | 1 | 2.661 | 14.014 | 40.836 | 78.598 | 147 | 0.89 | 0.22 |
| Y | 1 | 2.712 | 13.832 | 40.778 | 78.568 | 143 | 0.86 | 0.22 |
| Y | 1 | 2.767 | 14.146 | 40.845 | 78.602 | 148 | 0.89 | 0.23 |
| Y | 1 | 2.761 | 14.237 | 40.878 | 78.619 | 150 | 0.90 | 0.23 |
| Ag | 1 | 2.675 | 5.643 | 39.128 | 77.732 | 30 | 0.12 | 0.03 |
| Ag | 1 | 2.678 | 5.915 | 39.173 | 77.754 | 34 | 0.14 | 0.04 |
| Au | 1 | 2.406 | 6.869 | 39.504 | 77.924 | 115 | 0.14 | 0.04 |
| Au | 1 | 2.406 | 6.800 | 39.503 | 77.924 | 115 | 0.14 | 0.04 |

### Limits

As a test, six supercells were drawn from the harmonic phonons' own distribution of displacements, with zero-point motion. This is the rms force that the harmonic constants miss in them, as a share of the whole, at the first of 100, 300 and 600 K where it passes 40%. The test's supercell is smaller than the phonons', and has harmonic constants of its own. A large share need not shift an element's mean frequency much.

| T (K) | All atoms of ordering F1-1 | K | Br | Y | Ag | Au |
| --- | --- | --- | --- | --- | --- | --- |
| 300 | 36% | 65% | 36% | 27% | 69% | 39% |
| 600 | 50% | 52% | 46% | 41% | 87% | 65% |

| T (K) | All atoms of ordering F1-3 | K | Br | Y | Ag | Au |
| --- | --- | --- | --- | --- | --- | --- |
| 300 | 33% | 39% | 33% | 27% | 76% | 31% |
| 600 | 63% | 51% | 52% | 38% | 93% | 90% |

The motion is harmonic, so the peaks are symmetric. These values have no error bar of their own. With the force constants interpolated between the supercell's own wave vectors, ordering F1-3 has imaginary modes down to 0.02i THz, which are left out of any sum that meets them. They may be artefacts of that interpolation. In ordering F1-1 50% of the rms force at 600 K isn't harmonic, so its values at that temperature and above are rough. For Ag in ordering F1-1 69% of the rms force isn't harmonic at 300 K, so that element's motion is rough from there. In ordering F1-3 63% of the rms force at 600 K isn't harmonic, so its values at that temperature and above are rough. For Ag in ordering F1-3 76% of the rms force isn't harmonic at 300 K, so that element's motion is rough from there. No separate long-range electric term is added to the phonons, so the splitting of longitudinal from transverse optical modes is missing at Γ and rough near it.

## Optical properties of KY6AgAuBr21 in polymorph F1

Values are for ordering F1-1 (P-1) alone. It stands for 91% of this polymorph's weight at 300 K, which includes any orderings that have no DFT of their own.

#### Set-up

The cell has 60 atoms, and these vectors in Å, which fix the axes x, y and z and all fractional coordinates: a₁ = (11.0465, -0.0118, 0.0265); a₂ = (3.0292, 11.7658, 0.0018); a₃ = (1.7754, 1.9818, 15.4434). The ground state is that of r²SCAN+rVV10 in VASP, at 600 eV on a 2×2×1 mesh, with 520 valence electrons.

```
       N       E                     dE             d eps       ncg     rms          rms(c)
DAV:   1    -0.105399057693E+04   -0.10540E+04   -0.11544E+01  3135   0.963E+00    0.529E+00
DAV:   2    -0.105388772347E+04    0.10285E+00   -0.11618E+00  4275   0.391E+00    0.318E+00
DAV:   3    -0.105384583904E+04    0.41884E-01   -0.43784E-01  4260   0.187E+00    0.276E+00
DAV:   4    -0.105384728164E+04   -0.14426E-02   -0.53390E-02  3945   0.547E-01    0.270E+00
DAV:   5    -0.105384585355E+04    0.14281E-02   -0.24663E-02  4500   0.135E+00    0.857E-01
DAV:   6    -0.105384549637E+04    0.35718E-03   -0.12950E-02  3900   0.342E-01    0.964E-01
DAV:   7    -0.105384320132E+04    0.22950E-02   -0.63265E-03  4380   0.620E-01    0.768E-01
DAV:   8    -0.105384334067E+04   -0.13935E-03   -0.41733E-03  4365   0.158E-01    0.374E-01
DAV:   9    -0.105384339117E+04   -0.50503E-04   -0.24028E-04  3705   0.427E-02    0.286E-01
DAV:  10    -0.105384335779E+04    0.33380E-04   -0.42570E-04  4380   0.153E-01    0.515E-02
DAV:  11    -0.105384338025E+04   -0.22458E-04   -0.31058E-04  4260   0.640E-02    0.779E-02
DAV:  12    -0.105384336999E+04    0.10254E-04   -0.10354E-05  1770   0.283E-02
   1 F= -.10538434E+04 E0= -.10538434E+04  d E =-.604043E-30
```

Its density was then held while many empty bands were found on other meshes. ε₂ is the sum of the squared dipoles of all the vertical transitions at each energy, broadened by Gaussians of 0.1 eV, since tetrahedra need too much memory in so large a cell. This treats electrons and holes as independent, so it has no excitons, no local fields and no transitions that need a phonon. These are the optical run's main settings.

```
ENCUT = 600
NBANDS = 802
ISMEAR = 0
SIGMA = 0.1
METAGGA = R2SCAN
LUSE_VDW = True
BPARAM = 11.95
CPARAM = 0.0093
ICHARG = 11
LOPTICS = True
OMEGAMAX = 120
NEDOS = 12001
CSHIFT = 1e-06
```

#### Convergence

On the 2×1×1 mesh VASP's real part begins with the static tensor:

```
  frequency dependent      REAL DIELECTRIC FUNCTION (independent particle, no local field effects) density-density
     E(ev)        X           Y           Z
    0.000000    3.769674    3.733862    3.699481
```

On the 3×2×2 mesh VASP's real part begins with the static tensor:

```
  frequency dependent      REAL DIELECTRIC FUNCTION (independent particle, no local field effects) density-density
     E(ev)        X           Y           Z
    0.000000    3.765913    3.724288    3.695855
```

| Mesh | Distinct points | Bands | Complete to (eV) | Least direct gap (eV) | ε₁(0) along x | Along y | Along z | Mean |
| --- | --- | --- | --- | --- | --- | --- | --- | --- |
| 2×1×1 | 2 | 840 | 24.23 | 3.400 | 3.769 | 3.734 | 3.699 | 3.734 |
| 3×2×2 | 8 | 840 | 24.18 | 3.310 | 3.766 | 3.724 | 3.696 | 3.728 |

A run is complete up to its top band's lowest level, measured from the valence top. VASP rounds the number of bands up to suit its processors, so two meshes can have unlike numbers. The finer mesh is the one used from here on. As a check, the static limit was also summed directly from the dipoles at the mesh's points, as ε = 1 + (8π e²/V) Σ w r²/ΔE, where r² is the squared dipole as a mean over x, y and z, with e² = 14.400 eV Å, V = 2007.29 Å³ and w each point's weight with its spins. That gives 3.728, against 3.729 from VASP. Up to 22 eV, where both runs are complete, this sum is 3.646 on the coarser mesh and 3.640 on the finer. The table shows how this sum and the oscillator strengths build up with the transitions' energy.

| Up to (eV) | ε₁(0) so far | Electrons' worth of strength |
| --- | --- | --- |
| 4 | 1.029 | 0.59 |
| 5 | 1.215 | 6.47 |
| 6 | 1.672 | 26.35 |
| 7 | 1.991 | 46.25 |
| 8 | 2.402 | 79.61 |
| 9 | 2.679 | 108.61 |
| 10 | 2.870 | 133.63 |
| 11 | 3.032 | 159.53 |
| 12 | 3.176 | 187.33 |
| 14 | 3.398 | 241.15 |
| 16 | 3.503 | 274.96 |
| 18 | 3.568 | 302.22 |
| 20 | 3.613 | 325.92 |
| 22 | 3.640 | 343.16 |
| 24 | 3.657 | 356.33 |
| 26 | 3.667 | 364.57 |
| 28 | 3.701 | 400.85 |
| 30 | 3.717 | 420.58 |
| all | 3.728 | 442.74 |

A complete set of bands would give about the cell's 520 electrons, so 77 are missing, all in transitions above 24.18 eV. One electron's strength at the energy ΔE adds (4π e² ħ²/mV)/ΔE² = 0.69 eV²/ΔE² to the static permittivity. So the permittivity here is too low, by at most 77 × 0.69/24.18² = 0.09, and by less as far as those transitions lie higher.

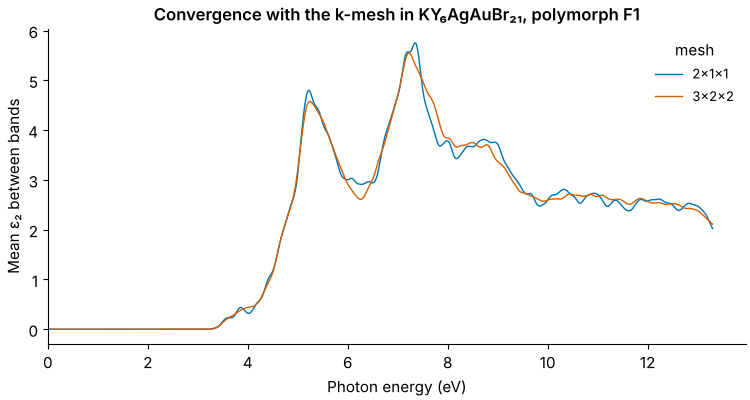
The mean ε₂ of transitions between bands on each k-mesh, as calculated, with no shift and no further smoothing.

#### The gap

The band edges were sought on the finer mesh and in a further run at the held density, at Γ and at the band edges' own points. These are VASP's levels in eV round the gap, where the edges and the least direct gap lie.

```
 k-point     2 :       0.0000    0.0000    0.0000
  band No.  band energies     occupation
    259      -0.1494      2.00000
    260      -0.0576      2.00000
    261       3.3419      0.00000
    262       3.4486      0.00000
 k-point     3 :       0.5000    0.5000    0.5000
  band No.  band energies     occupation
    259      -0.1539      2.00000
    260      -0.0631      2.00000
    261       3.2376      0.00000
    262       3.4080      0.00000
```

So r²SCAN+rVV10 has the valence top at Γ and the conduction bottom at (0.5, 0.5, 0.5), and its gap is 3.2376 − (-0.0576) = 3.295 eV. The least direct gap is 3.301 eV, at (0.5, 0.5, 0.5).

A semilocal functional tends to make gaps too narrow, so the levels were calculated again in the hybrid HSE06. A gap needs fewer k-points than a spectrum does. It was run at 500 eV on a 2×1×1 mesh, with the band edges' own points added at no weight where the mesh lacks them. r²SCAN was run first with the same settings and no rVV10, to give the starting orbitals and a gap to compare with.

```
 k-point     1 :       0.0000    0.0000    0.0000
  band No.  band energies     occupation
    259      -0.1418      2.00000
    260      -0.0515      2.00000
    261       3.3741      0.00000
    262       3.4737      0.00000
 k-point     3 :       0.5000    0.5000    0.5000
  band No.  band energies     occupation
    259      -0.1464      2.00000
    260      -0.0571      2.00000
    261       3.2673      0.00000
    262       3.4323      0.00000
```

Its gap is 3.2673 − (-0.0515) = 3.319 eV, and its least direct gap among these few points 3.324 eV. The hybrid then took these settings and cycles.

```
ENCUT = 500
NBANDS = 320
GGA = PE
LHFCALC = True
HFSCREEN = 0.20787
PRECFOCK = Fast
```

```
       N       E                     dE             d eps       ncg     rms          rms(c)
DAV:   1    -0.301253396138E+03   -0.30125E+03   -0.77458E+00  2624   0.126E+01    0.745E+00
DAV:   2    -0.301362377037E+03   -0.10898E+00   -0.81536E-01  3056   0.230E+00    0.635E+00
DAV:   3    -0.301357152676E+03    0.52244E-02   -0.39445E-02  3488   0.872E-01    0.465E+00
DAV:   4    -0.301350181808E+03    0.69709E-02   -0.15165E-02  2944   0.688E-01    0.330E+00
DAV:   5    -0.301348467989E+03    0.17138E-02   -0.78456E-03  2064   0.406E-01    0.239E+00
DAV:   6    -0.301348493260E+03   -0.25270E-04   -0.78046E-03  2176   0.253E-01    0.179E+00
DAV:   7    -0.301348676926E+03   -0.18367E-03   -0.18194E-03  1392   0.193E-01
   1 F= -.30134868E+03 E0= -.30134868E+03  d E =-.830901E-18
```

These are its levels at every point that was run.

```
 k-point     1 :       0.0000    0.0000    0.0000
  band No.  band energies     occupation
    259      -0.7059      2.00000
    260      -0.6066      2.00000
    261       3.6744      0.00000
    262       3.7735      0.00000
 k-point     2 :       0.5000    0.0000    0.0000
  band No.  band energies     occupation
    259      -0.7102      2.00000
    260      -0.6153      2.00000
    261       3.6428      0.00000
    262       3.7483      0.00000
 k-point     3 :       0.5000    0.5000    0.5000
  band No.  band energies     occupation
    259      -0.7137      2.00000
    260      -0.6143      2.00000
    261       3.5661      0.00000
    262       3.7227      0.00000
```

The valence top lies at Γ and the conduction bottom at (0.5, 0.5, 0.5), so the gap is 3.5661 − (-0.6066) = 4.173 eV. Among these points the least direct gap is 4.180 eV, at (0.5, 0.5, 0.5). At the same settings the hybrid thus changes the gap by +0.854 eV. Those settings, with no rVV10, a lower cutoff and fewer points, take the gap from r²SCAN+rVV10's 3.295 to 3.319 eV, which no error bar here covers. Against the gap of the spectrum's own bands, HSE06's lies 4.1727 − 3.2952 = 0.8775 eV higher. Moving all their empty levels up by that puts their least direct gap at 3.301 + 0.877 = 4.18 eV.

For an error bar both were run again on a 1×1×1 mesh. First r²SCAN, then HSE06:

```
 k-point     1 :       0.0000    0.0000    0.0000
  band No.  band energies     occupation
    259      -0.1396      2.00000
    260      -0.0489      2.00000
    261       3.3726      0.00000
    262       3.4737      0.00000
 k-point     2 :       0.5000    0.5000    0.5000
  band No.  band energies     occupation
    259      -0.1440      2.00000
    260      -0.0542      2.00000
    261       3.2662      0.00000
    262       3.4323      0.00000
```

```
 k-point     1 :       0.0000    0.0000    0.0000
  band No.  band energies     occupation
    259      -0.7077      2.00000
    260      -0.6079      2.00000
    261       3.6761      0.00000
    262       3.7747      0.00000
 k-point     2 :       0.5000    0.5000    0.5000
  band No.  band energies     occupation
    259      -0.7114      2.00000
    260      -0.6122      2.00000
    261       3.5652      0.00000
    262       3.7224      0.00000
```

Here the gaps are 3.2662 − (-0.0489) = 3.315 eV and 3.5652 − (-0.6079) = 4.173 eV, so the hybrid's change is +0.858 eV. HSE06's gaps on the two meshes differ by |4.1727 − 4.1731| = 0.0004 eV.

Heavy atoms' orbitals make up part of the band edges, so r²SCAN was also run with spinors and spin–orbit coupling, self-consistently on a 1×1×1 mesh with the band edges' own points added. Without the coupling it gave edges that are already printed above. These are the edges with it, where each level holds one electron.

```
 k-point     1 :       0.0000    0.0000    0.0000
  band No.  band energies     occupation
    517      -0.1015      1.00000
    518      -0.1015      1.00000
    519      -0.0202      1.00000
    520      -0.0202      1.00000
    521       3.3711      0.00000
    522       3.3711      0.00000
    523       3.4713      0.00000
    524       3.4713      0.00000
 k-point     2 :       0.5000    0.5000    0.5000
  band No.  band energies     occupation
    517      -0.1068      1.00000
    518      -0.1068      1.00000
    519      -0.0256      1.00000
    520      -0.0256      1.00000
    521       3.2654      0.00000
    522       3.2655      0.00000
    523       3.4302      0.00000
    524       3.4302      0.00000
```

The gap goes from 3.2662 − (-0.0489) = 3.315 eV to 3.2654 − (-0.0202) = 3.286 eV, a change of -0.030 eV. Added to HSE06's gap, that gives 4.14 eV. The spectrum below leaves the coupling out.

#### Which transitions are allowed

A transition's oscillator strength along an axis is f = ΔE |r|² / (ħ²/2m), with r the dipole between its two states, read from VASP's file WAVEDER. It is added up over degenerate levels, for one spin. ħ²/2m is 3.810 eV Å². Here and below, physical constants are CODATA's. V1 is the highest filled band and C1 the lowest empty one. Here a transition counts as allowed if f reaches 0.05 along some axis, as forbidden if it stays under 0.001, and as weak in between. These are the lowest at the points of the further run, among those from at most the 11 highest filled bands to at most the 7 lowest empty ones, with r²SCAN+rVV10's own energies.

At (0.333, 0.5, 0.5):

| ΔE (eV) | From | To | r² along x, y, z (Å²) | f along x | f along y | f along z | Kind |
| --- | --- | --- | --- | --- | --- | --- | --- |
| 3.310 | V1 (Br p 49% and Ag d 43%) | C1 (Y d 59% and Br p 16%) | 0.0035, 0.0228, 0.0023 | 0.0031 | 0.0198 | 0.0020 | weak |
| 3.398 | V2 (Br p 44% and Ag d 43%) | C1 (Y d 59% and Br p 16%) | 0.0003, 0.0023, 0.0001 | 0.0003 | 0.0020 | 0.0001 | weak |
| 3.470 | V1 (Br p 49% and Ag d 43%) | C2 (Y d 83%) | 0.0000, 0.0014, 0.0006 | 0.0000 | 0.0013 | 0.0005 | weak |
| 3.480 | V1 (Br p 49% and Ag d 43%) | C3 (Y d 75% and Br p 11%) | 0.0002, 0.0005, 0.0006 | 0.0002 | 0.0005 | 0.0006 | forbidden |
| 3.503 | V1 (Br p 49% and Ag d 43%) | C4 (Y d 77% and Br p 11%) | 0.0303, 0.0074, 0.0075 | 0.0279 | 0.0068 | 0.0069 | weak |
| 3.555 | V1 (Br p 49% and Ag d 43%) | C5 (Y d 83%) | 0.0012, 0.0027, 0.0006 | 0.0011 | 0.0025 | 0.0006 | weak |
| 3.558 | V2 (Br p 44% and Ag d 43%) | C2 (Y d 83%) | 0.0005, 0.0069, 0.0066 | 0.0004 | 0.0064 | 0.0062 | weak |
| 3.568 | V2 (Br p 44% and Ag d 43%) | C3 (Y d 75% and Br p 11%) | 0.0088, 0.0021, 0.0057 | 0.0082 | 0.0019 | 0.0053 | weak |
| 3.592 | V2 (Br p 44% and Ag d 43%) | C4 (Y d 77% and Br p 11%) | 0.0208, 0.0078, 0.0046 | 0.0196 | 0.0073 | 0.0043 | weak |
| 3.606 | V1 (Br p 49% and Ag d 43%) | C6 (Y d 72% and Br p 13%) | 0.0001, 0.0061, 0.0016 | 0.0001 | 0.0057 | 0.0015 | weak |
| 3.615 | V1 (Br p 49% and Ag d 43%) | C7 (Y d 78% and Br p 12%) | 0.0079, 0.0050, 0.0005 | 0.0075 | 0.0047 | 0.0005 | weak |
| 3.644 | V2 (Br p 44% and Ag d 43%) | C5 (Y d 83%) | 0.0179, 0.0003, 0.0007 | 0.0171 | 0.0003 | 0.0007 | weak |

At Γ:

| ΔE (eV) | From | To | r² along x, y, z (Å²) | f along x | f along y | f along z | Kind |
| --- | --- | --- | --- | --- | --- | --- | --- |
| 3.399 | V1 (Br p 48% and Ag d 42%) | C1 (Y d 44% and Br p 21%) | 0.0000, 0.0000, 0.0000 | 0.0000 | 0.0000 | 0.0000 | forbidden |
| 3.491 | V2 (Br p 45% and Ag d 43%) | C1 (Y d 44% and Br p 21%) | 0.0292, 0.0165, 0.0016 | 0.0267 | 0.0151 | 0.0014 | weak |
| 3.506 | V1 (Br p 48% and Ag d 42%) | C2 (Y d 72% and Br p 11%) | 0.0372, 0.0082, 0.0011 | 0.0342 | 0.0076 | 0.0011 | weak |
| 3.525 | V1 (Br p 48% and Ag d 42%) | C3 (Y d 82%) | 0.0000, 0.0000, 0.0000 | 0.0000 | 0.0000 | 0.0000 | forbidden |
| 3.581 | V1 (Br p 48% and Ag d 42%) | C4 (Y d 71% and Br p 13%) | 0.0301, 0.0000, 0.0000 | 0.0283 | 0.0000 | 0.0000 | weak |
| 3.595 | V1 (Br p 48% and Ag d 42%) | C5 (Y d 83% and Br p 11%) | 0.0000, 0.0000, 0.0000 | 0.0000 | 0.0000 | 0.0000 | forbidden |
| 3.598 | V2 (Br p 45% and Ag d 43%) | C2 (Y d 72% and Br p 11%) | 0.0000, 0.0000, 0.0000 | 0.0000 | 0.0000 | 0.0000 | forbidden |
| 3.612 | V1 (Br p 48% and Ag d 42%) | C6 (Y d 83%) | 0.0239, 0.0059, 0.0002 | 0.0227 | 0.0056 | 0.0002 | weak |
| 3.617 | V2 (Br p 45% and Ag d 43%) | C3 (Y d 82%) | 0.0020, 0.0005, 0.0076 | 0.0019 | 0.0005 | 0.0072 | weak |
| 3.659 | V1 (Br p 48% and Ag d 42%) | C7 (Y d 81% and Br p 11%) | 0.0200, 0.0001, 0.0514 | 0.0192 | 0.0001 | 0.0494 | weak |
| 3.673 | V2 (Br p 45% and Ag d 43%) | C4 (Y d 71% and Br p 13%) | 0.0000, 0.0000, 0.0000 | 0.0000 | 0.0000 | 0.0000 | forbidden |
| 3.687 | V2 (Br p 45% and Ag d 43%) | C5 (Y d 83% and Br p 11%) | 0.0143, 0.0125, 0.0267 | 0.0138 | 0.0121 | 0.0258 | weak |

At (0.5, 0.5, 0.5):

| ΔE (eV) | From | To | r² along x, y, z (Å²) | f along x | f along y | f along z | Kind |
| --- | --- | --- | --- | --- | --- | --- | --- |
| 3.301 | V1 (Br p 49% and Ag d 43%) | C1 (Y d 57% and Br p 16%) | 0.0029, 0.0253, 0.0025 | 0.0025 | 0.0219 | 0.0022 | weak |
| 3.392 | V2 (Br p 44% and Ag d 43%) | C1 (Y d 57% and Br p 16%) | 0.0000, 0.0000, 0.0000 | 0.0000 | 0.0000 | 0.0000 | forbidden |
| 3.471 | V1 (Br p 49% and Ag d 43%) | C2 (Y d 77%) | 0.0000, 0.0000, 0.0000 | 0.0000 | 0.0000 | 0.0000 | forbidden |
| 3.479 | V1 (Br p 49% and Ag d 43%) | C3 (Y d 83%) | 0.0004, 0.0014, 0.0007 | 0.0004 | 0.0013 | 0.0006 | weak |
| 3.518 | V1 (Br p 49% and Ag d 43%) | C4 (Y d 78% and Br p 12%) | 0.0000, 0.0000, 0.0000 | 0.0000 | 0.0000 | 0.0000 | forbidden |
| 3.547 | V1 (Br p 49% and Ag d 43%) | C5 (Y d 83%) | 0.0281, 0.0081, 0.0132 | 0.0262 | 0.0075 | 0.0123 | weak |
| 3.562 | V2 (Br p 44% and Ag d 43%) | C2 (Y d 77%) | 0.0072, 0.0028, 0.0119 | 0.0068 | 0.0027 | 0.0112 | weak |
| 3.570 | V2 (Br p 44% and Ag d 43%) | C3 (Y d 83%) | 0.0000, 0.0000, 0.0000 | 0.0000 | 0.0000 | 0.0000 | forbidden |
| 3.597 | V1 (Br p 49% and Ag d 43%) | C6 (Y d 73% and Br p 12%) | 0.0000, 0.0000, 0.0000 | 0.0000 | 0.0000 | 0.0000 | forbidden |
| 3.607 | V1 (Br p 49% and Ag d 43%) | C7 (Y d 80% and Br p 12%) | 0.0137, 0.0094, 0.0002 | 0.0130 | 0.0089 | 0.0002 | weak |
| 3.609 | V2 (Br p 44% and Ag d 43%) | C4 (Y d 78% and Br p 12%) | 0.0419, 0.0102, 0.0004 | 0.0397 | 0.0096 | 0.0003 | weak |
| 3.638 | V2 (Br p 44% and Ag d 43%) | C5 (Y d 83%) | 0.0000, 0.0000, 0.0000 | 0.0000 | 0.0000 | 0.0000 | forbidden |

The lowest transition, at (0.5, 0.5, 0.5), goes from Br p 49% and Ag d 43% to Y d 57% and Br p 16%. It is weak, with f = 0.022 along y. The lowest allowed one at the points listed lies 0.387 eV higher, at (0.5, 0.5, 0.5).

#### The spectrum

These are rows of VASP's imaginary part, every 0.1 eV and then every 0.5, on the 3×2×2 mesh, from just under the gap, before any shift.

```
  frequency dependent IMAGINARY DIELECTRIC FUNCTION (independent particle, no local field effects) density-density
     E(ev)      X         Y         Z
    3.100000    0.000026    0.000153    0.000016
    3.200000    0.001006    0.004226    0.000407
    3.300000    0.012342    0.027625    0.002225
    3.400000    0.068696    0.081286    0.013782
    3.500000    0.222670    0.117344    0.068234
    3.600000    0.403658    0.131622    0.125067
    3.700000    0.552190    0.137346    0.144173
    3.800000    0.687442    0.197997    0.153956
    3.900000    0.675924    0.373948    0.179218
    4.000000    0.548757    0.541866    0.227057
    4.100000    0.502415    0.526877    0.346654
    4.200000    0.600377    0.505409    0.488733
    4.300000    0.822740    0.660364    0.620981
    4.400000    0.935358    0.880040    0.918666
    4.500000    1.025386    1.061678    1.337453
    4.600000    1.481137    1.438021    1.757141
    4.700000    1.912810    1.813213    2.125724
    4.800000    2.195952    2.088081    2.510774
    4.900000    2.624426    2.554709    2.615461
    5.000000    3.215132    3.398717    2.972990
    5.100000    3.897874    4.211123    3.933848
    5.200000    4.470704    4.752911    4.414291
    5.300000    4.688905    4.693762    4.241482
    5.400000    4.807661    4.249788    4.023602
    5.500000    4.609724    4.080947    3.884886
    5.600000    4.112818    4.019850    3.677589
    5.700000    3.633684    3.920019    3.441965
    5.800000    3.483658    3.488947    3.212735
    5.900000    3.426041    2.977144    3.048999
    6.000000    3.220086    2.637198    2.890082
    6.100000    2.944210    2.703308    2.672045
    6.200000    2.757175    2.709092    2.472523
    6.300000    2.829228    2.718242    2.349821
    6.400000    2.927048    2.939563    2.561483
    6.500000    2.923510    3.152827    2.958364
    6.600000    3.277880    3.387385    3.326322
    6.700000    3.663418    3.686452    3.534655
    6.800000    3.973430    4.024645    3.866051
    6.900000    4.376319    4.186372    4.367261
    7.000000    4.751417    4.403230    4.900980
    7.100000    5.078930    4.992855    5.493999
    7.200000    5.481382    5.434767    5.684219
    7.300000    5.484709    5.398022    5.401902
    7.400000    5.299787    5.306619    5.043367
    7.500000    4.851343    5.111004    5.009210
    7.600000    4.509649    4.781262    4.955675
    7.700000    4.423554    4.575529    4.735140
    7.800000    4.081500    4.447505    4.260409
    7.900000    3.798285    4.226029    3.791835
    8.000000    3.778161    4.057235    3.695951
    8.100000    3.796825    3.821548    3.609683
    8.200000    3.735016    3.612821    3.646016
    8.300000    3.758008    3.520914    3.788179
    8.400000    3.822837    3.563015    3.775620
    8.500000    3.864113    3.667441    3.721745
    8.600000    3.733055    3.609603    3.710047
    8.700000    3.691292    3.565413    3.742653
    8.800000    3.783162    3.599504    3.710533
    8.900000    3.561641    3.408169    3.611942
    9.000000    3.373829    3.284248    3.451978
    9.100000    3.203880    3.279381    3.350127
    9.200000    3.075148    3.203503    3.155850
    9.300000    2.892820    3.053532    2.992665
    9.400000    2.693572    2.898442    2.865186
    9.500000    2.612756    2.852463    2.780288
    9.600000    2.646089    2.818872    2.656741
    9.700000    2.641549    2.716606    2.609577
    9.800000    2.680993    2.559533    2.627843
    9.900000    2.678724    2.396604    2.652182
   10.000000    2.664367    2.409478    2.707948
   10.100000    2.583509    2.514999    2.748532
   10.200000    2.544531    2.595523    2.712705
   10.300000    2.541857    2.698391    2.656697
   10.400000    2.668152    2.765706    2.689588
   10.500000    2.707476    2.683056    2.711335
   10.600000    2.703215    2.689728    2.677304
   10.700000    2.722542    2.638508    2.677643
   10.800000    2.725692    2.593567    2.761873
   10.900000    2.720972    2.600485    2.765612
   11.000000    2.617919    2.679397    2.711601
   11.100000    2.654340    2.729812    2.684997
   11.200000    2.628527    2.658505    2.587485
   11.300000    2.600011    2.625046    2.586180
   11.400000    2.614855    2.644444    2.586888
   11.500000    2.563647    2.610617    2.576878
   11.600000    2.474883    2.546380    2.531221
   11.700000    2.493210    2.597399    2.517759
   11.800000    2.583475    2.674394    2.576369
   11.900000    2.605840    2.690348    2.564903
   12.000000    2.585336    2.602940    2.498574
   12.100000    2.514334    2.584266    2.502742
   12.200000    2.501187    2.619511    2.509824
   12.300000    2.501006    2.560740    2.517389
   12.400000    2.508346    2.482572    2.535616
   12.500000    2.564219    2.501985    2.512410
   12.600000    2.506166    2.551581    2.467531
   12.700000    2.419717    2.515048    2.417491
   12.800000    2.395945    2.487825    2.399241
   12.900000    2.397944    2.433621    2.415352
   13.000000    2.364564    2.376411    2.412378
   13.100000    2.264696    2.304201    2.344594
   13.200000    2.154353    2.235271    2.231346
   13.300000    2.070072    2.090840    2.164592
   13.500000    2.014635    1.978116    2.050144
   14.000000    1.666502    1.654013    1.680311
   14.500000    1.387066    1.401260    1.390067
   15.000000    1.197906    1.197100    1.192016
   15.500000    1.060244    1.074020    0.999670
   16.000000    0.953198    0.971580    0.967454
   16.500000    0.933692    0.899273    0.902679
   17.000000    0.849345    0.826054    0.865532
   17.500000    0.820491    0.778499    0.828639
   18.000000    0.878979    0.816454    0.812425
   18.500000    0.743163    0.741067    0.740493
   19.000000    0.668020    0.645375    0.700077
   19.500000    0.567063    0.604966    0.636916
   20.000000    0.521594    0.599992    0.558958
   20.500000    0.437281    0.501515    0.493988
   21.000000    0.410888    0.467770    0.427739
   21.500000    0.419595    0.400146    0.389085
   22.000000    0.394273    0.375656    0.383663
   22.500000    0.335624    0.320190    0.347989
   23.000000    0.300055    0.299957    0.322362
   23.500000    0.282529    0.270918    0.283696
   24.000000    0.243787    0.259766    0.255432
```

Every transition under 30 eV was moved up by the 0.877 eV that brings the gap to HSE06's, with its dipole kept, and ε₁ was found again. That takes the mean static permittivity from 3.73 to 3.46, with principal values from 3.36 to 3.57.

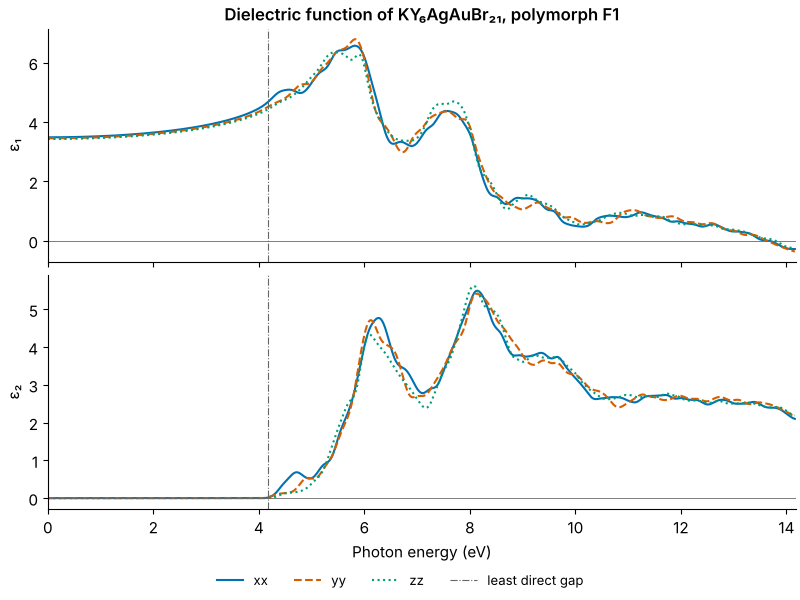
The real (top) and imaginary (bottom) diagonal parts of the dielectric tensor from independent transitions in r²SCAN+rVV10, moved up by 0.88 eV to HSE06's gap, smoothed by 0.05 eV.

The table gives the tensor that results, in the axes above, each value as a mean over 0.02 eV. The complex index is n + ik = √ε, the absorption coefficient is α = 4πk/λ, and the reflectance face on is |(√ε − 1)/(√ε + 1)|². In the table n, k and α are those of the mean of the tensor's diagonal, and R is the mean over its three principal polarisations.

| Energy (eV) | ε₁ xx | ε₁ yy | ε₁ zz | ε₁ xy | ε₁ xz | ε₁ yz | ε₂ xx | ε₂ yy | ε₂ zz | ε₂ xy | ε₂ xz | ε₂ yz | n | k | α (1/µm) | R (%) |
| --- | --- | --- | --- | --- | --- | --- | --- | --- | --- | --- | --- | --- | --- | --- | --- | --- |
| 0.0 | 3.49 | 3.45 | 3.43 | 0.09 | 0.01 | 0.06 | 0.00 | 0.00 | 0.00 | 0.00 | 0.00 | 0.00 | 1.859 | 0.000 | 0.00 | 9.0 |
| 0.5 | 3.49 | 3.46 | 3.44 | 0.09 | 0.01 | 0.06 | 0.00 | 0.00 | 0.00 | 0.00 | 0.00 | 0.00 | 1.861 | 0.000 | 0.00 | 9.1 |
| 1.0 | 3.52 | 3.49 | 3.46 | 0.09 | 0.01 | 0.06 | 0.00 | 0.00 | 0.00 | 0.00 | 0.00 | 0.00 | 1.868 | 0.000 | 0.00 | 9.2 |
| 1.5 | 3.57 | 3.53 | 3.51 | 0.09 | 0.01 | 0.06 | 0.00 | 0.00 | 0.00 | 0.00 | 0.00 | 0.00 | 1.881 | 0.000 | 0.00 | 9.3 |
| 2.0 | 3.64 | 3.60 | 3.58 | 0.10 | 0.01 | 0.07 | 0.00 | 0.00 | 0.00 | 0.00 | 0.00 | 0.00 | 1.900 | 0.000 | 0.00 | 9.6 |
| 2.5 | 3.75 | 3.70 | 3.67 | 0.10 | 0.01 | 0.07 | 0.00 | 0.00 | 0.00 | 0.00 | 0.00 | 0.00 | 1.926 | 0.000 | 0.00 | 10.0 |
| 3.0 | 3.90 | 3.84 | 3.81 | 0.11 | 0.01 | 0.08 | 0.00 | 0.00 | 0.00 | 0.00 | 0.00 | 0.00 | 1.961 | 0.000 | 0.00 | 10.5 |
| 3.2 | 3.97 | 3.91 | 3.87 | 0.11 | 0.00 | 0.08 | 0.00 | 0.00 | 0.00 | 0.00 | 0.00 | 0.00 | 1.979 | 0.000 | 0.00 | 10.8 |
| 3.3 | 4.01 | 3.95 | 3.91 | 0.12 | 0.00 | 0.08 | 0.00 | 0.00 | 0.00 | 0.00 | 0.00 | 0.00 | 1.989 | 0.000 | 0.00 | 10.9 |
| 3.4 | 4.06 | 3.99 | 3.95 | 0.12 | 0.00 | 0.08 | 0.00 | 0.00 | 0.00 | 0.00 | 0.00 | 0.00 | 2.000 | 0.000 | 0.00 | 11.1 |
| 3.5 | 4.11 | 4.04 | 3.99 | 0.12 | 0.00 | 0.09 | 0.00 | 0.00 | 0.00 | 0.00 | 0.00 | 0.00 | 2.011 | 0.000 | 0.00 | 11.3 |
| 3.6 | 4.16 | 4.09 | 4.04 | 0.12 | 0.00 | 0.09 | 0.00 | 0.00 | 0.00 | 0.00 | 0.00 | 0.00 | 2.024 | 0.000 | 0.00 | 11.5 |
| 3.7 | 4.22 | 4.14 | 4.09 | 0.12 | -0.01 | 0.09 | 0.00 | 0.00 | 0.00 | 0.00 | 0.00 | 0.00 | 2.038 | 0.000 | 0.00 | 11.7 |
| 3.8 | 4.29 | 4.20 | 4.15 | 0.13 | -0.01 | 0.09 | 0.00 | 0.00 | 0.00 | 0.00 | 0.00 | 0.00 | 2.053 | 0.000 | 0.00 | 11.9 |
| 3.9 | 4.37 | 4.27 | 4.21 | 0.13 | -0.02 | 0.10 | 0.00 | 0.00 | 0.00 | 0.00 | 0.00 | 0.00 | 2.069 | 0.000 | 0.00 | 12.1 |
| 4.0 | 4.46 | 4.35 | 4.28 | 0.12 | -0.02 | 0.10 | 0.00 | 0.00 | 0.00 | 0.00 | 0.00 | 0.00 | 2.088 | 0.000 | 0.00 | 12.4 |
| 4.1 | 4.57 | 4.44 | 4.36 | 0.12 | -0.04 | 0.10 | 0.00 | 0.00 | 0.00 | 0.00 | 0.00 | 0.00 | 2.111 | 0.000 | 0.00 | 12.7 |
| 4.2 | 4.71 | 4.55 | 4.45 | 0.11 | -0.06 | 0.11 | 0.02 | 0.04 | 0.00 | -0.02 | 0.00 | 0.00 | 2.138 | 0.005 | 0.19 | 13.1 |
| 4.3 | 4.90 | 4.64 | 4.57 | 0.12 | -0.11 | 0.11 | 0.09 | 0.09 | 0.02 | -0.06 | -0.03 | 0.00 | 2.168 | 0.016 | 0.70 | 13.6 |
| 4.4 | 5.04 | 4.71 | 4.68 | 0.17 | -0.12 | 0.12 | 0.27 | 0.12 | 0.09 | -0.08 | -0.11 | 0.00 | 2.193 | 0.036 | 1.63 | 14.0 |
| 4.5 | 5.08 | 4.80 | 4.75 | 0.20 | -0.08 | 0.13 | 0.43 | 0.13 | 0.13 | -0.05 | -0.17 | 0.00 | 2.208 | 0.053 | 2.40 | 14.2 |
| 4.6 | 5.10 | 4.95 | 4.84 | 0.17 | -0.02 | 0.15 | 0.58 | 0.14 | 0.14 | -0.04 | -0.21 | 0.00 | 2.228 | 0.065 | 3.04 | 14.5 |
| 4.7 | 5.02 | 5.14 | 4.96 | 0.20 | 0.06 | 0.16 | 0.71 | 0.23 | 0.16 | -0.11 | -0.22 | 0.01 | 2.247 | 0.081 | 3.86 | 14.9 |
| 4.8 | 4.95 | 5.28 | 5.13 | 0.28 | 0.12 | 0.17 | 0.64 | 0.41 | 0.19 | -0.11 | -0.17 | 0.04 | 2.264 | 0.091 | 4.45 | 15.1 |
| 4.9 | 5.07 | 5.27 | 5.33 | 0.34 | 0.14 | 0.12 | 0.53 | 0.55 | 0.25 | -0.09 | -0.12 | 0.07 | 2.287 | 0.097 | 4.81 | 15.4 |
| 5.0 | 5.31 | 5.32 | 5.53 | 0.40 | 0.11 | 0.09 | 0.51 | 0.51 | 0.38 | -0.05 | -0.08 | 0.01 | 2.323 | 0.101 | 5.11 | 15.9 |
| 5.1 | 5.59 | 5.57 | 5.70 | 0.44 | 0.10 | 0.13 | 0.65 | 0.52 | 0.51 | 0.03 | -0.11 | -0.05 | 2.373 | 0.118 | 6.10 | 16.7 |
| 5.2 | 5.72 | 5.83 | 5.97 | 0.42 | 0.11 | 0.19 | 0.87 | 0.72 | 0.66 | 0.09 | -0.11 | -0.07 | 2.422 | 0.155 | 8.16 | 17.4 |
| 5.3 | 5.84 | 5.97 | 6.24 | 0.41 | 0.12 | 0.28 | 0.94 | 0.92 | 1.01 | 0.11 | -0.13 | -0.06 | 2.461 | 0.194 | 10.44 | 18.1 |
| 5.4 | 6.21 | 6.22 | 6.35 | 0.44 | 0.14 | 0.33 | 1.10 | 1.13 | 1.43 | 0.14 | -0.15 | -0.01 | 2.514 | 0.243 | 13.29 | 18.9 |
| 5.5 | 6.43 | 6.41 | 6.36 | 0.45 | 0.22 | 0.40 | 1.60 | 1.52 | 1.85 | 0.16 | -0.21 | 0.05 | 2.550 | 0.325 | 18.11 | 19.7 |
| 5.6 | 6.41 | 6.45 | 6.30 | 0.52 | 0.41 | 0.46 | 1.98 | 1.88 | 2.21 | 0.19 | -0.14 | 0.19 | 2.558 | 0.396 | 22.46 | 20.1 |
| 5.7 | 6.48 | 6.57 | 6.13 | 0.61 | 0.44 | 0.39 | 2.28 | 2.17 | 2.57 | 0.37 | 0.11 | 0.34 | 2.569 | 0.455 | 26.30 | 20.5 |
| 5.8 | 6.59 | 6.82 | 6.08 | 0.48 | 0.29 | 0.32 | 2.75 | 2.72 | 2.64 | 0.58 | 0.24 | 0.39 | 2.601 | 0.519 | 30.53 | 21.3 |
| 5.9 | 6.54 | 6.72 | 6.37 | 0.33 | 0.14 | 0.24 | 3.37 | 3.60 | 3.18 | 0.59 | 0.24 | 0.48 | 2.637 | 0.641 | 38.33 | 22.6 |
| 6.0 | 6.22 | 6.15 | 5.95 | 0.30 | 0.07 | 0.11 | 4.04 | 4.36 | 4.13 | 0.67 | 0.21 | 0.54 | 2.599 | 0.803 | 48.86 | 23.5 |
| 6.1 | 5.60 | 5.25 | 4.99 | 0.00 | -0.11 | -0.08 | 4.53 | 4.78 | 4.39 | 0.79 | 0.17 | 0.56 | 2.476 | 0.922 | 57.03 | 23.4 |
| 6.2 | 4.97 | 4.39 | 4.41 | -0.21 | -0.15 | -0.25 | 4.72 | 4.60 | 4.18 | 0.53 | -0.20 | 0.43 | 2.347 | 0.959 | 60.26 | 22.6 |
| 6.3 | 4.27 | 4.03 | 4.07 | -0.20 | 0.26 | -0.33 | 4.81 | 4.20 | 4.00 | 0.33 | -0.39 | 0.27 | 2.248 | 0.964 | 61.55 | 21.8 |
| 6.4 | 3.59 | 3.86 | 3.78 | -0.06 | 0.62 | -0.36 | 4.51 | 4.08 | 3.85 | 0.17 | -0.10 | 0.08 | 2.159 | 0.960 | 62.28 | 20.9 |
| 6.5 | 3.25 | 3.61 | 3.55 | 0.09 | 0.56 | -0.26 | 3.99 | 4.00 | 3.61 | 0.26 | 0.24 | -0.13 | 2.082 | 0.929 | 61.21 | 19.6 |
| 6.6 | 3.28 | 3.20 | 3.43 | 0.01 | 0.49 | -0.08 | 3.58 | 3.85 | 3.39 | 0.32 | 0.39 | -0.24 | 2.024 | 0.891 | 59.62 | 18.5 |
| 6.7 | 3.36 | 2.96 | 3.37 | 0.08 | 0.31 | 0.16 | 3.47 | 3.38 | 3.18 | 0.21 | 0.62 | -0.27 | 1.984 | 0.842 | 57.18 | 17.4 |
| 6.8 | 3.25 | 3.03 | 3.37 | 0.17 | 0.01 | 0.35 | 3.39 | 2.86 | 3.01 | 0.36 | 0.62 | -0.10 | 1.960 | 0.789 | 54.35 | 16.5 |
| 6.9 | 3.17 | 3.44 | 3.36 | 0.06 | -0.11 | 0.38 | 3.16 | 2.64 | 2.84 | 0.42 | 0.49 | 0.04 | 1.965 | 0.733 | 51.23 | 15.8 |
| 7.0 | 3.28 | 3.66 | 3.45 | 0.05 | -0.17 | 0.42 | 2.88 | 2.71 | 2.62 | 0.43 | 0.44 | 0.22 | 1.984 | 0.690 | 48.95 | 15.4 |
| 7.1 | 3.56 | 3.79 | 3.67 | -0.05 | -0.27 | 0.27 | 2.75 | 2.70 | 2.43 | 0.48 | 0.38 | 0.36 | 2.023 | 0.649 | 46.69 | 15.4 |
| 7.2 | 3.80 | 4.05 | 4.09 | -0.13 | -0.31 | 0.19 | 2.86 | 2.75 | 2.36 | 0.39 | 0.27 | 0.34 | 2.094 | 0.635 | 46.32 | 16.1 |
| 7.3 | 3.88 | 4.21 | 4.48 | -0.09 | -0.37 | 0.14 | 2.92 | 3.00 | 2.65 | 0.34 | 0.22 | 0.34 | 2.153 | 0.664 | 49.10 | 17.1 |
| 7.4 | 4.19 | 4.29 | 4.62 | -0.10 | -0.43 | 0.17 | 2.98 | 3.20 | 3.04 | 0.35 | 0.05 | 0.31 | 2.202 | 0.698 | 52.34 | 18.0 |
| 7.5 | 4.38 | 4.34 | 4.61 | -0.11 | -0.35 | 0.18 | 3.38 | 3.45 | 3.39 | 0.33 | -0.11 | 0.43 | 2.241 | 0.760 | 57.78 | 19.1 |
| 7.6 | 4.37 | 4.38 | 4.61 | -0.13 | -0.23 | 0.07 | 3.73 | 3.75 | 3.58 | 0.33 | -0.22 | 0.42 | 2.262 | 0.815 | 62.78 | 20.0 |
| 7.7 | 4.33 | 4.22 | 4.72 | -0.14 | -0.06 | 0.15 | 4.06 | 4.08 | 3.98 | 0.26 | -0.25 | 0.44 | 2.282 | 0.886 | 69.12 | 21.0 |
| 7.8 | 4.21 | 4.08 | 4.61 | -0.04 | 0.08 | 0.07 | 4.48 | 4.24 | 4.49 | 0.22 | -0.16 | 0.61 | 2.287 | 0.963 | 76.15 | 22.0 |
| 7.9 | 3.92 | 4.12 | 4.37 | 0.07 | 0.08 | -0.07 | 4.82 | 4.49 | 5.05 | 0.30 | -0.03 | 0.61 | 2.287 | 1.046 | 83.73 | 23.1 |
| 8.0 | 3.64 | 3.92 | 3.75 | 0.09 | 0.06 | -0.15 | 5.16 | 5.14 | 5.55 | 0.47 | -0.01 | 0.66 | 2.265 | 1.166 | 94.58 | 24.6 |
| 8.1 | 3.04 | 3.20 | 2.95 | -0.04 | 0.06 | -0.33 | 5.53 | 5.45 | 5.67 | 0.67 | 0.02 | 0.66 | 2.168 | 1.280 | 105.06 | 25.7 |
| 8.2 | 2.36 | 2.63 | 2.32 | -0.31 | 0.08 | -0.46 | 5.46 | 5.37 | 5.31 | 0.66 | 0.07 | 0.58 | 2.042 | 1.317 | 109.48 | 25.7 |
| 8.3 | 1.82 | 2.20 | 2.17 | -0.39 | 0.02 | -0.59 | 5.21 | 5.26 | 5.03 | 0.59 | 0.12 | 0.46 | 1.952 | 1.323 | 111.26 | 25.5 |
| 8.4 | 1.51 | 1.80 | 1.96 | -0.58 | -0.01 | -0.65 | 4.75 | 5.04 | 5.00 | 0.51 | 0.15 | 0.31 | 1.870 | 1.319 | 112.27 | 25.3 |
| 8.5 | 1.51 | 1.57 | 1.61 | -0.63 | -0.16 | -0.67 | 4.48 | 4.72 | 4.92 | 0.31 | 0.19 | 0.15 | 1.806 | 1.303 | 112.27 | 24.9 |
| 8.6 | 1.32 | 1.48 | 1.20 | -0.63 | -0.28 | -0.62 | 4.37 | 4.56 | 4.64 | 0.18 | -0.05 | -0.03 | 1.739 | 1.301 | 113.41 | 24.8 |
| 8.7 | 1.21 | 1.28 | 1.02 | -0.56 | -0.09 | -0.52 | 4.00 | 4.40 | 4.15 | 0.01 | -0.19 | -0.10 | 1.660 | 1.260 | 111.07 | 23.7 |
| 8.8 | 1.36 | 1.19 | 1.19 | -0.42 | 0.02 | -0.45 | 3.77 | 4.17 | 3.73 | 0.01 | -0.13 | -0.20 | 1.633 | 1.191 | 106.22 | 22.0 |
| 8.9 | 1.47 | 1.11 | 1.37 | -0.44 | 0.06 | -0.29 | 3.79 | 4.02 | 3.70 | -0.01 | -0.11 | -0.26 | 1.639 | 1.170 | 105.55 | 21.5 |
| 9.0 | 1.41 | 1.04 | 1.43 | -0.35 | 0.12 | -0.16 | 3.76 | 3.77 | 3.58 | -0.05 | -0.05 | -0.18 | 1.616 | 1.147 | 104.61 | 20.9 |
| 9.1 | 1.44 | 1.13 | 1.59 | -0.36 | 0.10 | -0.14 | 3.75 | 3.59 | 3.69 | -0.03 | 0.01 | -0.11 | 1.630 | 1.127 | 103.94 | 20.5 |
| 9.2 | 1.40 | 1.24 | 1.46 | -0.32 | 0.08 | -0.13 | 3.78 | 3.51 | 3.79 | -0.11 | 0.02 | -0.06 | 1.629 | 1.134 | 105.72 | 20.6 |
| 9.3 | 1.33 | 1.31 | 1.33 | -0.25 | 0.09 | -0.16 | 3.84 | 3.59 | 3.77 | -0.11 | 0.01 | -0.03 | 1.626 | 1.148 | 108.20 | 20.9 |
| 9.4 | 1.13 | 1.20 | 1.27 | -0.16 | 0.11 | -0.15 | 3.85 | 3.67 | 3.71 | -0.10 | 0.05 | -0.06 | 1.602 | 1.169 | 111.36 | 21.3 |
| 9.5 | 1.02 | 1.08 | 1.22 | -0.10 | 0.07 | -0.15 | 3.70 | 3.58 | 3.72 | 0.01 | 0.08 | -0.02 | 1.571 | 1.167 | 112.41 | 21.2 |
| 9.6 | 1.03 | 1.06 | 1.09 | -0.16 | 0.08 | -0.19 | 3.72 | 3.58 | 3.74 | 0.14 | 0.02 | -0.02 | 1.563 | 1.176 | 114.45 | 21.4 |
| 9.7 | 0.76 | 0.86 | 0.93 | -0.35 | 0.18 | -0.19 | 3.75 | 3.58 | 3.71 | 0.17 | 0.08 | -0.08 | 1.521 | 1.210 | 118.97 | 22.3 |
| 9.8 | 0.58 | 0.77 | 0.75 | -0.47 | 0.16 | -0.14 | 3.50 | 3.36 | 3.57 | -0.02 | 0.20 | -0.06 | 1.457 | 1.193 | 118.51 | 22.1 |
| 9.9 | 0.53 | 0.81 | 0.70 | -0.37 | 0.06 | -0.22 | 3.34 | 3.28 | 3.43 | -0.19 | 0.28 | -0.07 | 1.432 | 1.171 | 117.47 | 21.6 |
| 10.0 | 0.50 | 0.75 | 0.58 | -0.25 | -0.05 | -0.15 | 3.18 | 3.28 | 3.32 | -0.19 | 0.25 | -0.17 | 1.401 | 1.163 | 117.88 | 21.4 |
| 10.1 | 0.47 | 0.62 | 0.54 | -0.23 | -0.07 | -0.08 | 3.03 | 3.16 | 3.11 | -0.17 | 0.21 | -0.13 | 1.358 | 1.141 | 116.85 | 20.9 |
| 10.2 | 0.48 | 0.59 | 0.57 | -0.19 | -0.10 | -0.08 | 2.86 | 3.01 | 2.96 | -0.22 | 0.20 | -0.11 | 1.330 | 1.106 | 114.34 | 20.1 |
| 10.3 | 0.57 | 0.64 | 0.61 | -0.10 | -0.13 | -0.06 | 2.65 | 2.87 | 2.84 | -0.18 | 0.17 | -0.12 | 1.315 | 1.060 | 110.67 | 18.9 |
| 10.4 | 0.75 | 0.68 | 0.65 | -0.11 | -0.16 | -0.03 | 2.62 | 2.85 | 2.75 | -0.16 | 0.16 | -0.11 | 1.327 | 1.033 | 108.88 | 18.1 |
| 10.5 | 0.81 | 0.63 | 0.72 | -0.08 | -0.17 | 0.03 | 2.65 | 2.81 | 2.64 | -0.18 | 0.12 | -0.06 | 1.325 | 1.018 | 108.35 | 17.7 |
| 10.6 | 0.85 | 0.58 | 0.83 | -0.01 | -0.20 | 0.00 | 2.66 | 2.68 | 2.62 | -0.16 | 0.12 | 0.03 | 1.325 | 1.001 | 107.53 | 17.3 |
| 10.7 | 0.84 | 0.62 | 0.90 | 0.03 | -0.26 | -0.08 | 2.68 | 2.51 | 2.63 | -0.09 | 0.04 | 0.03 | 1.324 | 0.984 | 106.68 | 17.0 |
| 10.8 | 0.84 | 0.79 | 0.93 | 0.03 | -0.22 | -0.10 | 2.67 | 2.39 | 2.66 | -0.01 | -0.07 | -0.01 | 1.335 | 0.963 | 105.44 | 16.4 |
| 10.9 | 0.79 | 0.96 | 0.95 | -0.05 | -0.13 | -0.07 | 2.65 | 2.44 | 2.72 | 0.03 | -0.09 | -0.02 | 1.352 | 0.963 | 106.37 | 16.3 |
| 11.0 | 0.81 | 1.02 | 0.88 | -0.06 | -0.10 | -0.10 | 2.58 | 2.53 | 2.74 | 0.00 | -0.07 | 0.00 | 1.355 | 0.966 | 107.71 | 16.4 |
| 11.1 | 0.85 | 1.04 | 0.83 | -0.06 | -0.09 | -0.13 | 2.53 | 2.62 | 2.70 | 0.01 | -0.06 | -0.03 | 1.356 | 0.965 | 108.52 | 16.4 |
| 11.2 | 0.97 | 1.00 | 0.86 | -0.07 | -0.07 | -0.13 | 2.56 | 2.72 | 2.66 | 0.02 | -0.07 | -0.06 | 1.370 | 0.966 | 109.62 | 16.4 |
| 11.3 | 0.95 | 0.87 | 0.88 | -0.07 | -0.04 | -0.09 | 2.69 | 2.76 | 2.70 | 0.05 | -0.08 | -0.10 | 1.371 | 0.990 | 113.39 | 17.0 |
| 11.4 | 0.87 | 0.82 | 0.82 | -0.12 | -0.02 | -0.04 | 2.71 | 2.68 | 2.71 | 0.07 | -0.06 | -0.08 | 1.354 | 0.997 | 115.17 | 17.1 |
| 11.5 | 0.83 | 0.80 | 0.80 | -0.16 | 0.00 | -0.04 | 2.71 | 2.69 | 2.67 | 0.05 | -0.04 | -0.04 | 1.346 | 1.000 | 116.51 | 17.2 |
| 11.6 | 0.79 | 0.76 | 0.84 | -0.20 | -0.01 | -0.07 | 2.72 | 2.61 | 2.69 | 0.05 | -0.02 | -0.02 | 1.339 | 0.998 | 117.35 | 17.2 |
| 11.7 | 0.74 | 0.80 | 0.79 | -0.25 | -0.01 | -0.10 | 2.74 | 2.59 | 2.78 | -0.01 | -0.03 | -0.04 | 1.340 | 1.009 | 119.68 | 17.6 |
| 11.8 | 0.63 | 0.83 | 0.66 | -0.23 | 0.00 | -0.13 | 2.69 | 2.61 | 2.75 | -0.09 | -0.01 | -0.09 | 1.320 | 1.017 | 121.66 | 17.9 |
| 11.9 | 0.66 | 0.81 | 0.63 | -0.20 | 0.00 | -0.08 | 2.62 | 2.70 | 2.71 | -0.11 | -0.01 | -0.14 | 1.317 | 1.016 | 122.55 | 17.8 |
| 12.0 | 0.64 | 0.69 | 0.55 | -0.18 | 0.00 | -0.03 | 2.66 | 2.72 | 2.66 | -0.13 | -0.01 | -0.12 | 1.300 | 1.031 | 125.45 | 18.2 |
| 12.1 | 0.58 | 0.63 | 0.57 | -0.17 | 0.04 | -0.01 | 2.62 | 2.65 | 2.58 | -0.16 | 0.00 | -0.12 | 1.280 | 1.023 | 125.47 | 18.1 |
| 12.2 | 0.57 | 0.64 | 0.58 | -0.14 | 0.01 | 0.02 | 2.60 | 2.62 | 2.59 | -0.19 | 0.07 | -0.10 | 1.278 | 1.018 | 125.91 | 17.9 |
| 12.3 | 0.53 | 0.60 | 0.55 | -0.10 | -0.06 | 0.01 | 2.61 | 2.64 | 2.58 | -0.20 | 0.05 | -0.07 | 1.271 | 1.028 | 128.10 | 18.2 |
| 12.4 | 0.46 | 0.55 | 0.51 | -0.04 | -0.04 | 0.00 | 2.54 | 2.59 | 2.57 | -0.21 | -0.02 | -0.06 | 1.250 | 1.027 | 129.06 | 18.3 |
| 12.5 | 0.51 | 0.58 | 0.50 | 0.00 | 0.02 | 0.02 | 2.47 | 2.55 | 2.52 | -0.14 | 0.01 | -0.06 | 1.244 | 1.009 | 127.87 | 17.8 |
| 12.6 | 0.57 | 0.60 | 0.53 | -0.04 | 0.00 | 0.01 | 2.51 | 2.62 | 2.53 | -0.10 | 0.08 | -0.01 | 1.262 | 1.012 | 129.24 | 17.8 |
| 12.7 | 0.52 | 0.52 | 0.48 | -0.04 | -0.06 | -0.02 | 2.60 | 2.68 | 2.59 | -0.17 | 0.08 | -0.04 | 1.261 | 1.040 | 133.85 | 18.6 |
| 12.8 | 0.43 | 0.40 | 0.39 | 0.02 | -0.08 | 0.00 | 2.61 | 2.67 | 2.55 | -0.14 | 0.05 | -0.04 | 1.234 | 1.057 | 137.14 | 19.2 |
| 12.9 | 0.34 | 0.35 | 0.39 | 0.00 | -0.10 | -0.02 | 2.58 | 2.59 | 2.50 | -0.11 | 0.02 | -0.05 | 1.213 | 1.054 | 137.77 | 19.2 |
| 13.0 | 0.31 | 0.35 | 0.38 | 0.03 | -0.09 | 0.04 | 2.50 | 2.59 | 2.51 | -0.12 | 0.00 | -0.06 | 1.205 | 1.052 | 138.56 | 19.2 |
| 13.1 | 0.32 | 0.27 | 0.34 | 0.05 | -0.08 | 0.03 | 2.50 | 2.61 | 2.51 | -0.05 | -0.03 | 0.02 | 1.198 | 1.061 | 140.83 | 19.6 |
| 13.2 | 0.28 | 0.19 | 0.31 | -0.02 | -0.04 | -0.02 | 2.49 | 2.54 | 2.52 | -0.02 | -0.03 | 0.00 | 1.181 | 1.066 | 142.58 | 19.8 |
| 13.3 | 0.26 | 0.20 | 0.24 | -0.06 | -0.05 | -0.01 | 2.53 | 2.48 | 2.54 | -0.07 | -0.01 | 0.00 | 1.175 | 1.070 | 144.22 | 20.0 |
| 13.4 | 0.15 | 0.21 | 0.15 | -0.03 | -0.05 | -0.04 | 2.56 | 2.52 | 2.50 | -0.12 | -0.01 | 0.01 | 1.162 | 1.086 | 147.55 | 20.6 |
| 13.5 | 0.04 | 0.11 | 0.11 | 0.01 | -0.07 | -0.08 | 2.49 | 2.54 | 2.46 | -0.13 | 0.00 | -0.02 | 1.137 | 1.098 | 150.28 | 21.2 |
| 13.6 | 0.01 | 0.03 | 0.07 | 0.04 | -0.08 | -0.06 | 2.41 | 2.51 | 2.41 | -0.09 | -0.04 | -0.08 | 1.113 | 1.096 | 151.13 | 21.5 |
| 13.7 | 0.00 | -0.05 | 0.07 | 0.03 | -0.05 | 0.00 | 2.40 | 2.48 | 2.40 | -0.08 | -0.05 | -0.09 | 1.103 | 1.101 | 152.86 | 21.7 |
| 13.8 | -0.08 | -0.13 | 0.00 | 0.05 | -0.04 | 0.01 | 2.40 | 2.42 | 2.41 | -0.08 | -0.03 | -0.05 | 1.082 | 1.114 | 155.87 | 22.4 |
| 13.9 | -0.19 | -0.20 | -0.10 | 0.08 | -0.06 | 0.00 | 2.34 | 2.36 | 2.41 | -0.06 | -0.05 | -0.04 | 1.051 | 1.127 | 158.76 | 23.2 |
| 14.0 | -0.26 | -0.26 | -0.21 | 0.07 | -0.03 | 0.01 | 2.24 | 2.29 | 2.31 | -0.01 | -0.08 | -0.03 | 1.013 | 1.126 | 159.77 | 23.9 |
| 14.1 | -0.28 | -0.34 | -0.24 | 0.05 | 0.01 | -0.02 | 2.13 | 2.21 | 2.21 | -0.02 | -0.06 | -0.02 | 0.979 | 1.116 | 159.43 | 24.1 |
| 14.5 | -0.37 | -0.35 | -0.39 | -0.02 | 0.04 | -0.02 | 1.85 | 1.87 | 1.90 | -0.02 | 0.00 | -0.03 | 0.877 | 1.069 | 157.10 | 24.8 |
| 15.0 | -0.36 | -0.36 | -0.37 | 0.01 | -0.03 | 0.02 | 1.57 | 1.55 | 1.62 | -0.05 | 0.00 | 0.01 | 0.793 | 0.997 | 151.61 | 24.7 |
| 15.5 | -0.28 | -0.29 | -0.31 | 0.01 | -0.01 | 0.03 | 1.32 | 1.31 | 1.35 | -0.04 | 0.00 | -0.02 | 0.730 | 0.910 | 142.95 | 23.6 |
| 16.0 | -0.20 | -0.20 | -0.23 | 0.01 | 0.01 | 0.01 | 1.13 | 1.13 | 1.13 | -0.02 | 0.01 | -0.01 | 0.686 | 0.825 | 133.79 | 22.1 |
| 16.5 | -0.06 | -0.12 | -0.04 | 0.00 | -0.01 | 0.02 | 1.07 | 1.01 | 1.00 | -0.01 | -0.01 | -0.02 | 0.691 | 0.741 | 124.00 | 19.0 |
| 17.0 | 0.01 | -0.01 | 0.00 | 0.00 | -0.02 | -0.01 | 0.97 | 0.92 | 0.93 | 0.00 | 0.01 | 0.01 | 0.684 | 0.684 | 117.90 | 17.2 |
| 17.5 | 0.06 | 0.07 | 0.07 | 0.01 | -0.03 | -0.02 | 0.90 | 0.92 | 0.90 | 0.00 | 0.00 | 0.00 | 0.699 | 0.648 | 115.00 | 15.5 |
| 18.0 | 0.12 | 0.09 | 0.11 | 0.00 | -0.03 | 0.01 | 0.84 | 0.80 | 0.85 | 0.02 | 0.00 | 0.00 | 0.689 | 0.604 | 110.18 | 14.4 |
| 18.5 | 0.19 | 0.21 | 0.16 | -0.03 | -0.01 | -0.03 | 0.81 | 0.78 | 0.82 | 0.01 | -0.01 | -0.01 | 0.711 | 0.564 | 105.76 | 12.4 |
| 19.0 | 0.11 | 0.15 | 0.16 | 0.01 | -0.02 | 0.02 | 0.88 | 0.80 | 0.81 | 0.01 | -0.04 | 0.00 | 0.701 | 0.592 | 113.98 | 13.6 |
| 19.5 | 0.09 | 0.14 | 0.15 | -0.04 | 0.00 | 0.00 | 0.72 | 0.73 | 0.71 | 0.00 | -0.03 | 0.04 | 0.656 | 0.550 | 108.70 | 13.8 |
| 20.0 | 0.10 | 0.14 | 0.13 | -0.07 | 0.01 | -0.04 | 0.62 | 0.60 | 0.65 | -0.02 | -0.03 | 0.01 | 0.617 | 0.505 | 102.39 | 14.2 |
| 20.5 | 0.15 | 0.21 | 0.18 | -0.02 | 0.01 | -0.03 | 0.54 | 0.61 | 0.64 | -0.03 | -0.02 | 0.01 | 0.632 | 0.469 | 97.40 | 12.4 |
| 21.0 | 0.20 | 0.21 | 0.19 | -0.01 | 0.04 | -0.04 | 0.51 | 0.57 | 0.54 | -0.03 | -0.01 | -0.02 | 0.622 | 0.434 | 92.37 | 11.8 |
| 21.5 | 0.26 | 0.26 | 0.22 | -0.01 | 0.02 | -0.02 | 0.43 | 0.51 | 0.49 | -0.02 | 0.00 | -0.04 | 0.625 | 0.381 | 83.05 | 10.3 |
| 22.0 | 0.32 | 0.24 | 0.27 | 0.01 | 0.01 | 0.02 | 0.41 | 0.43 | 0.41 | -0.05 | 0.00 | -0.04 | 0.624 | 0.332 | 74.04 | 9.1 |
| 22.5 | 0.32 | 0.32 | 0.33 | 0.01 | 0.00 | 0.01 | 0.39 | 0.39 | 0.37 | 0.00 | 0.01 | -0.02 | 0.640 | 0.300 | 68.44 | 7.9 |
| 23.0 | 0.35 | 0.32 | 0.36 | 0.00 | 0.01 | 0.02 | 0.38 | 0.34 | 0.38 | -0.01 | 0.00 | -0.01 | 0.651 | 0.280 | 65.24 | 7.1 |
| 23.5 | 0.38 | 0.39 | 0.40 | 0.00 | 0.01 | 0.00 | 0.34 | 0.31 | 0.35 | -0.01 | 0.01 | -0.01 | 0.672 | 0.249 | 59.19 | 5.9 |
| 24.0 | 0.42 | 0.43 | 0.42 | 0.02 | 0.00 | 0.00 | 0.29 | 0.30 | 0.32 | -0.01 | 0.00 | 0.00 | 0.688 | 0.220 | 53.55 | 5.0 |
| 24.5 | 0.46 | 0.48 | 0.47 | 0.00 | 0.00 | 0.00 | 0.27 | 0.27 | 0.29 | 0.00 | -0.01 | 0.00 | 0.713 | 0.194 | 48.06 | 4.0 |
| 25.0 | 0.50 | 0.50 | 0.50 | -0.01 | 0.01 | 0.00 | 0.23 | 0.26 | 0.25 | -0.01 | -0.01 | -0.01 | 0.727 | 0.168 | 42.57 | 3.4 |

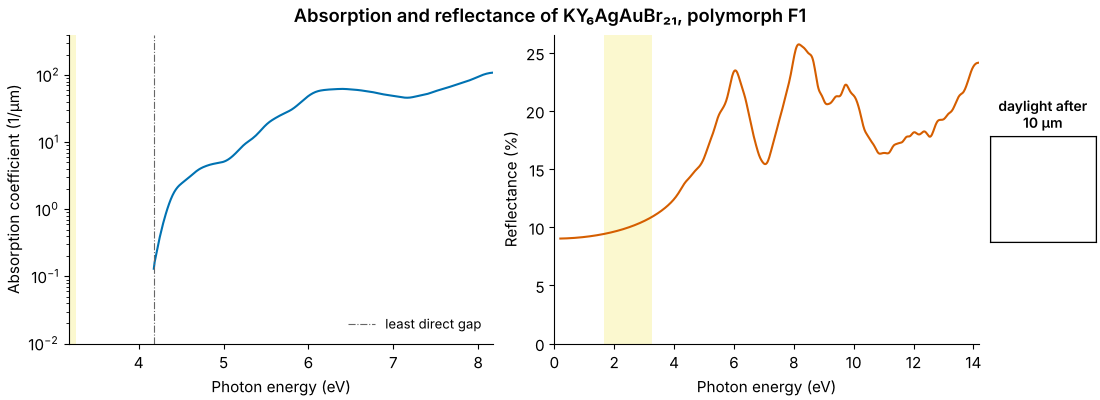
The absorption coefficient of the mean permittivity (left), and the reflectance face on as a mean over polarisations, smoothed by 0.05 eV (middle), moved up by 0.88 eV to HSE06's gap. Yellow marks the visible range. The square is the colour of daylight after 10 µm of the crystal, with no loss to reflection.

Daylight that has passed 10 µm of the crystal has the CIELAB coordinates L* 100, a* 0, b* 0, which is colourless. With no shift it has L* 100, a* 0, b* 0, which is colourless. Daylight and the eye are the CIE's standards, D65 and the observer of 1931. Excitons, which are left out, absorb below the gap, and so could colour it.

These are the most prominent peaks of the mean ε₂ between bands below 14 eV, after smoothing by 0.1 eV. The shares are those of the transitions within 0.25 eV of each, by the shells on which they start and end.

| Energy (eV) | ε₂ | Largest shares |
| --- | --- | --- |
| 6.18 | 4.44 | Br p → Y d 60% and Br p → Br p 8% |
| 8.12 | 5.38 | Br p → Y d 52% and Br p → Br p 9% |

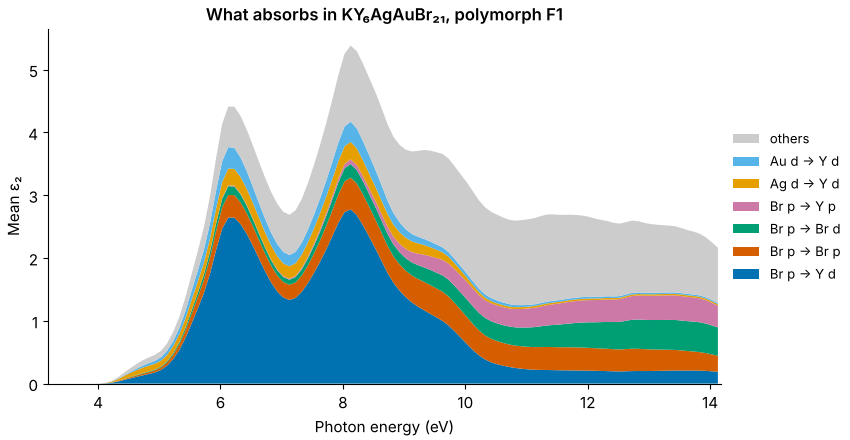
The mean ε₂, moved up by 0.88 eV to HSE06's gap, smoothed by 0.1 eV and split by the shells on which its transitions start and end. The shares are those at the coarser mesh's points, by the states' weights in the atoms' spheres.

#### Energy loss and films

A fast electron loses energy in proportion to −Im(1/ε), which peaks at a plasmon, where ε₁ passes through zero. A peak at which ε₁ stays far from zero comes from transitions between bands, and the main plasmon can lie above the range shown. Local fields, which are left out, move such peaks, and transitions above 30 eV count here only by their static part.

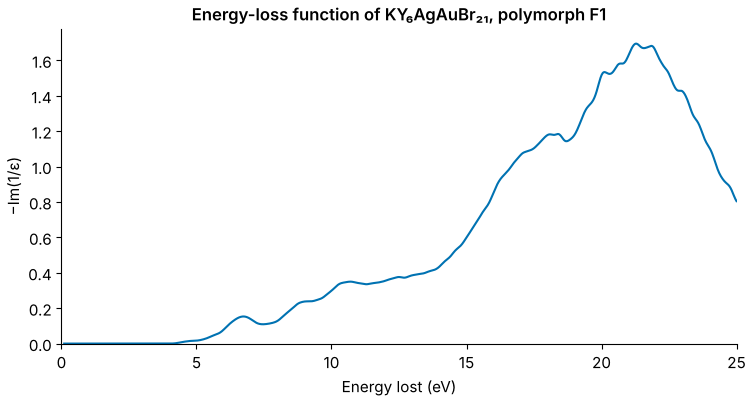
The loss function of the mean permittivity, as fast electrons would see it at small angles, moved up by 0.88 eV to HSE06's gap, smoothed by 0.1 eV.

| Peak (eV) | −Im(1/ε) | ε₁ there | ε₂ there |
| --- | --- | --- | --- |
| 21.28 | 1.69 | 0.22 | 0.49 |

A free-standing film of thickness d passes the share |(1 − r²) e^(iδ) / (1 − r² e^(2iδ))|² of the light, with r = (√ε − 1)/(√ε + 1) and δ = 2π √ε d/λ. The table gives it in %, for the mean permittivity.

| Wavelength (nm) | 50 nm | 200 nm | 1000 nm |
| --- | --- | --- | --- |
| 193 | 3.4 | 0.0 | 0.0 |
| 248 | 70.3 | 25.6 | 0.4 |
| 355 | 64.6 | 76.1 | 70.4 |
| 405 | 65.3 | 98.3 | 75.2 |
| 486 | 69.1 | 68.5 | 98.1 |
| 589 | 74.4 | 76.8 | 68.0 |
| 656 | 77.5 | 90.7 | 83.7 |
| 1064 | 89.0 | 77.7 | 69.2 |
| 1550 | 94.3 | 69.5 | 71.2 |
| 2500 | 97.7 | 77.9 | 69.6 |

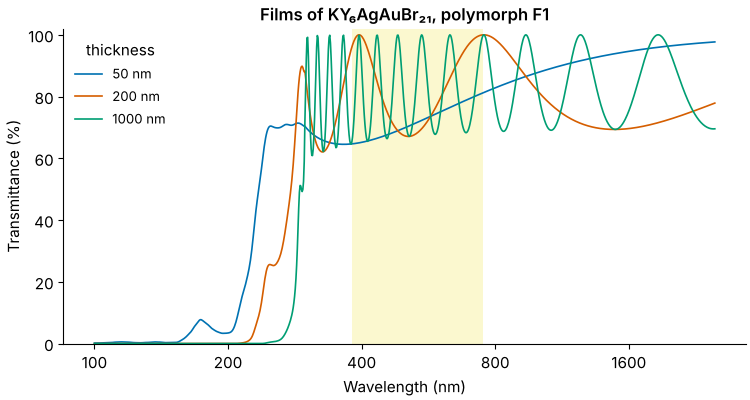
The transmittance of free-standing films of fine grains, with their interference fringes, moved up by 0.88 eV to HSE06's gap. Yellow marks the visible range.

#### Refractive index

Under the gap the principal indices are the roots of the tensor's eigenvalues, and the birefringence is the greatest less the least. The lattice's part, which lowers the index in the infrared, is left out.

| Wavelength (nm) | Least | Middle | Greatest | Mean | Birefringence |
| --- | --- | --- | --- | --- | --- |
| 355 | 1.973 | 2.007 | 2.051 | 2.010 | 0.078 |
| 405 | 1.932 | 1.962 | 2.005 | 1.966 | 0.072 |
| 486 | 1.897 | 1.924 | 1.965 | 1.929 | 0.067 |
| 589 | 1.875 | 1.899 | 1.939 | 1.904 | 0.064 |
| 656 | 1.866 | 1.890 | 1.929 | 1.895 | 0.063 |
| 1064 | 1.844 | 1.867 | 1.904 | 1.872 | 0.060 |
| 1550 | 1.838 | 1.860 | 1.897 | 1.865 | 0.059 |
| 2500 | 1.834 | 1.856 | 1.893 | 1.861 | 0.058 |
| 5000 | 1.833 | 1.854 | 1.891 | 1.859 | 0.058 |

The Abbe number is (n₅₈₉ − 1)/(n₄₈₆ − n₆₅₆) = 0.9041/0.03381 = 27. Infrared phonons and excitons, which are missing, would both lower it.

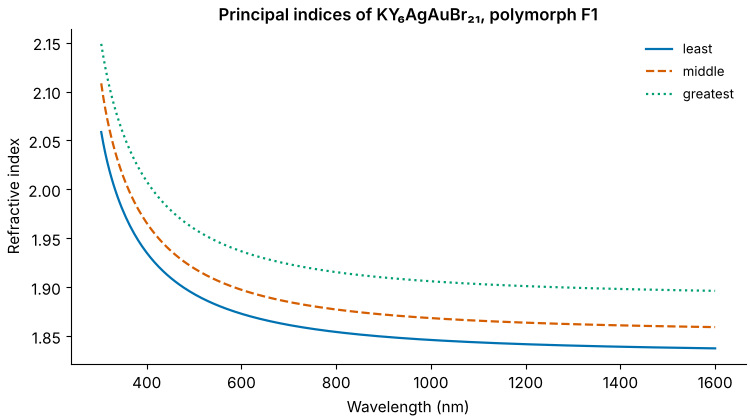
The three principal refractive indices where the crystal doesn't absorb by direct transitions, moved up by 0.88 eV to HSE06's gap. The lattice's part is left out.

Up to 3.13 eV the mean permittivity fits Sellmeier's form n² = 1.8926 + 1.5628 λ²/(λ² − 0.03421), with λ in µm, and misses by 1.6e-04 as a root mean square. From it come the group index, n − λ dn/dλ, and the dispersion of the group velocity, λ³/(2πc²) d²n/dλ². The lattice's part, which turns the dispersion negative in the infrared, is left out.

| Wavelength (nm) | Index | Group index | Dispersion (fs²/mm) |
| --- | --- | --- | --- |
| 405 | 1.967 | 2.231 | 744 |
| 486 | 1.929 | 2.089 | 496 |
| 589 | 1.904 | 2.004 | 352 |
| 656 | 1.895 | 1.972 | 297 |
| 1064 | 1.872 | 1.899 | 157 |
| 1550 | 1.865 | 1.877 | 103 |
| 2500 | 1.861 | 1.866 | 62 |

#### Excitons

The gap is indirect, so this is the exciton between the two band edges, and not the one that light makes directly. The band structure's run gave the edges' curvatures along x, y and z, as inverse masses in units of the free electron's: 0.031, 0.126, 0.241 for holes and 0.378, 0.798, 0.283 for electrons. Their means are 0.133 and 0.486, so the reduced mass is μ = 1/(0.133 + 0.486) = 1.616. With the electronic permittivity ε = 3.46, the hydrogen model binds an exciton by 13.606 eV × μ/ε² = 1841 meV, at a radius of 0.529 Å × ε/μ = 1.1 Å. That radius is under 8 Å, the least at which the model is trusted here, so the number only says that the exciton is tightly bound.

#### Error bars

Each value was found again from the coarser mesh's spectrum, and with the gap raised by its own error bar. Its error bar is the root of the sum of the two changes' squares. That covers the sampling of the Brillouin zone alone. The last column has each value with r²SCAN+rVV10's own gap, and so shows how much it hangs on the functional. Neither covers excitons, local fields or the lattice's motion.

|  | Finer mesh | Coarser mesh | Gap raised by its error bar | ± | With no shift |
| --- | --- | --- | --- | --- | --- |
| Mean electronic permittivity after the shift | 3.455 | 3.460 | 3.455 | 0.005 | 3.728 |
| Least principal permittivity | 3.357 | 3.361 | 3.357 | 0.004 | 3.613 |
| Greatest principal permittivity | 3.573 | 3.581 | 3.573 | 0.008 | 3.865 |
| Mean index at 589 nm | 1.9041 | 1.9055 | 1.9041 | 0.0014 | 1.9986 |
| Birefringence at 589 nm without local fields | 0.0640 | 0.0652 | 0.0640 | 0.0012 | 0.0746 |
| Abbe number | 26.7 | 26.7 | 26.7 | 0.0 | 18.5 |
| Energy at which absorption first reaches 1 per µm (eV) | 4.336 | 4.334 | 4.337 | 0.002 | 3.487 |
| Absorption 0.5 eV above the least direct gap (1/µm) | 3.69 | 4.07 | 3.69 | 0.39 | 2.96 |
| Absorption 1 eV above the least direct gap (1/µm) | 7.63 | 7.44 | 7.63 | 0.19 | 6.28 |
| Reflectance at 589 nm (%) | 9.69 | 9.71 | 9.69 | 0.02 | 11.09 |

The error bar of HSE06's gaps is the 0.0004 eV between its two meshes, and covers the mesh alone.

#### Limits

The shift rests on HSE06. Another hybrid can give another gap, which the error bars don't cover.

The exciton's radius is too small for the hydrogen model, so its binding is only a rough size.

Local fields differ between the axes, so they can change the birefringence by far more than its error bar here. A self-consistent response to a field includes them, and this spectrum doesn't.

Gaussians at a few k-points give the absorption just above the edge as separate bumps, and what they spill under the least direct gap is cut from ε₂ but kept in ε₁. So the onset and any thin film's efficiency are rough.



Further known sources of error: the limited number of empty bands.

## Carrier masses of KY6AgAuBr21 (F1)

The bands are VASP's, in r²SCAN, with a Hubbard U where the polymorph has one.

The values are those of one ordering, F1-1, which stands for 91% of the polymorph at 300 K. The other orderings are left out, and so is the scattering by disorder.

### The bands

The cell, in Å, is the one relaxed in r²SCAN+rVV10, with 60 atoms. Tensors below are in its Cartesian frame, directions in square brackets are the nearest short multiples of its vectors, within 8°, and k-points are fractions of its reciprocal vectors.

```
   11.0465    -0.0118     0.0265
    3.0292    11.7658     0.0018
    1.7754     1.9818    15.4434
```

The density was found in r²SCAN without spin–orbit coupling, in VASP, with plane waves to 500 eV on a 3×3×2 mesh. rVV10, which serves the forces, is left out.

VASP printed these iterations, with the energy, its change and the residuals:

```
       N       E                     dE             d eps       ncg     rms          rms(c)
DAV:   1    -0.106898032534E+04   -0.10690E+04   -0.11314E+01  7770   0.918E+00    0.533E+00
DAV:   2    -0.106888254716E+04    0.97778E-01   -0.10818E+00 10845   0.358E+00    0.348E+00
DAV:   3    -0.106883980090E+04    0.42746E-01   -0.45667E-01 10770   0.216E+00    0.288E+00
DAV:   4    -0.106884061004E+04   -0.80914E-03   -0.58525E-02  9090   0.504E-01    0.277E+00
DAV:   5    -0.106883846609E+04    0.21440E-02   -0.35957E-02 10980   0.146E+00    0.402E-01
DAV:   6    -0.106883696312E+04    0.15030E-02   -0.10101E-02 10545   0.511E-01    0.563E-01
DAV:   7    -0.106883532185E+04    0.16413E-02   -0.68848E-03 10920   0.601E-01    0.550E-01
DAV:   8    -0.106883567998E+04   -0.35813E-03   -0.29244E-03  8505   0.148E-01    0.278E-01
DAV:   9    -0.106883571981E+04   -0.39823E-04   -0.87039E-05  4680   0.507E-02    0.170E-01
DAV:  10    -0.106883568795E+04    0.31861E-04   -0.21206E-04  5205   0.919E-02    0.893E-02
DAV:  11    -0.106883569714E+04   -0.91926E-05   -0.16885E-04  4200   0.666E-02    0.108E-01
DAV:  12    -0.106883570305E+04   -0.59144E-05   -0.12531E-04  4050   0.683E-02    0.742E-02
DAV:  13    -0.106883571132E+04   -0.82656E-05   -0.72621E-05  4050   0.551E-02
   1 F= -.10688357E+04 E0= -.10688357E+04  d E =-.559376E-34
```

Transport needs the bands' slopes within a few kT of each edge, which a uniform mesh smooths over where a valley is narrow. So the levels were found on a 4×4×4 mesh. No band bends sharply enough near an edge to need a finer spacing there. The mesh has 36 distinct k-points. 26 valence and 30 conduction bands come within 1.2 eV of the edges, and BoltzTraP2 fitted each by a Fourier series that reaches 114 Å in real space. The density, the levels and the fit took 8262 s on 60 CPUs (Intel Xeon).

These are the levels in eV that VASP returned at those k-points, beginning with the nearest to either edge. V1 is the highest valence level and C1 the lowest conduction level.

| k | V3 | V2 | V1 | C1 | C2 | C3 |
| --- | --- | --- | --- | --- | --- | --- |
| (0.5, 0.5, 0.5) | −0.4273 | −0.1438 | −0.0546 | 3.2674 | 3.4323 | 3.4411 |
| (0, 0, 0) | −0.4360 | −0.1394 | −0.0490 | 3.3743 | 3.4738 | 3.4923 |
| (0.25, 0, 0) | −0.4391 | −0.1427 | −0.0514 | 3.3851 | 3.4332 | 3.5060 |
| (0, 0.25, 0.25) | −0.4290 | −0.1363 | −0.0524 | 3.3745 | 3.3887 | 3.4548 |
| (0.25, −0.25, −0.25) | −0.4288 | −0.1396 | −0.0532 | 3.3272 | 3.4105 | 3.4364 |
| (0.25, 0.25, 0.25) | −0.4324 | −0.1414 | −0.0538 | 3.3446 | 3.4341 | 3.4920 |
| (0.5, 0, 0) | −0.4453 | −0.1459 | −0.0542 | 3.3659 | 3.4381 | 3.4972 |
| (0.5, 0.25, 0.25) | −0.4362 | −0.1449 | −0.0543 | 3.3194 | 3.4098 | 3.4478 |
| (0, 0.5, 0.5) | −0.4229 | −0.1339 | −0.0545 | 3.3268 | 3.3437 | 3.4619 |
| (0.25, 0.5, 0.5) | −0.4240 | −0.1391 | −0.0547 | 3.2862 | 3.4250 | 3.4381 |
| (0.25, 0, −0.25) | −0.4423 | −0.1373 | −0.0554 | 3.3953 | 3.4309 | 3.4835 |
| (0.25, −0.25, 0.5) | −0.4282 | −0.1341 | −0.0558 | 3.3209 | 3.4236 | 3.4587 |
| (0.25, 0.25, 0) | −0.4383 | −0.1419 | −0.0562 | 3.3589 | 3.4202 | 3.4452 |
| (0.25, 0.5, 0.25) | −0.4268 | −0.1382 | −0.0570 | 3.2904 | 3.4165 | 3.4405 |
| (0, 0, 0.25) | −0.4354 | −0.1285 | −0.0576 | 3.3925 | 3.4621 | 3.4936 |
| (0, 0.25, 0) | −0.4287 | −0.1321 | −0.0582 | 3.3466 | 3.4281 | 3.4653 |
| (0.5, 0.5, 0.25) | −0.4350 | −0.1400 | −0.0604 | 3.2779 | 3.3940 | 3.4376 |
| (0.5, 0, 0.25) | −0.4424 | −0.1383 | −0.0596 | 3.3656 | 3.4435 | 3.4595 |
| (0.5, 0.25, 0.5) | −0.4331 | −0.1372 | −0.0598 | 3.3163 | 3.4175 | 3.4548 |
| (0.5, 0.25, 0) | −0.4448 | −0.1413 | −0.0600 | 3.3440 | 3.3816 | 3.4433 |
| (0, 0.5, 0.25) | −0.4232 | −0.1289 | −0.0612 | 3.3306 | 3.3560 | 3.4429 |
| (0, 0.25, 0.5) | −0.4285 | −0.1250 | −0.0613 | 3.3637 | 3.3975 | 3.4647 |
| (0.25, 0, 0.25) | −0.4335 | −0.1296 | −0.0613 | 3.3853 | 3.4437 | 3.4997 |
| (0.25, −0.25, 0) | −0.4313 | −0.1321 | −0.0618 | 3.3424 | 3.3757 | 3.4542 |
| (0.25, 0.5, −0.25) | −0.4282 | −0.1316 | −0.0648 | 3.3003 | 3.3906 | 3.4206 |
| (0.25, 0.25, 0.5) | −0.4314 | −0.1285 | −0.0650 | 3.3450 | 3.4510 | 3.4584 |
| (0.25, −0.25, 0.25) | −0.4328 | −0.1254 | −0.0655 | 3.3272 | 3.4059 | 3.4654 |
| (0.5, 0, 0.5) | −0.4426 | −0.1296 | −0.0663 | 3.3727 | 3.4175 | 3.4627 |
| (0.5, 0.25, −0.25) | −0.4429 | −0.1325 | −0.0665 | 3.3355 | 3.3923 | 3.4587 |
| (0.25, 0, 0.5) | −0.4338 | −0.1226 | −0.0670 | 3.3917 | 3.4519 | 3.4736 |
| (0.5, 0.5, 0) | −0.4464 | −0.1356 | −0.0670 | 3.2948 | 3.3586 | 3.4416 |
| (0.25, 0.5, 0) | −0.4317 | −0.1303 | −0.0675 | 3.3083 | 3.3759 | 3.4245 |
| (0.25, 0.25, −0.25) | −0.4384 | −0.1285 | −0.0678 | 3.3668 | 3.4056 | 3.4505 |
| (0, 0.25, −0.25) | −0.4277 | −0.1189 | −0.0690 | 3.3438 | 3.4283 | 3.4661 |
| (0, 0.5, 0) | −0.4238 | −0.1228 | −0.0692 | 3.3297 | 3.3899 | 3.4178 |
| (0, 0, 0.5) | −0.4354 | −0.1135 | −0.0702 | 3.4233 | 3.4414 | 3.4924 |

BoltzTraP2 returned −0.0490 eV for the valence band's top and 3.2674 eV for the conduction band's bottom. Their difference is a gap of 3.316 eV, against 3.295 eV in the run that relaxed the cell, which had rVV10 and other settings. A semilocal gap is too narrow, and a hybrid functional widens it by mixing in exact exchange. In separate runs in our DFT code, the dielectric-dependent hybrid of r²SCAN made this state's gap 2.241 eV wider than r²SCAN did, so for transport the two sides were moved that much further apart. That matters only for carriers that heat excites across it, and leaves the masses as they are.

A series can swing between its points, so 40 further k-points beside the edges were calculated and kept out of the fit:

| k | V1 calculated | V1 fitted | C1 calculated | C1 fitted |
| --- | --- | --- | --- | --- |
| (0.007, −0.018, −0.011) | −0.0491 | −0.0490 | 3.3743 | 3.3743 |
| (−0.039, −0.013, 0.028) | −0.0492 | −0.0492 | 3.3749 | 3.3757 |
| (−0.024, 0.048, −0.071) | −0.0512 | −0.0513 | 3.3723 | 3.3729 |
| (−0.102, 0.088, 0.057) | −0.0502 | −0.0502 | 3.3803 | 3.3777 |
| (0.007, 0.232, 0.239) | −0.0522 | −0.0521 | 3.3765 | 3.3772 |
| (−0.039, 0.237, 0.278) | −0.0524 | −0.0525 | 3.3732 | 3.3758 |
| (−0.024, 0.298, 0.179) | −0.0546 | −0.0545 | 3.3576 | 3.3587 |
| (−0.102, 0.338, 0.307) | −0.0539 | −0.0540 | 3.3289 | 3.3400 |
| (0.007, 0.482, 0.489) | −0.0545 | −0.0545 | 3.3272 | 3.3271 |
| (−0.039, 0.487, −0.472) | −0.0545 | −0.0545 | 3.3211 | 3.3251 |
| (−0.024, −0.452, 0.429) | −0.0567 | −0.0568 | 3.3315 | 3.3270 |
| (−0.102, −0.412, −0.443) | −0.0552 | −0.0552 | 3.3228 | 3.3268 |
| (0.257, −0.018, −0.011) | −0.0516 | −0.0516 | 3.3854 | 3.3837 |
| (0.211, −0.013, 0.028) | −0.0516 | −0.0517 | 3.3847 | 3.3838 |
| (0.226, 0.048, −0.071) | −0.0510 | −0.0510 | 3.3874 | 3.3907 |
| (0.148, 0.088, 0.057) | −0.0502 | −0.0501 | 3.3760 | 3.3796 |
| (0.257, 0.482, 0.239) | −0.0568 | −0.0568 | 3.2914 | 3.2912 |
| (0.211, 0.487, 0.278) | −0.0558 | −0.0558 | 3.2948 | 3.2970 |
| (0.226, −0.452, 0.179) | −0.0620 | −0.0623 | 3.2965 | 3.2995 |
| (0.148, −0.412, 0.307) | −0.0589 | −0.0594 | 3.3015 | 3.3086 |
| (0.257, 0.482, 0.489) | −0.0549 | −0.0549 | 3.2865 | 3.2861 |
| (0.211, 0.487, −0.472) | −0.0558 | −0.0559 | 3.2940 | 3.2958 |
| (0.226, −0.452, 0.429) | −0.0537 | −0.0537 | 3.2875 | 3.2889 |
| (0.148, −0.412, −0.443) | −0.0538 | −0.0539 | 3.3031 | 3.3110 |
| (0.257, −0.268, −0.261) | −0.0536 | −0.0535 | 3.3207 | 3.3205 |
| (0.211, −0.263, −0.222) | −0.0539 | −0.0539 | 3.3303 | 3.3341 |
| (0.226, −0.202, −0.321) | −0.0524 | −0.0525 | 3.3423 | 3.3443 |
| (0.148, −0.162, −0.193) | −0.0511 | −0.0512 | 3.3770 | 3.3738 |
| (−0.493, 0.482, −0.011) | −0.0670 | −0.0670 | 3.2950 | 3.2951 |
| (0.461, 0.487, 0.028) | −0.0665 | −0.0665 | 3.2947 | 3.2950 |
| (0.476, −0.452, −0.071) | −0.0655 | −0.0655 | 3.2934 | 3.2951 |
| (0.398, −0.412, 0.057) | −0.0669 | −0.0666 | 3.3005 | 3.3017 |
| (−0.493, 0.482, 0.239) | −0.0603 | −0.0603 | 3.2786 | 3.2788 |
| (0.461, 0.487, 0.278) | −0.0581 | −0.0582 | 3.2754 | 3.2749 |
| (0.476, −0.452, 0.179) | −0.0642 | −0.0642 | 3.2871 | 3.2878 |
| (0.398, −0.412, 0.307) | −0.0590 | −0.0595 | 3.2816 | 3.2803 |
| (−0.493, 0.482, 0.489) | −0.0546 | −0.0546 | 3.2676 | 3.2676 |
| (0.461, 0.487, −0.472) | −0.0550 | −0.0550 | 3.2685 | 3.2683 |
| (0.476, −0.452, 0.429) | −0.0556 | −0.0558 | 3.2704 | 3.2699 |
| (0.398, −0.412, −0.443) | −0.0541 | −0.0543 | 3.2755 | 3.2728 |

Over all the bands, weighted by how near each level is to its edge, the root mean square miss is 3.2 meV. The series doesn't overshoot the calculated edges.

### Valleys and band edges

A valley is a minimum of a band's distance from the gap. Minima with a barrier of under 15 meV between them count as one valley, which is placed at a point of symmetry if it holds one, and its depth is that of its lowest point. These lie within 0.3 eV of their edge. Copies are those that symmetry makes, less any that are joined in that way, and more copies or bands hold more carriers at the same energy.

| Carriers | k | Depth (eV) | Copies | Bands |
| --- | --- | --- | --- | --- |
| holes | (0, 0, 0) | 0.000 | 1 | 1 |
| holes | (0, 0, 0.5) | 0.064 | 1 | 1 |
| electrons | (0.5, 0.5, 0.5) | 0.000 | 1 | 1 |
| electrons | (0, 0.5, 0.5) | 0.076 | 1 | 1 |
| electrons | (0, 0.5, 0) | 0.150 | 1 | 1 |
| electrons | (0.278, −0.417, −0.417) | 0.184 | 2 | 1 |
| electrons | (0, 0.5, 0) | 0.194 | 1 | 1 |

The highest valence band is 0.02 eV wide among the calculated points, and the lowest conduction band 0.16 eV.

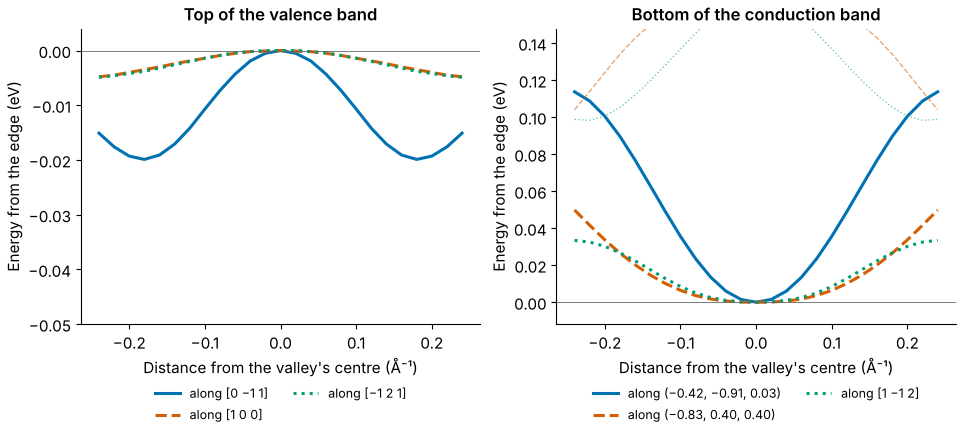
The interpolated bands of KY6AgAuBr21 (F1) near each edge, in r²SCAN, along the three principal axes of that side's conductivity. Thick lines are the band at the edge, and thin ones any of the next three that come into view. The two panels have their own scales.

The band at the holes' edge, in eV from that edge, through k = (0, 0, 0):

| Distance (Å⁻¹) | Along [0 −1 1] | Along [1 0 0] | Along [−1 2 1] |
| --- | --- | --- | --- |
| −0.24 | −0.0151 | −0.0048 | −0.0049 |
| −0.22 | −0.0176 | −0.0045 | −0.0046 |
| −0.20 | −0.0193 | −0.0040 | −0.0042 |
| −0.18 | −0.0199 | −0.0035 | −0.0038 |
| −0.16 | −0.0191 | −0.0030 | −0.0032 |
| −0.14 | −0.0171 | −0.0024 | −0.0026 |
| −0.12 | −0.0142 | −0.0019 | −0.0020 |
| −0.10 | −0.0107 | −0.0014 | −0.0014 |
| −0.08 | −0.0073 | −0.0009 | −0.0009 |
| −0.06 | −0.0043 | −0.0005 | −0.0004 |
| −0.04 | −0.0019 | −0.0002 | −0.0002 |
| −0.02 | −0.0005 | −0.0001 | 0.0000 |
| 0.00 | 0.0000 | 0.0000 | 0.0000 |
| 0.02 | −0.0005 | −0.0001 | 0.0000 |
| 0.04 | −0.0019 | −0.0002 | −0.0002 |
| 0.06 | −0.0043 | −0.0005 | −0.0004 |
| 0.08 | −0.0073 | −0.0009 | −0.0009 |
| 0.10 | −0.0107 | −0.0014 | −0.0014 |
| 0.12 | −0.0142 | −0.0019 | −0.0020 |
| 0.14 | −0.0171 | −0.0024 | −0.0026 |
| 0.16 | −0.0191 | −0.0030 | −0.0032 |
| 0.18 | −0.0199 | −0.0035 | −0.0038 |
| 0.20 | −0.0193 | −0.0040 | −0.0042 |
| 0.22 | −0.0176 | −0.0045 | −0.0046 |
| 0.24 | −0.0151 | −0.0048 | −0.0049 |

Its rise is its mean move away from the gap at ±0.04 Å⁻¹, and a parabola has m/mₑ = 3.81 eV Å² × k² over that rise. These masses are the fitted series' at this one point, and the next section's average over all the warm carriers. A rise that is smaller than the fit's miss of 3.2 meV gives only a rough one.

| Along | Rise (meV) | Mass (mₑ) |
| --- | --- | --- |
| [0 −1 1] | 1.90 | 3.2 |
| [1 0 0] | 0.20 | flat |
| [−1 2 1] | 0.20 | flat |

The band at the electrons' edge, in eV from that edge, through k = (0.5, 0.5, 0.5):

| Distance (Å⁻¹) | Along (−0.42, −0.91, 0.03) | Along (−0.83, 0.40, 0.40) | Along [1 −1 2] |
| --- | --- | --- | --- |
| −0.24 | 0.1137 | 0.0498 | 0.0334 |
| −0.22 | 0.1087 | 0.0416 | 0.0325 |
| −0.20 | 0.1005 | 0.0337 | 0.0302 |
| −0.18 | 0.0896 | 0.0265 | 0.0267 |
| −0.16 | 0.0768 | 0.0202 | 0.0224 |
| −0.14 | 0.0630 | 0.0147 | 0.0176 |
| −0.12 | 0.0490 | 0.0101 | 0.0128 |
| −0.10 | 0.0356 | 0.0064 | 0.0085 |
| −0.08 | 0.0235 | 0.0036 | 0.0050 |
| −0.06 | 0.0135 | 0.0017 | 0.0025 |
| −0.04 | 0.0060 | 0.0006 | 0.0010 |
| −0.02 | 0.0015 | 0.0001 | 0.0002 |
| 0.00 | 0.0000 | 0.0000 | 0.0000 |
| 0.02 | 0.0015 | 0.0001 | 0.0002 |
| 0.04 | 0.0060 | 0.0006 | 0.0010 |
| 0.06 | 0.0135 | 0.0017 | 0.0025 |
| 0.08 | 0.0235 | 0.0036 | 0.0050 |
| 0.10 | 0.0356 | 0.0064 | 0.0085 |
| 0.12 | 0.0490 | 0.0101 | 0.0128 |
| 0.14 | 0.0630 | 0.0147 | 0.0176 |
| 0.16 | 0.0768 | 0.0202 | 0.0224 |
| 0.18 | 0.0896 | 0.0265 | 0.0267 |
| 0.20 | 0.1005 | 0.0337 | 0.0302 |
| 0.22 | 0.1087 | 0.0416 | 0.0325 |
| 0.24 | 0.1137 | 0.0498 | 0.0334 |

Its rises and masses are found in the same way. A rise that is smaller than the fit's miss gives only a rough mass.

| Along | Rise (meV) | Mass (mₑ) |
| --- | --- | --- |
| (−0.42, −0.91, 0.03) | 6.00 | 1.0 |
| (−0.83, 0.40, 0.40) | 0.60 | 10 |
| [1 −1 2] | 1.00 | 6.1 |

### Effective masses

The mass that counts for conduction averages over every valley and band that the carriers occupy. With one time τ between collisions, σ = ne²τ/m, so the calculated σ/τ and n give the tensor 1/m without any knowledge of τ.

For holes at 300 K, BoltzTraP2 returned these densities and conductivities, with σ/τ in 10¹⁶ S/(m s):

| Fermi level into the band (eV) | Holes per cm³ | xx | xy | xz | yy | yz | zz |
| --- | --- | --- | --- | --- | --- | --- | --- |
| −0.280 | 1.39×10¹⁶ | 0.0001 | 0.0000 | 0.0000 | 0.0005 | −0.0008 | 0.0013 |
| −0.260 | 3.01×10¹⁶ | 0.0002 | 0.0001 | −0.0001 | 0.0012 | −0.0017 | 0.0029 |
| −0.240 | 6.54×10¹⁶ | 0.0005 | 0.0001 | −0.0001 | 0.0025 | −0.0038 | 0.0062 |
| −0.220 | 1.42×10¹⁷ | 0.0011 | 0.0003 | −0.0003 | 0.0055 | −0.0082 | 0.0134 |
| −0.200 | 3.07×10¹⁷ | 0.0025 | 0.0007 | −0.0007 | 0.0119 | −0.0177 | 0.0290 |
| −0.180 | 6.65×10¹⁷ | 0.0053 | 0.0015 | −0.0015 | 0.0257 | −0.0384 | 0.0629 |
| −0.160 | 1.44×10¹⁸ | 0.0116 | 0.0032 | −0.0033 | 0.0556 | −0.0831 | 0.1361 |
| −0.140 | 3.12×10¹⁸ | 0.0250 | 0.0068 | −0.0071 | 0.1202 | −0.1796 | 0.2942 |
| −0.120 | 6.74×10¹⁸ | 0.0539 | 0.0147 | −0.0152 | 0.2589 | −0.3867 | 0.6336 |
| −0.100 | 1.45×10¹⁹ | 0.1155 | 0.0315 | −0.0325 | 0.5534 | −0.8265 | 1.3544 |
| −0.080 | 3.09×10¹⁹ | 0.2442 | 0.0661 | −0.0682 | 1.1639 | −1.7385 | 2.8495 |
| −0.060 | 6.49×10¹⁹ | 0.5025 | 0.1340 | −0.1384 | 2.3676 | −3.5372 | 5.8007 |

Between those rows, the 1.0×10¹⁷ holes per cm³ of a net doping of 10¹⁷ have this σ/τ, in the same unit:

```
    0.000803     0.000220    -0.000227
    0.000220     0.003866    -0.005773
   -0.000227    -0.005773     0.009459
```

Dividing by ne²/mₑ = 0.2818, also in that unit, gives 1/m in 1/mₑ:

```
    0.00285     0.00078    -0.00081
    0.00078     0.01372    -0.02049
   -0.00081    -0.02049     0.03357
```

Its principal masses are 22 along [0 −1 1], over 30 along [1 0 0] and over 30 along [−1 2 1]. The conductivity mass of grains side by side is their harmonic mean, 59.8 mₑ, which says only that the band is flat and its carriers are localised. The Fermi level lies 0.229 eV from the edge, inside the gap, where one parabolic band of free electrons would hold 3.57×10¹⁵ per cm³. The density-of-states mass is therefore (1.00×10¹⁷/3.57×10¹⁵)^(2/3) = 9.23 mₑ.

With four different tenths of the k-points left out of the fit, though never the two at the edges, the conductivity mass is 60.55, 62.48, 62.89 and 66.19. Its largest change, 6.4 mₑ, is taken as the error from the sampling.

For electrons at 300 K, BoltzTraP2 returned these densities and conductivities, with σ/τ in 10¹⁶ S/(m s):

| Fermi level into the band (eV) | Electrons per cm³ | xx | xy | xz | yy | yz | zz |
| --- | --- | --- | --- | --- | --- | --- | --- |
| −0.240 | 1.21×10¹⁶ | 0.0077 | 0.0064 | −0.0007 | 0.0185 | −0.0003 | 0.0038 |
| −0.220 | 2.62×10¹⁶ | 0.0166 | 0.0138 | −0.0015 | 0.0402 | −0.0007 | 0.0082 |
| −0.200 | 5.67×10¹⁶ | 0.0359 | 0.0300 | −0.0033 | 0.0871 | −0.0015 | 0.0178 |
| −0.180 | 1.23×10¹⁷ | 0.0779 | 0.0650 | −0.0071 | 0.1887 | −0.0034 | 0.0387 |
| −0.160 | 2.66×10¹⁷ | 0.1687 | 0.1409 | −0.0154 | 0.4088 | −0.0073 | 0.0837 |
| −0.140 | 5.77×10¹⁷ | 0.3653 | 0.3050 | −0.0333 | 0.8851 | −0.0157 | 0.1812 |
| −0.120 | 1.25×10¹⁸ | 0.7897 | 0.6592 | −0.0720 | 1.9139 | −0.0339 | 0.3916 |
| −0.100 | 2.69×10¹⁸ | 1.7019 | 1.4203 | −0.1552 | 4.1273 | −0.0727 | 0.8432 |
| −0.080 | 5.79×10¹⁸ | 3.6435 | 3.0390 | −0.3322 | 8.8477 | −0.1541 | 1.8016 |
| −0.060 | 1.23×10¹⁹ | 7.6932 | 6.4096 | −0.7018 | 18.7344 | −0.3188 | 3.7889 |
| −0.040 | 2.58×10¹⁹ | 15.8001 | 13.1336 | −1.4443 | 38.7024 | −0.6277 | 7.7219 |
| −0.020 | 5.23×10¹⁹ | 30.8195 | 25.5025 | −2.8397 | 76.3760 | −1.1266 | 14.8713 |

Between those rows, the 1.0×10¹⁷ electrons per cm³ of a net doping of 10¹⁷ have this σ/τ, in the same unit:

```
    0.063385     0.052922    -0.005779
    0.052922     0.153549    -0.002729
   -0.005779    -0.002729     0.031457
```

Dividing by ne²/mₑ = 0.2818, also in that unit, gives 1/m in 1/mₑ:

```
    0.22493     0.18781    -0.02051
    0.18781     0.54490    -0.00969
   -0.02051    -0.00969     0.11163
```

Its principal masses are 1.6 along (0.42, 0.91, −0.03), 6.9 along (0.83, −0.40, −0.40) and 9.5 along [1 −1 2]. The conductivity mass of grains side by side is their harmonic mean, 3.40 mₑ. The Fermi level lies 0.185 eV from the edge, inside the gap, where one parabolic band of free electrons would hold 1.93×10¹⁶ per cm³. The density-of-states mass is therefore (1.00×10¹⁷/1.93×10¹⁶)^(2/3) = 2.99 mₑ.

With four different tenths of the k-points left out of the fit, though never the two at the edges, the conductivity mass is 3.474, 3.508, 3.515 and 3.394. Its largest change, 0.11 mₑ, is taken as the error from the sampling. BoltzTraP2's four fits and sums, for both carriers, took 10 s on 4 CPUs (AMD EPYC).

Hotter carriers reach further from the edge, where a band is no longer a parabola and other valleys begin:

| Carriers | T (K) | Lightest | Middle | Heaviest | Conductivity mass | Density-of-states mass |
| --- | --- | --- | --- | --- | --- | --- |
| holes | 300 | 21.5 | over 30 | over 30 | over 30 | 9.23 |
| holes | 600 | over 30 | over 30 | over 30 | over 30 | 5.86 |
| holes | 900 | over 30 | over 30 | over 30 | over 30 | 4.43 |
| electrons | 300 | 1.58 | 6.92 | 9.55 | 3.40 | 2.99 |
| electrons | 600 | 3.21 | 11.5 | 16.9 | 6.56 | 3.20 |
| electrons | 900 | 5.63 | 17.5 | 24.7 | 10.9 | 3.35 |

### The undoped crystal

A band holds carriers as N = 2(m kT/2πħ²)^(3/2) levels at its edge would, with m the density-of-states mass above. Heat then excites nᵢ = √(N_c N_v) exp(−E_g/2kT) of each kind. The gap is 3.316 + 2.241 = 5.557 eV, with the correction from the dielectric-dependent hybrid of r²SCAN, and is kept at its value for atoms at rest. Hybrids differ in how much exact exchange they mix in, and so in the gap. In the calculation of this polymorph's optics, HSE06 widens it by 4.173 − 3.295 = 0.878 eV. That would multiply nᵢ at 300 K by exp((2.241 − 0.878) eV/2kT), which is about 2.8×10¹¹, and shows how uncertain nᵢ is.

| T (K) | N_c (per cm³) | N_v (per cm³) | E_g/2kT | nᵢ (per cm³) | Fermi level above the valence top (eV) |
| --- | --- | --- | --- | --- | --- |
| 300 | 1.30×10²⁰ | 7.03×10²⁰ | 107.49 | 6.31×10⁻²⁷ | 2.801 |
| 600 | 4.05×10²⁰ | 1.01×10²¹ | 53.74 | 0.00292 | 2.802 |
| 900 | 8.00×10²⁰ | 1.22×10²¹ | 35.83 | 2.72×10⁵ | 2.795 |

### Limits

A mass's error bar is its largest change when a tenth of the k-points is left out of the fit. That covers the sampling alone, and not the functional or the model. Spin–orbit coupling is left out of F1-1, though heavy elements make up much of a band edge in the run that relaxed the cell, so that side's mass is uncertain. No Boltzmann mobility is given for holes. The holes' conductivity mass is over 3 electron masses, so they would go only about an atomic spacing between collisions, and band transport doesn't describe them. No Boltzmann mobility is given for electrons. The electrons' conductivity mass is over 3 electron masses, so they would go only about an atomic spacing between collisions, and band transport doesn't describe them. Whether the crystal can be doped is a question for its defects.

## Thermoelectric transport in KY6AgAuBr21 (F1)

The bands are VASP's, in r²SCAN, with a Hubbard U where the polymorph has one.

The values are those of one ordering, F1-1, which stands for 91% of the polymorph at 300 K. The other orderings are left out, and so is the scattering by disorder. The bands, and any rates of scattering, are those of the calculation of the carriers.

### From the bands alone

The Seebeck coefficient S is the mean entropy that a carrier takes with it, over its charge. It depends on how the time between collisions changes with energy, and not on its size, so with few carriers, all of one kind, the bands nearly settle it. Rigid bands are filled to each doping. Two simple models show how much it hangs on the scattering: one time for all carriers, and a rate in proportion to the density of states, as sound waves give. σ/τ is the conductivity for each second of that one time. A mean S is tr(σS)/tr σ, in which each direction counts by its conductivity, so off-diagonal terms can put it outside the three entries shown. The second model's rate can turn the sign of S, which is that model's doing and no prediction. Where heat excites about as many carriers as the doping gives, electrons and holes cancel in S, which then hangs on the gap and on the ratio of their times.

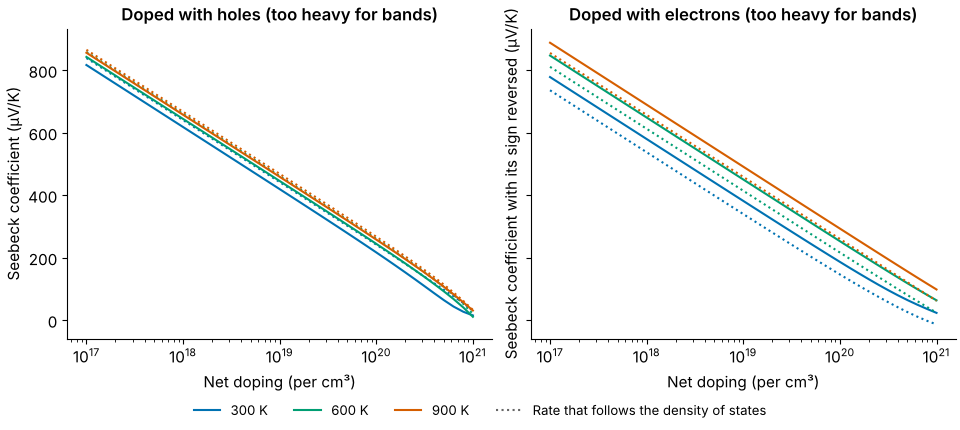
The Seebeck coefficient of KY6AgAuBr21 (F1) from its bands alone, for grains side by side. Solid lines give every carrier the same time between collisions, and dotted ones a rate of scattering in proportion to the density of states. Where the carriers are too heavy for bands, the values are only formal.

With holes, which are too heavy for band transport, so that these are formal values, BoltzTraP2's sums give the following, with S in μV/K:

| T (K) | Net doping per cm³ | Fermi level into the band (eV) | S xx | S yy | S zz | Mean S | Mean S in the second model | σ/τ (S/(m s)) |
| --- | --- | --- | --- | --- | --- | --- | --- | --- |
| 300 | 10¹⁷ | −0.229 | +856 | +813 | +835 | +817 | +839 | 4.71×10¹³ |
| 300 | 3×10¹⁷ | −0.201 | +761 | +718 | +740 | +722 | +744 | 1.41×10¹⁴ |
| 300 | 10¹⁸ | −0.169 | +658 | +615 | +636 | +618 | +641 | 4.71×10¹⁴ |
| 300 | 3×10¹⁸ | −0.141 | +563 | +520 | +542 | +524 | +546 | 1.41×10¹⁵ |
| 300 | 10¹⁹ | −0.110 | +459 | +416 | +438 | +420 | +442 | 4.67×10¹⁵ |
| 300 | 3×10¹⁹ | −0.081 | +365 | +320 | +343 | +324 | +347 | 1.38×10¹⁶ |
| 300 | 10²⁰ | −0.048 | +261 | +214 | +238 | +217 | +242 | 4.31×10¹⁶ |
| 300 | 3×10²⁰ | −0.014 | +170 | +111 | +143 | +114 | +144 | 1.07×10¹⁷ |
| 300 | 10²¹ | +0.048 | +76 | +9 | +53 | +15 | +30 | 1.74×10¹⁷ |
| 600 | 10¹⁷ | −0.476 | +884 | +847 | +864 | +843 | +859 | 2.49×10¹³ |
| 600 | 3×10¹⁷ | −0.420 | +789 | +753 | +769 | +748 | +764 | 7.48×10¹³ |
| 600 | 10¹⁸ | −0.357 | +685 | +649 | +665 | +644 | +660 | 2.49×10¹⁴ |
| 600 | 3×10¹⁸ | −0.301 | +590 | +554 | +570 | +550 | +565 | 7.47×10¹⁴ |
| 600 | 10¹⁹ | −0.238 | +487 | +450 | +467 | +446 | +461 | 2.48×10¹⁵ |
| 600 | 3×10¹⁹ | −0.181 | +391 | +355 | +371 | +350 | +366 | 7.34×10¹⁵ |
| 600 | 10²⁰ | −0.116 | +286 | +250 | +266 | +244 | +260 | 2.34×10¹⁶ |
| 600 | 3×10²⁰ | −0.051 | +187 | +150 | +166 | +143 | +159 | 6.16×10¹⁶ |
| 600 | 10²¹ | +0.048 | +52 | +31 | +31 | +11 | +20 | 1.21×10¹⁷ |
| 900 | 10¹⁷ | −0.730 | +904 | +897 | +876 | +856 | +866 | 1.71×10¹³ |
| 900 | 3×10¹⁷ | −0.644 | +809 | +802 | +781 | +761 | +771 | 5.13×10¹³ |
| 900 | 10¹⁸ | −0.551 | +705 | +699 | +677 | +658 | +667 | 1.71×10¹⁴ |
| 900 | 3×10¹⁸ | −0.466 | +611 | +604 | +582 | +563 | +572 | 5.12×10¹⁴ |
| 900 | 10¹⁹ | −0.372 | +507 | +500 | +478 | +459 | +468 | 1.70×10¹⁵ |
| 900 | 3×10¹⁹ | −0.286 | +412 | +406 | +383 | +364 | +373 | 5.05×10¹⁵ |
| 900 | 10²⁰ | −0.189 | +307 | +302 | +278 | +258 | +267 | 1.62×10¹⁶ |
| 900 | 3×10²⁰ | −0.094 | +209 | +209 | +177 | +157 | +165 | 4.35×10¹⁶ |
| 900 | 10²¹ | +0.044 | +102 | +129 | +50 | +31 | +33 | 9.02×10¹⁶ |

With four different tenths of the k-points left out of the fit, the mean S at 300 K and 10¹⁹ holes per cm³ is +419.3, +419.5, +419.8 and +419.3.

With electrons, which are too heavy for band transport, so that these are formal values, BoltzTraP2's sums give the following, with S in μV/K:

| T (K) | Net doping per cm³ | Fermi level into the band (eV) | S xx | S yy | S zz | Mean S | Mean S in the second model | σ/τ (S/(m s)) |
| --- | --- | --- | --- | --- | --- | --- | --- | --- |
| 300 | 10¹⁷ | −0.185 | −774 | −792 | −772 | −778 | −736 | 8.28×10¹⁴ |
| 300 | 3×10¹⁷ | −0.157 | −680 | −698 | −678 | −684 | −641 | 2.48×10¹⁵ |
| 300 | 10¹⁸ | −0.126 | −576 | −594 | −574 | −580 | −538 | 8.27×10¹⁵ |
| 300 | 3×10¹⁸ | −0.097 | −481 | −499 | −480 | −485 | −443 | 2.48×10¹⁶ |
| 300 | 10¹⁹ | −0.066 | −378 | −396 | −377 | −382 | −340 | 8.18×10¹⁶ |
| 300 | 3×10¹⁹ | −0.036 | −283 | −301 | −286 | −288 | −246 | 2.40×10¹⁷ |
| 300 | 10²⁰ | 0.000 | −182 | −199 | −194 | −187 | −146 | 7.35×10¹⁷ |
| 300 | 3×10²⁰ | +0.041 | −98 | −106 | −137 | −100 | −61 | 1.75×10¹⁸ |
| 300 | 10²¹ | +0.108 | −33 | −11 | −70 | −23 | +14 | 3.08×10¹⁸ |
| 600 | 10¹⁷ | −0.430 | −851 | −849 | −876 | −847 | −811 | 4.30×10¹⁴ |
| 600 | 3×10¹⁷ | −0.373 | −756 | −754 | −781 | −752 | −716 | 1.29×10¹⁵ |
| 600 | 10¹⁸ | −0.310 | −652 | −650 | −677 | −649 | −613 | 4.30×10¹⁵ |
| 600 | 3×10¹⁸ | −0.254 | −557 | −556 | −583 | −554 | −518 | 1.29×10¹⁶ |
| 600 | 10¹⁹ | −0.191 | −454 | −452 | −479 | −450 | −414 | 4.27×10¹⁶ |
| 600 | 3×10¹⁹ | −0.133 | −359 | −357 | −386 | −356 | −320 | 1.26×10¹⁷ |
| 600 | 10²⁰ | −0.068 | −257 | −253 | −285 | −253 | −216 | 4.00×10¹⁷ |
| 600 | 3×10²⁰ | −0.004 | −166 | −158 | −196 | −160 | −123 | 1.04×10¹⁸ |
| 600 | 10²¹ | +0.084 | −73 | −55 | −99 | −63 | −24 | 2.26×10¹⁸ |
| 900 | 10¹⁷ | −0.697 | −894 | −885 | −919 | −888 | −855 | 2.58×10¹⁴ |
| 900 | 3×10¹⁷ | −0.612 | −800 | −790 | −824 | −793 | −761 | 7.75×10¹⁴ |
| 900 | 10¹⁸ | −0.518 | −696 | −686 | −721 | −690 | −657 | 2.58×10¹⁵ |
| 900 | 3×10¹⁸ | −0.433 | −601 | −591 | −626 | −595 | −562 | 7.74×10¹⁵ |
| 900 | 10¹⁹ | −0.340 | −497 | −488 | −522 | −491 | −459 | 2.57×10¹⁶ |
| 900 | 3×10¹⁹ | −0.254 | −403 | −393 | −428 | −397 | −364 | 7.64×10¹⁶ |
| 900 | 10²⁰ | −0.158 | −300 | −289 | −325 | −293 | −260 | 2.46×10¹⁷ |
| 900 | 3×10²⁰ | −0.067 | −206 | −194 | −231 | −199 | −165 | 6.71×10¹⁷ |
| 900 | 10²¹ | +0.046 | −107 | −89 | −131 | −98 | −62 | 1.64×10¹⁸ |

With four different tenths of the k-points left out of the fit, the mean S at 300 K and 10¹⁹ electrons per cm³ is −380.4, −383.1, −382.9 and −379.9.

### Limits

The error bar on a Seebeck coefficient from the bands alone is its largest change when a tenth of the k-points is left out of the fit. That covers the sampling alone, and not the functional or the model. Spin–orbit coupling is left out of F1-1, though heavy elements make up much of a band edge in the run that relaxed the cell, so that side's mass is uncertain. No power factor is given for holes. The holes' conductivity mass is over 3 electron masses, so they would go only about an atomic spacing between collisions, and band transport doesn't describe them. No power factor is given for electrons. The electrons' conductivity mass is over 3 electron masses, so they would go only about an atomic spacing between collisions, and band transport doesn't describe them. The holes are so heavy that they may hop, and the Seebeck coefficient of a band then doesn't apply. The electrons are so heavy that they may hop, and the Seebeck coefficient of a band then doesn't apply. The bands are taken as rigid, and as they are at 0 K. Whether the crystal can be doped so far, or survives these temperatures, isn't decided here.
